# Simulated properties of Cs8Sr2Mn2HgPb3Br24, polymorph F2 (part 4 of 4)

The nominal charges in Cs8Sr2Mn2HgPb3Br24 are Cs +1, Sr +2, Mn +2, Hg +2, Pb +2 and Br -1. A structure search gave the polymorphs and their orderings their names. “The learned potential” is the interatomic potential of that search. PET-MAD and PET-OMat are open learned potentials, and are named wherever they're used. These logs supplement a report on the compound, whose other calculations supply the inputs that aren't derived here.

F2-1, one ordering of polymorph F2, as relaxed in r²SCAN+rVV10 with no U, in fractional coordinates:
P-1; a 7.994, b 13.966, c 13.980, α 69.8, β 90.0, γ 90.0
Cs 2i 0.997 0.863 0.361
Cs 2i 0.999 0.640 0.137
Cs 2i 0.501 0.616 0.614
Cs 2i 0.500 0.110 0.109
Sr 1e 0.500 0.500 0.000
Sr 1f 0.500 0.000 0.500
Mn 2i 0.500 0.753 0.247
Hg 1a 0.000 0.000 0.000
Pb 2i 0.000 0.754 0.754
Pb 1g 0.000 0.500 0.500
Br 2i 0.736 0.130 0.868
Br 2i 0.001 0.886 0.888
Br 2i 0.740 0.867 0.133
Br 2i 0.830 0.915 0.587
Br 2i 0.000 0.630 0.626
Br 2i 0.671 0.668 0.837
Br 2i 0.498 0.632 0.133
Br 2i 0.261 0.632 0.367
Br 2i 0.169 0.585 0.914
Br 2i 0.733 0.629 0.369
Br 2i 0.671 0.162 0.331
Br 2i 0.501 0.136 0.630
Cs has 10 Br at 3.70–4.07 Å; Sr has 6 Br at 2.97–3.05 Å; Mn has 6 Br at 2.64–2.71 Å; Hg has 6 Br at 2.59–2.97 Å; Pb has 6 Br at 2.89–3.04 Å.
By those neighbours, the Cs polyhedra share corners, edges and faces with one another and form a three-dimensional network; no two Sr share an anion; no two Mn share an anion; no two Hg share an anion; the Pb polyhedra share corners with one another and form isolated groups. All the bonds between cations and anions together form a three-dimensional network.

A calculation below may use another cell or other axes, or relax the structure again.

## Native point defects in polymorph F2 of Cs₈Sr₂Mn₂HgPb₃Br₂₄

### The set-up

The host is state F2-1, which belongs to polymorph F2. Its space group is P-1, with 40 atoms in its smallest cell. Only one of the polymorph's orderings was used, and it stands for orderings with 65% of the weight at 300 K.

Each defect is put in a supercell of 80 atoms, whose edges are 15.99, 15.99 and 16.09 Å and whose angles are 119.8°, 119.8° and 90.0°. A defect lies 15.99 Å from its nearest image. The supercell's vectors are the rows (−2, 0, 0), (0, 1, −1) and (1, −1, 0) in the small cell's. The cell is held at the perfect crystal's size and shape, as suits a dilute defect, and all the atoms move, with no symmetry imposed.

The energies are from VASP in r²SCAN+rVV10, with plane waves to 330 eV and lighter PAW datasets than the crystal's own relaxation had, as is usual for supercells. The supercell has one k-point, (0.230, 0.270, 0.000), chosen so that the waves of the shortest lattice vectors are small there, which is meant to average a defect level's dispersion. A second point, (0.272, 0.312, −0.458), is used to measure the error of that choice. VASP's output for the small cell, with these settings, ended as follows.

```
       N       E                     dE             d eps       ncg     rms          rms(c)
...
DAV:  11    -0.851299383526E+03    0.27944E-01   -0.18570E-01  8820   0.142E+00    0.181E+00
DAV:  12    -0.851326318839E+03   -0.26935E-01   -0.36173E-02  8050   0.689E-01    0.864E-01
DAV:  13    -0.851322672202E+03    0.36466E-02   -0.37720E-02  8830   0.519E-01    0.511E-01
DAV:  14    -0.851325221318E+03   -0.25491E-02   -0.78795E-03  8970   0.242E-01    0.229E-01
DAV:  15    -0.851326840403E+03   -0.16191E-02   -0.19883E-03  8010   0.149E-01    0.222E-01
DAV:  16    -0.851326860961E+03   -0.20558E-04   -0.91161E-04  9020   0.896E-02    0.876E-02
DAV:  17    -0.851326860894E+03    0.67750E-07   -0.22186E-04  8930   0.314E-02    0.510E-02
DAV:  18    -0.851326870164E+03   -0.92707E-05   -0.41653E-05  5240   0.230E-02
   1 F= -.85132687E+03 E0= -.85132687E+03  d E =-.275479E-53  mag=     0.0000

  free  energy   TOTEN  =      -851.32687016 eV
  energy  without entropy=     -851.32687016  energy(sigma->0) =     -851.32687016
```

The perfect supercell's runs took 20 min of wall time on 60 CPU cores. VASP's last iterations for it, and its energy in eV, were these.

```
       N       E                     dE             d eps       ncg     rms          rms(c)
...
DAV:   9    -0.170262852766E+04    0.17008E-01   -0.13673E-01  1980   0.658E-01    0.573E-01
DAV:  10    -0.170263057926E+04   -0.20516E-02   -0.27250E-02  1590   0.256E-01    0.447E-01
DAV:  11    -0.170262878312E+04    0.17961E-02   -0.49052E-03  1650   0.152E-01    0.298E-01
DAV:  12    -0.170262862025E+04    0.16286E-03   -0.83441E-03  1620   0.167E-01    0.193E-01
DAV:  13    -0.170262876758E+04   -0.14733E-03   -0.27090E-03  1740   0.853E-02    0.115E-01
DAV:  14    -0.170262879556E+04   -0.27971E-04   -0.12956E-04   930   0.250E-02
   1 F= -.17026288E+04 E0= -.17026288E+04  d E =-.283221E-20  mag=    -0.0000

  free  energy   TOTEN  =     -1702.62879556 eV
  energy  without entropy=    -1702.62879556  energy(sigma->0) =    -1702.62879556
```

With the second sampling of k, which measures the error of the first, it gave this.

```
   1 F= -.17026528E+04 E0= -.17026528E+04  d E =-.131823E-46  mag=     0.0000
```

Its levels round the gap, in eV, were these.

```
 spin component 1
 k-point     1 :       0.2300    0.2700    0.0000
  band No.  band energies     occupation
    335      -0.3745      1.00000
    336      -0.3149      1.00000
    337      -0.2919      1.00000
    338      -0.2197      1.00000
    339      -0.1168      1.00000
    340      -0.0261      1.00000
    341       2.0013      0.00000
    342       2.1782      0.00000
    343       3.6681      0.00000
    344       3.7725      0.00000
    345       3.9877      0.00000
    346       4.0572      0.00000
 spin component 2
 k-point     1 :       0.2300    0.2700    0.0000
  band No.  band energies     occupation
    335      -0.3745      1.00000
    336      -0.3149      1.00000
    337      -0.2918      1.00000
    338      -0.2197      1.00000
    339      -0.1169      1.00000
    340      -0.0261      1.00000
    341       2.0013      0.00000
    342       2.1783      0.00000
    343       3.6681      0.00000
    344       3.7725      0.00000
    345       3.9877      0.00000
    346       4.0572      0.00000
```

It printed this electrostatic potential at each atom, as an electron's energy in eV. Its atoms are Mn 1 to 4, Br 5 to 52, Sr 53 to 56, Cs 57 to 72, Hg 73 to 74 and Pb 75 to 80.

```
       1 -79.0267       2 -79.0267       3 -79.0267       4 -79.0267       5 -68.7798
       6 -69.3359       7 -68.7724       8 -68.5903       9 -69.0732      10 -68.5867
      11 -68.7797      12 -68.6830      13 -68.9138      14 -68.5849      15 -68.6831
      16 -68.5867      17 -68.9117      18 -69.0731      19 -68.9139      20 -68.5848
      21 -69.3359      22 -68.5866      23 -68.9117      24 -68.6771      25 -68.7724
      26 -68.5904      27 -68.6770      28 -68.5865      29 -68.7797      30 -69.3359
      31 -68.7725      32 -68.5903      33 -69.0731      34 -68.5867      35 -68.7799
      36 -68.6830      37 -68.9138      38 -68.5848      39 -68.6830      40 -68.5867
      41 -68.9116      42 -69.0732      43 -68.9138      44 -68.5850      45 -69.3359
      46 -68.5866      47 -68.9117      48 -68.6770      49 -68.7725      50 -68.5904
      51 -68.6771      52 -68.5866      53 -43.9281      54 -43.9256      55 -43.9280
      56 -43.9256      57 -55.0158      58 -55.0186      59 -55.0667      60 -55.0668
      61 -55.0187      62 -55.0158      63 -54.9648      64 -54.9647      65 -55.0158
      66 -55.0187      67 -55.0667      68 -55.0668      69 -55.0187      70 -55.0159
      71 -54.9648      72 -54.9647      73 -47.5875      74 -47.5875      75-102.2524
      76-102.5102      77-102.2525      78-102.2524      79-102.5102      80-102.2526
```

With these settings the largest force in the small cell was 0.100 eV/Å, so its atoms were relaxed again, which left 0.011 eV/Å on a 3×2×2 mesh. All the work on the small cell took 28 min of wall time on 60 CPU cores. The perfect supercell's energy is −1702.6288 eV, or −21.2829 eV per atom, against −851.3269/40 = −21.2832 from the small cell on that mesh. Defects are compared with the perfect supercell, and the second sampling shows how much of that difference cancels. The ions' moments start with 1 Mn up and 1 Mn down in the cell of 40 atoms, an order taken from the study of its magnetism. A Hubbard term is added, with U − J = 1.7 eV on the d shell of Mn (fitted so that the shell has HSE06's moment), in the crystal and in every phase that holds that element.

A defect's formation energy is

E_f = E_defect − E_perfect + E_corr − Σ n_i μ_i + q (E_v + E_F),

where n_i atoms of element i are added from a reservoir at the chemical potential μ_i, q is the defect's charge, E_v is the top of the valence band, E_F is the Fermi level above it, and E_corr removes what the charge owes to the cell's finite size. The sections that follow find each term.

### The band edges and the screening

These are the small cell's levels, in eV, at the k-points that hold the valence band's top and the conduction band's bottom.

```
 spin component 1
 k-point     1 :       0.3333    0.0000    0.0000
  band No.  band energies     occupation
    167      -0.5403      1.00000
    168      -0.4532      1.00000
    169      -0.3091      1.00000
    170       0.1283      1.00000
    171       2.2732      0.00000
    172       3.5520      0.00000
    173       3.7779      0.00000

 spin component 1
 k-point     3 :       0.0000    0.5000    0.0000
  band No.  band energies     occupation
    168      -0.2936      1.00000
    169      -0.2283      1.00000
    170      -0.1125      1.00000
    171       1.9492      0.00000
    172       3.6461      0.00000
    173       4.0141      0.00000
    174       4.0368      0.00000
```

In the small cell the valence band's top is at 0.128 eV and the conduction band's bottom at 1.949 eV, from the cell's mean electrostatic potential. That is a gap of 1.82 eV with the Hubbard term, against 1.52 eV with the fuller PAW datasets and cutoff of the crystal's own relaxation and no such term, where the spins were also parallel.

The edges aren't shifted to a hybrid functional's here, so E_v = 0.128 eV and the gap of 1.82 eV are those of r²SCAN+rVV10+U. The calculation of the optical properties, which has its error bar, gave this polymorph an HSE06 gap of 2.35 eV, 0.53 eV wider than the one used here. So a level's distance from an edge may be off by about that much, and the free carriers are probably overcounted.

A charged defect is screened by both the electrons and the relaxed ions, so its correction needs the static permittivity.

The tensor is the one that DFT gave for this polymorph's dielectric response, and its principal values are 9.4, 12.5 and 12.6.

| Static permittivity | x | y | z |
|---|---|---|---|
| x | 12.56 | 0.01 | −0.04 |
| y | 0.01 | 10.43 | −1.44 |
| z | −0.04 | −1.44 | 11.49 |

### The chemical potentials

The potentials must add up to the crystal's energy, and mustn't be so high that another phase would grow instead. From the competing phases that the structure search had relaxed in its learned potential, those that bound this region were picked, with the pure elements, and calculated with the supercells' settings. Each takes the form that that potential puts lowest at 0 K, or a nearly equal one, so molecular elements are solids or lone molecules with no thermal energy. A U suits ions and not metals, so the pure metals that have one, and their alloys, may be far too high, the more so if they ran without moments. That shifts their Δμ and every value against the pure elements, but cancels under any condition that those phases don't bound. A phase whose cell had already been relaxed in DFT, for the crystal's stability, keeps that cell, and only its atoms move.

VASP's last line for each phase is this, with the cell that it's for.

```
Mn1Br2          1 F= -.43893293E+02 E0= -.43893293E+02  d E =-.242657E-27  mag=     5.0000
Mn2Br6Cs2       1 F= -.17186018E+03 E0= -.17186018E+03  d E =-.177267E-28  mag=    10.0000
Mn29            1 F= -.38060043E+03 E0= -.38055190E+03  d E =-.970641E-01  mag=   113.2596
Hg3             1 F= -.14716572E+03 E0= -.14716425E+03  d E =-.293838E-02
Cs1Br1          1 F= -.41737377E+02 E0= -.41737377E+02  d E =-.185457E-27
Cs4Br12         1 F= -.27262672E+03 E0= -.27262672E+03  d E =-.437516E-24
Hg2Br2          1 F= -.12617103E+03 E0= -.12617103E+03  d E =-.643704E-16
Hg2Br4          1 F= -.15353783E+03 E0= -.15353783E+03  d E =-.367768E-33
Sr10Br20        1 F= -.48230332E+03 E0= -.48230332E+03  d E =-.142487E-37
Cs12Hg4Br20     1 F= -.80887629E+03 E0= -.80887629E+03  d E =-.218341E-28
Cs2Hg4Br10      1 F= -.39099279E+03 E0= -.39099279E+03  d E =-.172700E-26
Cs8Pb2Br12      1 F= -.50474411E+03 E0= -.50474411E+03  d E =-.114860E-32
Br12Cs4Pb4      1 F= -.50851135E+03 E0= -.50851135E+03  d E =-.196281E-14
Br8Cs4Hg2       1 F= -.32093017E+03 E0= -.32093017E+03  d E =-.446348E-30
Br8Pb4          1 F= -.34083147E+03 E0= -.34083147E+03  d E =-.285381E-15
Pb1             1 F= -.55903597E+02 E0= -.55900415E+02  d E =-.636290E-02
Cs1             1 F= -.24565724E+02 E0= -.24560810E+02  d E =-.982762E-02
Sr1             1 F= -.14836119E+02 E0= -.14831799E+02  d E =-.864043E-02
Cs4Br16         1 F= -.32511157E+03 E0= -.32511157E+03  d E =-.420606E-25
Cs1Hg5Br11      1 F= -.42582978E+03 E0= -.42582978E+03  d E =-.218062E-34
Cs2Pb4Br10      1 F= -.42492996E+03 E0= -.42492996E+03  d E =-.850186E-12
Cs8Sr2Br12      1 F= -.43039260E+03 E0= -.43039260E+03  d E =-.152017E-34
Br20Sr8Cs4      1 F= -.55375447E+03 E0= -.55375447E+03  d E =-.875997E-29
Br4             1 F= -.52246917E+02 E0= -.52246917E+02  d E =-.217037E-35
```

A phase's energy is its E0 over its atoms, and its formation energy is that less the pure elements' in the same proportions. For the crystal that is −21.2832 − (0.2000 × (−24.5608) + 0.0500 × (−14.8318) + 0.0500 × (−13.1225) + 0.0250 × (−49.0548) + 0.0750 × (−55.9004) + 0.6000 × (−13.0617)) = −1.717 eV per atom.

| Phase | Space group | Energy (eV/atom) | Formation energy (eV/atom) | In the learned potential | Source | Wall time |
|---|---|---|---|---|---|---|
| MnBr₂ | R-3m | −14.6311 | −1.549 | −1.317 | DFT | 5 min on 16 CPU cores, with the cell's relaxation |
| CsMnBr₃ | P6_3/mmc | −17.1860 | −1.812 | −1.672 | DFT | 3 min on 16 CPU cores, with the cell held |
| Mn | I-43m | −13.1225 | 0.000 | 0.000 | DFT | 184 min on 60 CPU cores, with the cell's relaxation |
| Hg | P-1 | −49.0548 | 0.000 | 0.000 | DFT | 10 min on 16 CPU cores, with the cell's relaxation |
| CsBr | Pm-3m | −20.8687 | −2.057 | −2.058 | DFT | 1 min on 16 CPU cores, with the cell's relaxation |
| CsBr₃ | Pnma | −17.0392 | −1.103 | −1.074 | DFT | 4 min on 60 CPU cores, with the cell's relaxation |
| HgBr | I4/mmm | −31.5428 | −0.485 | −0.497 | DFT | 3 min on 16 CPU cores, with the cell's relaxation |
| HgBr₂ | Cmc2_1 | −25.5896 | −0.530 | −0.566 | DFT | 4 min on 16 CPU cores, with the cell's relaxation |
| SrBr₂ | P4/n | −16.0768 | −2.425 | −2.458 | DFT | 6 min on 60 CPU cores, with the cell's relaxation |
| Cs₃HgBr₅ | Pnma | −22.4688 | −1.575 | −1.592 | DFT | 13 min on 60 CPU cores, with the cell's relaxation |
| CsHg₂Br₅ | P2_1/m | −24.4370 | −0.940 | −0.968 | DFT | 10 min on 60 CPU cores, with the cell's relaxation |
| Cs₄PbBr₆ | R-3c | −22.9429 | −1.805 | −1.769 | DFT | 8 min on 60 CPU cores, with the cell's relaxation |
| CsPbBr₃ | Pnma | −25.4256 | −1.496 | −1.410 | DFT | 5 min on 60 CPU cores, with the cell held |
| Cs₂HgBr₄ | P2_1/c | −22.9236 | −1.435 | −1.455 | DFT | 5 min on 16 CPU cores, with the cell held |
| PbBr₂ | Pnma | −28.4026 | −1.061 | −0.918 | DFT | 1 min on 16 CPU cores, with the cell held |
| Pb | Fm-3m | −55.9004 | 0.000 | 0.000 | DFT | 58 s on 16 CPU cores, with the cell's relaxation |
| Cs | Im-3m | −24.5608 | 0.000 | 0.000 | DFT | 1 min on 16 CPU cores, with the cell's relaxation |
| Sr | Fm-3m | −14.8318 | 0.000 | 0.000 | DFT | 1 min on 16 CPU cores, with the cell's relaxation |
| CsBr₄ | P2_1/c | −16.2556 | −0.894 | −0.863 | DFT | 6 min on 60 CPU cores, with the cell's relaxation |
| CsHg₅Br₁₁ | C2/m | −25.0488 | −0.724 | −0.756 | DFT | 11 min on 60 CPU cores, with the cell's relaxation |
| CsPb₂Br₅ | I4/mcm | −26.5581 | −1.349 | −1.241 | DFT | 8 min on 60 CPU cores, with the cell's relaxation |
| Cs₄SrBr₆ | R-3c | −19.5633 | −2.159 | −2.178 | DFT | 7 min on 60 CPU cores, with the cell's relaxation |
| CsSr₂Br₅ | P2_1/c | −17.3048 | −2.363 | −2.389 | DFT | 4 min on 60 CPU cores, with the cell held |
| Br | Cmce | −13.0617 | 0.000 | 0.000 | DFT | 4 min on 16 CPU cores, with the cell's relaxation |
| Cs₈Sr₂Mn₂HgPb₃Br₂₄ | P-1 | −21.2832 | −1.717 |  | DFT |  |

With these settings the crystal lies 21 meV per atom above a mixture of CsMnBr₃, CsPbBr₃, Cs₂HgBr₄ and CsSr₂Br₅, so no chemical potentials make it stable. A choice has to be made, and the one made here is to raise every other phase by those 21 meV per atom. The crystal then just touches that mixture, and the potentials can move only as far as the mixture's own can. This describes a metastable crystal that is kept from splitting, and a potential can exceed its pure element's by that much.

Writing Δμ for a potential less the pure element's, the crystal requires 0.2000 Δμ(Cs) + 0.0500 Δμ(Sr) + 0.0500 Δμ(Mn) + 0.0250 Δμ(Hg) + 0.0750 Δμ(Pb) + 0.6000 Δμ(Br) = −1.717 eV. The region's corners are these, in eV.

| Δμ(Cs) | Δμ(Sr) | Δμ(Mn) | Δμ(Hg) | Δμ(Pb) | Δμ(Br) | Phases that it touches |
|---|---|---|---|---|---|---|
| −4.03 | −7.11 | −4.63 | −1.44 | −3.05 | −0.10 | CsMnBr₃, CsBr₃, CsPbBr₃, Cs₂HgBr₄, CsPb₂Br₅, CsSr₂Br₅ |
| −3.97 | −7.09 | −4.63 | −1.48 | −3.05 | −0.12 | CsMnBr₃, CsBr₃, Cs₃HgBr₅, Cs₄PbBr₆, CsPbBr₃, Cs₂HgBr₄, CsSr₂Br₅ |
| −3.30 | −5.74 | −3.29 | −0.14 | −1.71 | −0.79 | CsMnBr₃, HgBr, Cs₃HgBr₅, Cs₄PbBr₆, CsPbBr₃, Cs₂HgBr₄, CsSr₂Br₅ |
| −3.41 | −5.87 | −3.40 | −0.21 | −1.82 | −0.72 | CsMnBr₃, HgBr, CsPbBr₃, Cs₂HgBr₄, CsPb₂Br₅, CsSr₂Br₅ |

Two conditions are followed in full, each the mean of the corners at one extreme. Br-rich, where the crystal touches CsMnBr₃, CsBr₃, CsPbBr₃, Cs₂HgBr₄ and CsSr₂Br₅, has Δμ = −4.00 eV for Cs, −7.10 eV for Sr, −4.63 eV for Mn, −1.46 eV for Hg, −3.05 eV for Pb and −0.11 eV for Br. Br-poor, where the crystal touches CsMnBr₃, HgBr, Cs₃HgBr₅, Cs₄PbBr₆, CsPbBr₃, Cs₂HgBr₄ and CsSr₂Br₅, has Δμ = −3.30 eV for Cs, −5.74 eV for Sr, −3.29 eV for Mn, −0.14 eV for Hg, −1.71 eV for Pb and −0.79 eV for Br.

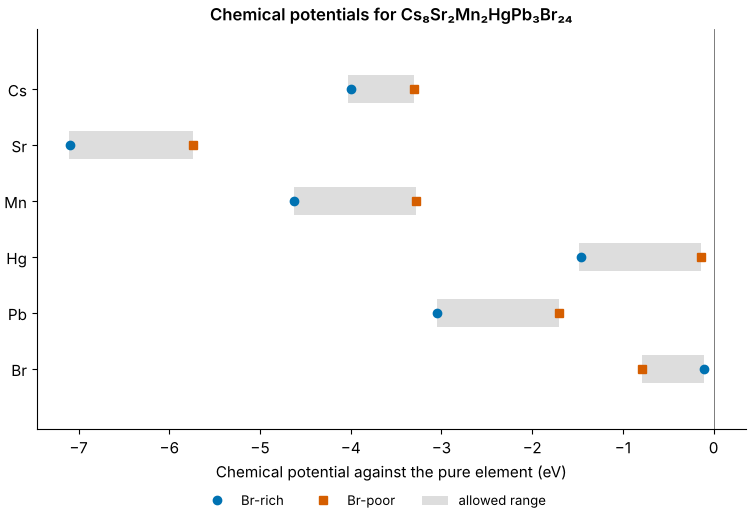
The range over which each element's chemical potential can vary, and its values under the two conditions that are used. The ranges aren't independent, since the potentials must add up to the crystal's own energy.

### Choosing each defect's site

The small cell has 22 distinct sites, and the widest corners of the atoms' Voronoi cells give 51 distinct voids. Its vectors are (7.994, −0.007, −0.002), (0.013, 13.966, 0.013) and (0.015, 4.811, 13.126) Å.

| Site | Fractional coordinates | In the small cell | Nearest atom (Å) |
|---|---|---|---|
| Cs1 | 0.997 0.863 0.361 | 2 |  |
| Cs2 | 0.999 0.640 0.137 | 2 |  |
| Cs3 | 0.501 0.616 0.614 | 2 |  |
| Cs4 | 0.500 0.110 0.109 | 2 |  |
| Sr1 | 0.500 0.500 0.000 | 1 |  |
| Sr2 | 0.500 0.000 0.500 | 1 |  |
| Mn1 | 0.500 0.753 0.247 | 2 |  |
| Hg1 | 0.000 0.000 0.000 | 1 |  |
| Pb1 | 0.000 0.754 0.754 | 2 |  |
| Pb2 | 0.000 0.500 0.500 | 1 |  |
| Br1 | 0.736 0.130 0.868 | 2 |  |
| Br2 | 0.001 0.886 0.888 | 2 |  |
| Br3 | 0.740 0.867 0.133 | 2 |  |
| Br4 | 0.830 0.915 0.587 | 2 |  |
| Br5 | 0.000 0.630 0.626 | 2 |  |
| Br6 | 0.671 0.668 0.837 | 2 |  |
| Br7 | 0.498 0.632 0.133 | 2 |  |
| Br8 | 0.261 0.632 0.367 | 2 |  |
| Br9 | 0.169 0.585 0.914 | 2 |  |
| Br10 | 0.733 0.629 0.369 | 2 |  |
| Br11 | 0.671 0.162 0.331 | 2 |  |
| Br12 | 0.501 0.136 0.630 | 2 |  |
| void 1 | 0.250 0.006 0.255 | 2 | 2.87 |
| void 2 | 0.748 0.492 0.244 | 2 | 2.85 |
| void 3 | 0.748 0.004 0.252 | 2 | 2.85 |
| void 4 | 0.244 0.492 0.238 | 2 | 2.85 |
| void 5 | 0.747 0.257 0.009 | 2 | 2.84 |
| void 6 | 0.251 0.254 0.005 | 2 | 2.84 |
| void 7 | 0.758 0.232 0.491 | 2 | 2.82 |
| void 8 | 0.253 0.241 0.490 | 2 | 2.82 |
| void 9 | 0.533 0.497 0.503 | 2 | 2.65 |
| void 10 | 0.759 0.111 0.524 | 2 | 2.63 |
| void 11 | 0.242 0.525 0.109 | 2 | 2.63 |
| void 12 | 0.253 0.138 0.220 | 2 | 2.62 |
| void 13 | 0.744 0.222 0.136 | 2 | 2.62 |
| void 14 | 0.416 0.057 0.301 | 2 | 2.62 |
| void 15 | 0.585 0.302 0.060 | 2 | 2.62 |
| void 16 | 0.578 0.439 0.193 | 2 | 2.61 |
| void 17 | 0.088 0.449 0.183 | 2 | 2.61 |
| void 18 | 0.910 0.179 0.450 | 2 | 2.6 |
| void 19 | 0.754 0.607 0.029 | 2 | 2.6 |
| void 20 | 0.995 0.726 0.274 | 2 | 2.6 |
| void 21 | 0.752 0.970 0.395 | 2 | 2.6 |
| void 22 | 0.579 0.808 0.562 | 2 | 2.59 |
| void 23 | 0.082 0.305 0.055 | 2 | 2.59 |
| void 24 | 0.920 0.055 0.304 | 2 | 2.59 |
| void 25 | 0.877 0.105 0.482 | 2 | 2.58 |
| void 26 | 0.736 0.354 0.274 | 2 | 2.58 |
| void 27 | 0.123 0.483 0.105 | 2 | 2.57 |
| void 28 | 0.622 0.266 0.142 | 2 | 2.57 |
| void 29 | 0.263 0.273 0.354 | 2 | 2.57 |
| void 30 | 0.378 0.143 0.264 | 2 | 2.57 |
| void 31 | 0.619 0.350 0.231 | 2 | 2.55 |
| void 32 | 0.120 0.397 0.017 | 2 | 2.55 |
| void 33 | 0.880 0.016 0.399 | 2 | 2.55 |
| void 34 | 0.382 0.230 0.350 | 2 | 2.55 |
| void 35 | 0.440 0.002 0.998 | 2 | 2.55 |
| void 36 | 0.761 0.422 0.450 | 2 | 2.41 |
| void 37 | 0.971 0.553 0.318 | 2 | 2.41 |
| void 38 | 0.763 0.551 0.577 | 2 | 2.41 |
| void 39 | 0.969 0.682 0.444 | 2 | 2.4 |
| void 40 | 0.001 0.919 0.180 | 2 | 2.38 |
| void 41 | 0.002 0.820 0.083 | 2 | 2.37 |
| void 42 | 0.736 0.046 0.047 | 2 | 2.37 |
| void 43 | 0.263 0.049 0.045 | 2 | 2.37 |
| void 44 | 0.504 0.437 0.687 | 2 | 2.35 |
| void 45 | 0.747 0.189 0.689 | 2 | 2.35 |
| void 46 | 0.744 0.688 0.190 | 2 | 2.35 |
| void 47 | 0.744 0.808 0.313 | 2 | 2.35 |
| void 48 | 0.495 0.068 0.808 | 2 | 2.35 |
| void 49 | 0.503 0.315 0.565 | 2 | 2.35 |
| void 50 | 0.747 0.309 0.812 | 2 | 2.35 |
| void 51 | 0.497 0.811 0.069 | 2 | 2.34 |

Every vacancy, interstitial and antisite was first relaxed, shaken and neutral, in the potential PET-MAD, with the far atoms held, and the lowest site of each kind went on to DFT. Cations and anions were put on one another's sites only where their electronegativities are close. Such a potential knows no charge states, so a charged defect may prefer another site. The table gives the energy that it returned for each, in eV, with a star where the relaxation hadn't ended. The perfect supercell's was −292.176.

| Defect | Sites | Chosen |
|---|---|---|
| Cs vacancy | Cs1 −287.524; Cs2 −287.534; Cs3 −287.558; Cs4 −287.491 | Cs3 |
| Cs interstitial | void 1 −294.212; void 2 −294.074; void 3 −294.109; void 4 −294.183; void 5 −294.241; void 6 −294.143; void 7 −294.189; void 8 −294.087; void 9 −293.181*; void 10 −294.388; void 11 −294.399; void 12 −294.371*; void 13 −294.370*; void 14 −294.430; void 15 −294.435; void 16 −294.277; void 17 −294.307; void 18 −294.315; void 19 −294.340; void 20 −293.240; void 21 −294.348; void 22 −294.277; void 23 −294.314*; void 24 −294.290*; void 25 −294.409*; void 26 −294.229; void 27 −294.428*; void 28 −294.370*; void 29 −294.229; void 30 −294.215*; void 31 −293.731*; void 32 −293.821*; void 33 −293.921*; void 34 −293.807*; void 35 −293.521; void 36 −293.754*; void 37 −293.986*; void 38 −293.781*; void 39 −293.566*; void 40 −293.667*; void 41 −294.320*; void 42 −294.370*; void 43 −294.278*; void 44 −294.194*; void 45 −294.464*; void 46 −294.321*; void 47 −293.690*; void 48 −294.465*; void 49 −293.429*; void 50 −294.405*; void 51 −294.364* | void 48 |
| Cs-on-Sr antisite | Sr1 −288.385; Sr2 −288.388 | Sr2 |
| Cs-on-Mn antisite | Mn1 −286.336 | Mn1 |
| Cs-on-Hg antisite | Hg1 −295.026 | Hg1 |
| Cs-on-Pb antisite | Pb1 −289.961; Pb2 −290.496 | Pb2 |
| Sr vacancy | Sr1 −284.582; Sr2 −284.580 | Sr1 |
| Sr interstitial | void 1 −296.317; void 2 −296.032; void 3 −296.224; void 4 −296.121; void 5 −296.315; void 6 −296.211; void 7 −296.117; void 8 −296.015; void 9 −294.838; void 10 −296.320; void 11 −296.333; void 12 −296.437*; void 13 −296.415*; void 14 −296.511; void 15 −296.508*; void 16 −296.163; void 17 −296.240*; void 18 −296.247*; void 19 −296.344; void 20 −295.449; void 21 −296.377; void 22 −296.159; void 23 −296.366; void 24 −296.362; void 25 −296.404*; void 26 −296.169; void 27 −296.415*; void 28 −296.548*; void 29 −296.149; void 30 −296.568*; void 31 −296.265*; void 32 −296.394*; void 33 −296.348*; void 34 −296.236*; void 35 −296.462; void 36 −295.820; void 37 −296.006*; void 38 −295.813; void 39 −296.012; void 40 −296.151*; void 41 −296.145*; void 42 −296.243*; void 43 −296.466*; void 44 −295.709*; void 45 −296.567*; void 46 −296.110*; void 47 −296.083*; void 48 −296.601*; void 49 −295.456*; void 50 −296.104*; void 51 −296.141* | void 48 |
| Sr-on-Cs antisite | Cs1 −293.776; Cs2 −293.874; Cs3 −293.812; Cs4 −293.898 | Cs4 |
| Sr-on-Mn antisite | Mn1 −290.756 | Mn1 |
| Sr-on-Hg antisite | Hg1 −298.739 | Hg1 |
| Sr-on-Pb antisite | Pb1 −293.986; Pb2 −294.065 | Pb2 |
| Mn vacancy | Mn1 −283.558 | Mn1 |
| Mn interstitial | void 1 −298.158; void 2 −297.801; void 3 −298.161; void 4 −297.796; void 5 −298.146; void 6 −298.156; void 7 −297.783; void 8 −297.788; void 9 −297.425; void 10 −298.033; void 11 −298.015; void 12 −298.324; void 13 −298.319; void 14 −297.424; void 15 −298.363; void 16 −297.925; void 17 −297.960; void 18 −297.972; void 19 −298.286*; void 20 −297.644; void 21 −298.254*; void 22 −297.939; void 23 −298.303*; void 24 −298.296; void 25 −297.993; void 26 −297.927; void 27 −297.985; void 28 −298.341; void 29 −297.935; void 30 −298.344; void 31 −297.930; void 32 −298.303; void 33 −298.301; void 34 −297.939; void 35 −297.755; void 36 −297.721; void 37 −297.731; void 38 −297.713; void 39 −297.713; void 40 −298.799; void 41 −298.832; void 42 −298.890*; void 43 −298.791; void 44 −301.007; void 45 −301.041; void 46 −301.038; void 47 −301.022; void 48 −297.947*; void 49 −301.043; void 50 −301.020; void 51 −301.057* | void 51 |
| Mn-on-Cs antisite | Cs1 −294.558*; Cs2 −294.756; Cs3 −291.082*; Cs4 −293.798 | Cs2 |
| Mn-on-Sr antisite | Sr1 −292.639; Sr2 −292.651 | Sr2 |
| Mn-on-Hg antisite | Hg1 −299.221 | Hg1 |
| Mn-on-Pb antisite | Pb1 −295.267; Pb2 −294.483 | Pb1 |
| Hg vacancy | Hg1 −292.254 | Hg1 |
| Hg interstitial | void 1 −291.307; void 2 −291.334; void 3 −291.244; void 4 −291.385; void 5 −291.298; void 6 −291.267; void 7 −291.379; void 8 −291.332; void 9 −290.449; void 10 −291.421; void 11 −291.433; void 12 −291.347; void 13 −291.337; void 14 −291.352; void 15 −291.345; void 16 −291.381; void 17 −291.431; void 18 −291.427; void 19 −291.307; void 20 −290.704; void 21 −291.302; void 22 −291.368; void 23 −291.317; void 24 −291.293; void 25 −291.068; void 26 −291.394; void 27 −291.336*; void 28 −291.133*; void 29 −291.387; void 30 −291.136*; void 31 −291.062; void 32 −291.128*; void 33 −291.159; void 34 −291.098*; void 35 −291.163*; void 36 −291.398*; void 37 −291.437*; void 38 −291.423*; void 39 −290.724; void 40 −291.046*; void 41 −291.056*; void 42 −291.236; void 43 −291.228; void 44 −291.054*; void 45 −291.408*; void 46 −291.234*; void 47 −291.053*; void 48 −291.352*; void 49 −291.286*; void 50 −291.327*; void 51 −291.324* | void 37 |
| Hg-on-Cs antisite | Cs1 −287.741; Cs2 −287.752; Cs3 −287.772; Cs4 −287.716 | Cs3 |
| Hg-on-Sr antisite | Sr1 −285.218; Sr2 −285.219 | Sr2 |
| Hg-on-Mn antisite | Mn1 −284.252 | Mn1 |
| Hg-on-Pb antisite | Pb1 −287.255; Pb2 −287.315 | Pb2 |
| Pb vacancy | Pb1 −286.288; Pb2 −287.302 | Pb2 |
| Pb interstitial | void 1 −294.800; void 2 −294.451; void 3 −294.744*; void 4 −294.599*; void 5 −294.835; void 6 −294.748*; void 7 −294.602*; void 8 −294.450; void 9 −293.884*; void 10 −294.734*; void 11 −294.750*; void 12 −294.921*; void 13 −294.909*; void 14 −294.983; void 15 −294.995; void 16 −294.589; void 17 −294.271; void 18 −294.260; void 19 −294.861; void 20 −294.045; void 21 −294.887; void 22 −294.598; void 23 −294.890*; void 24 −294.873*; void 25 −294.744*; void 26 −294.219; void 27 −294.800*; void 28 −294.833*; void 29 −294.190; void 30 −294.913*; void 31 −294.229; void 32 −294.439*; void 33 −294.451*; void 34 −294.221; void 35 −295.228; void 36 −293.948; void 37 −294.034; void 38 −293.959; void 39 −294.023; void 40 −295.249*; void 41 −295.292; void 42 −295.389*; void 43 −295.312; void 44 −294.588; void 45 −294.718*; void 46 −294.874*; void 47 −294.678; void 48 −294.934*; void 49 −294.670; void 50 −294.674*; void 51 −294.992* | void 42 |
| Pb-on-Cs antisite | Cs1 −292.165*; Cs2 −292.194; Cs3 −291.961; Cs4 −292.103 | Cs2 |
| Pb-on-Sr antisite | Sr1 −290.291; Sr2 −290.293 | Sr2 |
| Pb-on-Mn antisite | Mn1 −288.960 | Mn1 |
| Pb-on-Hg antisite | Hg1 −296.831 | Hg1 |
| Br vacancy | Br1 −288.429; Br2 −289.338; Br3 −288.411; Br4 −288.259; Br5 −288.572; Br6 −288.242; Br7 −288.272; Br8 −288.250; Br9 −288.239; Br10 −288.258; Br11 −288.243; Br12 −288.270 | Br2 |
| Br interstitial | void 1 −293.898; void 2 −293.967; void 3 −293.885; void 4 −293.997; void 5 −293.929; void 6 −293.916; void 7 −294.005; void 8 −293.987; void 9 −292.625; void 10 −294.098*; void 11 −294.100*; void 12 −294.125*; void 13 −294.052*; void 14 −294.204*; void 15 −294.215*; void 16 −293.895*; void 17 −294.192; void 18 −294.185*; void 19 −294.204*; void 20 −292.811; void 21 −294.151*; void 22 −293.989*; void 23 −293.775*; void 24 −293.565; void 25 −293.936*; void 26 −294.155; void 27 −293.994*; void 28 −293.627*; void 29 −294.148; void 30 −293.618; void 31 −294.083*; void 32 −294.316*; void 33 −293.653; void 34 −294.222*; void 35 −292.824; void 36 −294.196; void 37 −294.195; void 38 −294.209; void 39 −294.151*; void 40 −292.884*; void 41 −292.955*; void 42 −293.208*; void 43 −292.982; void 44 −292.923*; void 45 −293.085*; void 46 −292.940*; void 47 −292.793*; void 48 −293.173*; void 49 −292.850*; void 50 −293.594*; void 51 −292.791* | void 32 |

Together these 368 relaxations took 17 min of wall time on 60 CPU cores.

### How a charged supercell is read

A charged supercell has a neutralising background, and its charge meets its own images. The correction is that of Kumagai and Oba: the energy of a point charge's lattice in the permittivity above is taken away, and so is q times the constant by which the potential at the far atoms differs from that point charge's. The scatter about that constant, to which strain, shifted layers and any carrier held far from the defect also add, goes into the error bar. One thing is added to their method. A host atom whose potential misses the far atoms' median by over 1.5 V, and five times their median miss, has usually changed its charge or its bonds. So it and its nearest neighbours aren't counted among the far atoms.

Each defect's orbitals are measured from the perfect supercell's highest filled level, −0.026 eV, after aligning the two cells' mean potentials. Those well inside its gap, which ends at 2.03 eV on this scale, are listed, with the last filled and first empty ones. That highest level isn't E_v, since the supercell's one k-point misses the true band edges. In the same functional those lie at 0.15 and 1.98 eV on this scale. Atoms are numbered as in each supercell.

An orbital spans 1/Σw² atoms, where w are its shares in the atoms' spheres. The perfect supercell's highest filled and lowest empty orbitals span 33.6 and 10.3. A carrier counts as gone to a band if its orbital spans over 40% as many atoms as that band's, and lies no more than 0.35 eV into the gap from it. If the orbital closely resembles the band's own, twice that depth is allowed. An orbital that spans at most 12 atoms, and is centred within 3.2 Å of the defect, always counts as the defect's own. So does one that is mostly on a single ion, or whose band's edge is itself a level of single ions.

### The defects, one by one

Each energy's error bar adds these in quadrature, in this order: its change with the second sampling of k, the charge times the scatter of the far atoms' potentials, and the energy that the optimiser still expected to gain, or that of the last three steps where a large force was left. The sum goes up to the next 0.01 eV, unless it's within 0.003 eV of the one below, and is never under 0.01 eV. In VASP's lines F is the free energy and E0 the energy without smearing, which is the one used, and the count of steps starts again whenever the program did. Each defect's first charges were guessed from its ions' nominal charges or valence electrons, and go up to three steps towards neutral or just past it. The cheaper defects at least got a further charge where the last was stable and wouldn't repel another carrier, or lost a carrier to a band, and some a second start where two charges had relaxed to different structures. Where a cation can lose or gain a lone pair, a charge two away from the nominal one was also started that way, though its carriers may have ended elsewhere, as its orbitals show. A transition level's error bar is found in the same way, from the difference of its two states' changes with k and from their other parts, over the change of charge.

The nominal charges, +1 for Cs, +2 for Sr, +2 for Mn, +2 for Hg, +2 for Pb and −1 for Br, balance the formula and choose the charges and dopants that are tried. They needn't be the ions' real ones.

#### The Cs vacancy, on site Cs3

##### Charge 0

VASP printed this energy after each step of the relaxation, in eV, and then these last iterations.

```
   1 F= -.16725363E+04 E0= -.16725341E+04  d E =-.435908E-02  mag=    -0.8273
   1 F= -.16727842E+04 E0= -.16727842E+04  d E =-.167278E+04  mag=    -0.9992
   2 F= -.16728707E+04 E0= -.16728707E+04  d E =-.167287E+04  mag=    -0.9995
   3 F= -.16729112E+04 E0= -.16729111E+04  d E =-.167291E+04  mag=    -0.9982
   4 F= -.16729191E+04 E0= -.16729191E+04  d E =-.167292E+04  mag=    -0.9995
   5 F= -.16729230E+04 E0= -.16729229E+04  d E =-.167292E+04  mag=    -0.9988
   6 F= -.16729236E+04 E0= -.16729236E+04  d E =-.167292E+04  mag=    -0.9998
   1 F= -.16729245E+04 E0= -.16729245E+04  d E =-.554680E-04  mag=    -1.0000
   1 F= -.16728665E+04 E0= -.16728665E+04  d E =-.112993E-05  mag=    -0.9941
   1 F= -.16729253E+04 E0= -.16729253E+04  d E =-.275324E-04  mag=    -1.0000

       N       E                     dE             d eps       ncg     rms          rms(c)
...
DAV:  16    -0.167292210972E+04   -0.15112E-02   -0.12489E-03  1470   0.623E-02    0.886E-02
DAV:  17    -0.167292307973E+04   -0.97001E-03   -0.30805E-04  1065   0.307E-02    0.604E-02
DAV:  18    -0.167292430965E+04   -0.12299E-02   -0.61375E-04  1140   0.356E-02    0.331E-02
DAV:  19    -0.167292473443E+04   -0.42478E-03   -0.22609E-04  1020   0.254E-02    0.178E-02
DAV:  20    -0.167292514756E+04   -0.41314E-03   -0.32722E-04  1110   0.244E-02    0.171E-02
DAV:  21    -0.167292526737E+04   -0.11981E-03   -0.89500E-05   900   0.169E-02
   1 F= -.16729253E+04 E0= -.16729253E+04  d E =-.275324E-04  mag=    -1.0000

  free  energy   TOTEN  =     -1672.92526737 eV
  energy  without entropy=    -1672.92523984  energy(sigma->0) =    -1672.92525360
```

It started from PET-MAD's structure, with the bonds round one or two ions bent to hold the extra charge, slightly shaken. In 10 steps F fell by 0.39 eV, E0 ended at −1672.9253 eV, and the largest force ended at 0.050 eV/Å. The cell's moment is −1.00 μB, against 0.00 without the defect. The relaxation and the second sampling of k took 47 min of wall time on 60 CPU cores.

Its atoms are Mn 1 to 4, Br 5 to 52, Sr 53 to 56, Cs 57 to 71, Hg 72 to 73 and Pb 74 to 79. These are the relaxed atoms nearest to the defect, and any others that moved far, with the moments that VASP found in their spheres.

| Atom | From the defect (Å) | Offset x, y, z (Å) | Moved (Å) | Moment (μB) |
|---|---|---|---|---|
| Br34 | 3.72 | 1.41 1.84 2.91 | 0.06 | −0.02 |
| Br52 | 3.73 | −1.40 3.38 0.75 | 0.06 | −0.02 |
| Br47 | 3.90 | −1.91 −3.40 0.21 | 0.06 | −0.02 |
| Br41 | 3.91 | 1.86 −0.96 −3.30 | 0.08 | −0.03 |
| Br43 | 3.95 | 1.95 −3.43 0.21 | 0.07 | −0.02 |
| Br37 | 3.96 | −1.92 −0.94 −3.33 | 0.09 | −0.02 |
| Br51 | 4.16 | 0.00 2.39 −3.40 | 0.20 | 0.02 |
| Br39 | 4.17 | 0.02 −2.39 3.42 | 0.18 | −0.02 |
| Br9 | 4.23 | 4.22 0.24 0.17 | 0.23 | −0.03 |
| Br33 | 4.24 | −4.23 0.23 0.20 | 0.24 | −0.02 |
| Pb78 | 4.67 | −3.90 −2.10 −1.49 | 0.12 | −0.03 |
| Pb75 | 4.68 | 3.91 −2.11 −1.49 | 0.12 | −0.03 |
| Mn3 | 4.85 | −0.01 0.17 −4.85 | 0.02 | 4.49 |
| Mn4 | 4.87 | 0.01 −4.51 1.83 | 0.02 | −4.57 |

VASP's levels round the last filled one were these, in eV.

```
 spin component 1
 k-point     1 :       0.2300    0.2700    0.0000
  band No.  band energies     occupation
    330      -0.5659      1.00000
    331      -0.4889      1.00000
    332      -0.4376      1.00000
    333      -0.4199      1.00000
    334      -0.3361      1.00000
    335      -0.2063      0.99975
    336      -0.1080      0.00026
    337       1.8205      0.00000
    338       1.9888      0.00000
    339       3.5302      0.00000
    340       3.6417      0.00000
    341       3.8388      0.00000
 spin component 2
 k-point     1 :       0.2300    0.2700    0.0000
  band No.  band energies     occupation
    331      -0.5140      1.00000
    332      -0.4747      1.00000
    333      -0.4220      1.00000
    334      -0.3623      1.00000
    335      -0.2544      1.00000
    336      -0.2167      0.99999
    337       1.8138      0.00000
    338       1.9828      0.00000
    339       3.4713      0.00000
    340       3.5783      0.00000
    341       3.7750      0.00000
    342       3.8086      0.00000
```

The mean potential at the atoms differs from the perfect cell's so that +0.154 eV is added to each, and the perfect cell's highest filled level, −0.026 eV, is taken away. The shares are from VASP's projections on the atoms.

| Spin | Band | Level (eV) | Filling | Atoms spanned | Largest shares |
|---|---|---|---|---|---|
| up | 335 | −0.03 | 1.00 | 33.5 | Pb77 7%, Pb74 6%, Br52 5% |
| up | 336 | 0.07 | 0.00 | 31.7 | Mn3 8%, Mn1 5%, Br41 5% |
| down | 336 | −0.04 | 1.00 | 39.9 | Mn4 6%, Pb78 4%, Mn2 4% |
| down | 337 | 1.99 | 0.00 | 10.2 | Hg72 21%, Hg73 20%, Br45 5% |

The orbital that holds the hole, or part of it, spans 31.7 atoms and lies near the valence band's edge, so the hole has gone to the band. From this start the defect doesn't localise that carrier, so this isn't counted as a charge state of its own. The carrier is taken as free, which leaves out any weaker binding.

##### Charge −1

VASP printed this energy after each step of the relaxation, in eV, and then these last iterations.

```
   1 F= -.16728225E+04 E0= -.16728225E+04  d E =-.146750E-53  mag=    -0.0000
   1 F= -.16729994E+04 E0= -.16729994E+04  d E =-.167300E+04  mag=    -0.0000
   2 F= -.16730316E+04 E0= -.16730316E+04  d E =-.167303E+04  mag=     0.0000
   3 F= -.16730439E+04 E0= -.16730439E+04  d E =-.167304E+04  mag=     0.0000
   4 F= -.16730481E+04 E0= -.16730481E+04  d E =-.167305E+04  mag=     0.0000
   5 F= -.16730494E+04 E0= -.16730494E+04  d E =-.167305E+04  mag=     0.0000
   6 F= -.16730472E+04 E0= -.16730472E+04  d E =-.167305E+04  mag=     0.0000
   7 F= -.16730507E+04 E0= -.16730507E+04  d E =-.167305E+04  mag=     0.0000
   8 F= -.16730493E+04 E0= -.16730493E+04  d E =-.167305E+04  mag=     0.0000
   9 F= -.16730510E+04 E0= -.16730510E+04  d E =-.167305E+04  mag=     0.0000
   1 F= -.16730516E+04 E0= -.16730516E+04  d E =-.126765E-12  mag=     0.0000

       N       E                     dE             d eps       ncg     rms          rms(c)
...
DAV:   3    -0.167307398668E+04    0.12107E+00   -0.17698E-01  1635   0.928E-01    0.113E+00
DAV:   4    -0.167304871259E+04    0.25274E-01   -0.19773E-01  1560   0.790E-01    0.367E-01
DAV:   5    -0.167305199842E+04   -0.32858E-02   -0.28627E-02  1650   0.337E-01    0.482E-01
DAV:   6    -0.167305243340E+04   -0.43498E-03   -0.34533E-03  1575   0.125E-01    0.233E-01
DAV:   7    -0.167305166234E+04    0.77106E-03   -0.26169E-03  1440   0.127E-01    0.126E-01
DAV:   8    -0.167305162911E+04    0.33237E-04   -0.88033E-04  1350   0.569E-02
   1 F= -.16730516E+04 E0= -.16730516E+04  d E =-.126765E-12  mag=     0.0000

  free  energy   TOTEN  =     -1673.05162911 eV
  energy  without entropy=    -1673.05162911  energy(sigma->0) =    -1673.05162911
```

At this charge every ion could keep its nominal one. It started from the perfect crystal's positions, slightly shaken. In 11 steps F fell by 0.23 eV, E0 ended at −1673.0516 eV, and the largest force ended at 0.011 eV/Å. The cell's moment is 0.00 μB, against 0.00 without the defect. The relaxation and the second sampling of k took 19 min of wall time on 60 CPU cores.

Its atoms are Mn 1 to 4, Br 5 to 52, Sr 53 to 56, Cs 57 to 71, Hg 72 to 73 and Pb 74 to 79. These are the relaxed atoms nearest to the defect, and any others that moved far, with the moments that VASP found in their spheres.

| Atom | From the defect (Å) | Offset x, y, z (Å) | Moved (Å) | Moment (μB) |
|---|---|---|---|---|
| Br34 | 3.76 | 1.39 1.87 2.95 | 0.08 | 0.00 |
| Br52 | 3.79 | −1.39 3.44 0.76 | 0.09 | 0.00 |
| Br47 | 3.91 | −1.89 −3.42 0.24 | 0.08 | −0.01 |
| Br41 | 3.93 | 1.89 −0.98 −3.30 | 0.08 | 0.01 |
| Br43 | 3.99 | 1.94 −3.47 0.26 | 0.11 | −0.01 |
| Br37 | 3.99 | −1.94 −0.96 −3.35 | 0.10 | 0.01 |
| Br51 | 4.14 | −0.01 2.38 −3.38 | 0.18 | 0.02 |
| Br39 | 4.17 | 0.03 −2.37 3.43 | 0.17 | −0.02 |
| Br9 | 4.25 | 4.24 0.24 0.14 | 0.25 | 0.00 |
| Br33 | 4.27 | −4.26 0.24 0.15 | 0.26 | 0.00 |
| Pb78 | 4.69 | −3.90 −2.13 −1.48 | 0.10 | 0.00 |
| Pb75 | 4.70 | 3.91 −2.14 −1.48 | 0.10 | 0.00 |
| Mn3 | 4.85 | −0.01 0.16 −4.85 | 0.01 | 4.57 |
| Mn4 | 4.86 | 0.01 −4.50 1.83 | 0.02 | −4.57 |

VASP's levels round the last filled one were these, in eV.

```
 spin component 1
 k-point     1 :       0.2300    0.2700    0.0000
  band No.  band energies     occupation
    331      -0.4818      1.00000
    332      -0.4284      1.00000
    333      -0.4133      1.00000
    334      -0.3358      1.00000
    335      -0.2148      1.00000
    336      -0.1382      1.00000
    337       1.8670      0.00000
    338       2.0478      0.00000
    339       3.5619      0.00000
    340       3.6520      0.00000
    341       3.8743      0.00000
    342       3.9300      0.00000
 spin component 2
 k-point     1 :       0.2300    0.2700    0.0000
  band No.  band energies     occupation
    331      -0.4884      1.00000
    332      -0.4276      1.00000
    333      -0.3815      1.00000
    334      -0.3239      1.00000
    335      -0.2208      1.00000
    336      -0.1509      1.00000
    337       1.8678      0.00000
    338       2.0530      0.00000
    339       3.5647      0.00000
    340       3.6511      0.00000
    341       3.8678      0.00000
    342       3.9228      0.00000
```

The mean potential at the atoms differs from the perfect cell's so that +0.118 eV is added to each, and the perfect cell's highest filled level, −0.026 eV, is taken away. The shares are from VASP's projections on the atoms.

| Spin | Band | Level (eV) | Filling | Atoms spanned | Largest shares |
|---|---|---|---|---|---|
| up | 336 | 0.01 | 1.00 | 33.3 | Mn3 8%, Mn1 5%, Br41 4% |
| up | 337 | 2.01 | 0.00 | 10.2 | Hg72 20%, Hg73 20%, Br30 5% |
| down | 336 | −0.01 | 1.00 | 35.3 | Mn4 8%, Mn2 5%, Br47 4% |
| down | 337 | 2.01 | 0.00 | 10.2 | Hg72 20%, Hg73 20%, Br30 5% |

VASP's potentials at the atoms were these, in eV.

```
       1 -79.1848       2 -79.1795       3 -79.1388       4 -79.1423       5 -68.9415
       6 -69.4313       7 -68.9392       8 -68.6989       9 -69.1270      10 -68.6365
      11 -68.9296      12 -68.8023      13 -69.0024      14 -68.6981      15 -68.8366
      16 -68.7141      17 -69.0116      18 -69.1720      19 -69.0019      20 -68.7307
      21 -69.4755      22 -68.7150      23 -69.0007      24 -68.8116      25 -68.9368
      26 -68.7337      27 -68.8460      28 -68.6326      29 -68.9097      30 -69.4299
      31 -68.9149      32 -68.7063      33 -69.1281      34 -68.5640      35 -68.9164
      36 -68.7941      37 -68.9616      38 -68.7008      39 -68.7272      40 -68.7354
      41 -68.9621      42 -69.1709      43 -68.9603      44 -68.7312      45 -69.4733
      46 -68.7319      47 -68.9597      48 -68.7970      49 -68.9154      50 -68.7385
      51 -68.7234      52 -68.5636      53 -44.0758      54 -44.0707      55 -44.0691
      56 -44.0643      57 -55.1962      58 -55.1577      59 -55.1134      60 -55.1911
      61 -55.2013      62 -55.1451      63 -55.0929      64 -55.0663      65 -55.1848
      66 -55.1490      67 -55.2354      68 -55.1935      69 -55.1481      70 -55.1986
      71 -55.0859      72 -47.7289      73 -47.7254      74-102.3387      75-102.6311
      76-102.4116      77-102.3370      78-102.6312      79-102.4085
```

The point-charge model gives +0.127 eV for the images. Beyond 7.99 Å the 23 far atoms' potentials differ from the model's by +0.105 V, with a scatter of 0.021 V. So E_corr = 0.127 − (−1)(0.105) = +0.232 eV.

E_defect − E_perfect = −1673.0516 − (−1702.6288) = 29.577 eV.

With the second sampling of k the same atoms gave this.

```
   1 F= -.16730728E+04 E0= -.16730728E+04  d E =-.950486E-18  mag=    -0.0000
```

There the difference is −1673.0728 − (−1702.6527) = 29.580 eV. The error bar is √(0.003² + 0.021² + 0.000²), which is rounded to 0.02 eV.

Against the pure elements, with E_F = 0, E_f = 29.577 + (0.232) + (−24.561) + (−1)(0.128) = 5.12 ± 0.02 eV. It becomes 5.12 + (−4.00) = 1.12 eV when Br-rich and 5.12 + (−3.30) = 1.82 eV when Br-poor.

##### Its transition levels

Only charge −1 counts as a state of its own, so no level is found.

#### The Cs interstitial, from void 48

##### Charge +1

VASP printed this energy after each step of the relaxation, in eV, and then these last iterations.

```
   1 F= -.17300336E+04 E0= -.17300336E+04  d E =-.753700E-22  mag=     0.0000
   1 F= -.17303966E+04 E0= -.17303966E+04  d E =-.173040E+04  mag=    -0.0000
   2 F= -.17304800E+04 E0= -.17304800E+04  d E =-.173048E+04  mag=    -0.0000
   3 F= -.17305108E+04 E0= -.17305108E+04  d E =-.173051E+04  mag=     0.0000
   4 F= -.17305188E+04 E0= -.17305188E+04  d E =-.173052E+04  mag=     0.0000
   5 F= -.17305268E+04 E0= -.17305268E+04  d E =-.173053E+04  mag=     0.0000
   6 F= -.17305337E+04 E0= -.17305337E+04  d E =-.173053E+04  mag=     0.0000
   7 F= -.17305377E+04 E0= -.17305377E+04  d E =-.173054E+04  mag=    -0.0000
   8 F= -.17305404E+04 E0= -.17305404E+04  d E =-.173054E+04  mag=    -0.0000
   9 F= -.17305436E+04 E0= -.17305436E+04  d E =-.173054E+04  mag=    -0.0000
  10 F= -.17305456E+04 E0= -.17305456E+04  d E =-.173055E+04  mag=    -0.0000
  11 F= -.17305481E+04 E0= -.17305481E+04  d E =-.173055E+04  mag=    -0.0000
  12 F= -.17305498E+04 E0= -.17305498E+04  d E =-.173055E+04  mag=    -0.0000
  13 F= -.17305506E+04 E0= -.17305506E+04  d E =-.173055E+04  mag=    -0.0000
  14 F= -.17305515E+04 E0= -.17305515E+04  d E =-.173055E+04  mag=    -0.0000
  15 F= -.17305487E+04 E0= -.17305487E+04  d E =-.173055E+04  mag=    -0.0000
  16 F= -.17305516E+04 E0= -.17305516E+04  d E =-.173055E+04  mag=    -0.0000
  17 F= -.17305482E+04 E0= -.17305482E+04  d E =-.173055E+04  mag=    -0.0000
  18 F= -.17305532E+04 E0= -.17305532E+04  d E =-.173055E+04  mag=    -0.0000
   1 F= -.17305523E+04 E0= -.17305523E+04  d E =-.160477E-16  mag=    -0.0000

       N       E                     dE             d eps       ncg     rms          rms(c)
...
DAV:   5    -0.173055698583E+04   -0.11866E-01   -0.12715E-01  1755   0.651E-01    0.952E-01
DAV:   6    -0.173055830043E+04   -0.13146E-02   -0.87494E-03  1515   0.152E-01    0.643E-01
DAV:   7    -0.173055332978E+04    0.49706E-02   -0.16848E-02  1470   0.261E-01    0.243E-01
DAV:   8    -0.173055259903E+04    0.73075E-03   -0.58417E-03  1650   0.164E-01    0.351E-01
DAV:   9    -0.173055237818E+04    0.22085E-03   -0.24685E-03  1515   0.762E-02    0.297E-01
DAV:  10    -0.173055231994E+04    0.58241E-04   -0.29184E-04   915   0.351E-02
   1 F= -.17305523E+04 E0= -.17305523E+04  d E =-.160477E-16  mag=    -0.0000

  free  energy   TOTEN  =     -1730.55231994 eV
  energy  without entropy=    -1730.55231994  energy(sigma->0) =    -1730.55231994
```

At this charge every ion could keep its nominal one. It started from PET-MAD's structure, slightly shaken. In 20 steps F fell by 0.52 eV, E0 ended at −1730.5523 eV, and the largest force ended at 0.023 eV/Å. The cell's moment is 0.00 μB, against 0.00 without the defect. The relaxation and the second sampling of k took 23 min of wall time on 60 CPU cores.

Its atoms are Mn 1 to 4, Br 5 to 52, Sr 53 to 56, Cs 57 to 73, Hg 74 to 75 and Pb 76 to 81. These are the relaxed atoms nearest to the defect, and any others that moved far, with the moments that VASP found in their spheres.

| Atom | From the defect (Å) | Offset x, y, z (Å) | Moved (Å) | Moment (μB) |
|---|---|---|---|---|
| Cs73 (the defect's) | 0.00 | 0.00 0.00 0.00 |  | 0.00 |
| Br29 | 3.36 | 0.91 3.13 0.81 | 0.40 | −0.01 |
| Br48 | 3.40 | −1.07 1.98 −2.55 | 0.42 | −0.01 |
| Br30 | 3.41 | 3.18 −0.47 1.14 | 0.43 | 0.00 |
| Cs64 | 3.44 | −2.50 −1.34 1.94 | 1.73 | 0.00 |
| Br8 | 3.46 | 1.39 −1.42 −2.83 | 0.09 | 0.00 |
| Br10 | 3.63 | 0.11 −3.57 0.68 | 0.29 | 0.00 |
| Br28 | 3.63 | −2.63 −1.89 −1.64 | 0.31 | 0.00 |
| Br49 | 3.81 | −2.88 2.36 0.81 | 0.59 | −0.01 |
| Br31 | 3.92 | 0.38 0.23 3.89 | 0.58 | 0.01 |
| Pb79 | 4.14 | 2.79 −2.99 −0.63 | 0.06 | 0.00 |
| Hg75 | 4.14 | 2.75 1.65 2.63 | 0.02 | 0.00 |
| Mn4 | 4.18 | −1.23 3.94 −0.64 | 0.04 | −4.58 |
| Cs62 | 4.22 | 2.95 1.98 −2.27 | 0.28 | 0.00 |
| Br35 | 5.76 | −3.41 0.50 4.61 | 0.37 | 0.01 |
| Br36 | 5.76 | −1.42 −3.06 4.67 | 0.42 | 0.01 |
| Br6 | 5.82 | −5.69 −0.46 1.14 | 0.45 | 0.00 |

These pairs are much closer than any of their kind in the perfect crystal: Cs–Cs at 3.44 Å and Cs–Cs at 4.22 Å.

VASP's levels round the last filled one were these, in eV.

```
 spin component 1
 k-point     1 :       0.2300    0.2700    0.0000
  band No.  band energies     occupation
    339      -0.3364      1.00000
    340      -0.2364      1.00000
    341      -0.1845      1.00000
    342      -0.1504      1.00000
    343      -0.0398      1.00000
    344       0.0484      1.00000
    345       2.0358      0.00000
    346       2.1889      0.00000
    347       3.7771      0.00000
    348       3.8824      0.00000
    349       3.9731      0.00000
    350       4.0202      0.00000
 spin component 2
 k-point     1 :       0.2300    0.2700    0.0000
  band No.  band energies     occupation
    339      -0.3132      1.00000
    340      -0.2673      1.00000
    341      -0.2364      1.00000
    342      -0.1572      1.00000
    343      -0.0220      1.00000
    344       0.0756      1.00000
    345       2.0370      0.00000
    346       2.1823      0.00000
    347       3.7713      0.00000
    348       3.8893      0.00000
    349       3.9842      0.00000
    350       4.0301      0.00000
```

The mean potential at the atoms differs from the perfect cell's so that −0.094 eV is added to each, and the perfect cell's highest filled level, −0.026 eV, is taken away. The shares are from VASP's projections on the atoms.

| Spin | Band | Level (eV) | Filling | Atoms spanned | Largest shares |
|---|---|---|---|---|---|
| up | 344 | −0.02 | 1.00 | 24.1 | Mn1 12%, Br13 7%, Pb77 5% |
| up | 345 | 1.97 | 0.00 | 9.9 | Hg75 22%, Hg74 19%, Br21 5% |
| down | 344 | 0.01 | 1.00 | 27.4 | Mn2 11%, Br19 6%, Pb80 5% |
| down | 345 | 1.97 | 0.00 | 9.8 | Hg75 22%, Hg74 20%, Br21 5% |

VASP's potentials at the atoms were these, in eV.

```
       1 -78.8862       2 -78.8845       3 -78.9889       4 -78.9864       5 -68.6491
       6 -69.3962       7 -68.6048       8 -68.6132       9 -69.0177      10 -68.5995
      11 -68.6591      12 -68.5660      13 -68.7486      14 -68.6052      15 -68.5707
      16 -68.4156      17 -68.8015      18 -68.9591      19 -68.7603      20 -68.4646
      21 -69.2775      22 -68.4132      23 -68.8066      24 -68.5671      25 -68.6028
      26 -68.4658      27 -68.5624      28 -68.5908      29 -68.7557      30 -69.3956
      31 -68.7177      32 -68.5787      33 -69.0263      34 -68.5733      35 -68.7591
      36 -68.6705      37 -68.7695      38 -68.5833      39 -68.5577      40 -68.4454
      41 -68.8093      42 -68.9574      43 -68.7541      44 -68.4678      45 -69.2751
      46 -68.4438      47 -68.8061      48 -68.6751      49 -68.7165      50 -68.4669
      51 -68.5696      52 -68.5762      53 -43.8484      54 -43.8333      55 -43.8785
      56 -43.8706      57 -54.8110      58 -55.0082      59 -54.9448      60 -54.8493
      61 -54.8207      62 -55.0038      63 -54.7764      64 -54.9923      65 -54.8147
      66 -54.8878      67 -54.9087      68 -54.8088      69 -54.8146      70 -54.8789
      71 -54.7759      72 -54.7490      73 -54.9945      74 -47.5717      75 -47.5733
      76-102.2597      77-102.3828      78-102.1165      79-102.2654      80-102.3856
      81-102.1158
```

The point-charge model gives +0.127 eV for the images. Beyond 7.99 Å the 20 far atoms' potentials differ from the model's by −0.095 V, with a scatter of 0.044 V. So E_corr = 0.127 − (+1)(−0.095) = +0.223 eV.

E_defect − E_perfect = −1730.5523 − (−1702.6288) = −27.924 eV.

With the second sampling of k the same atoms gave this.

```
   1 F= -.17305761E+04 E0= -.17305761E+04  d E =-.753258E-53  mag=     0.0000
```

There the difference is −1730.5761 − (−1702.6527) = −27.923 eV. The error bar is √(0.000² + 0.044² + 0.007²), which is rounded to 0.05 eV.

Against the pure elements, with E_F = 0, E_f = −27.924 + (0.223) − (−24.561) + (+1)(0.128) = −3.01 ± 0.05 eV. It becomes −3.01 − (−4.00) = 0.99 eV when Br-rich and −3.01 − (−3.30) = 0.29 eV when Br-poor.

##### Charge 0

VASP printed this energy after each step of the relaxation, in eV, and then these last iterations.

```
   1 F= -.17281167E+04 E0= -.17281167E+04  d E =-.580272E-09  mag=    -1.0012
   1 F= -.17285035E+04 E0= -.17285035E+04  d E =-.172850E+04  mag=    -0.9998
   2 F= -.17285869E+04 E0= -.17285869E+04  d E =-.172859E+04  mag=    -1.0000
   3 F= -.17286251E+04 E0= -.17286251E+04  d E =-.172863E+04  mag=    -1.0000
   4 F= -.17286460E+04 E0= -.17286460E+04  d E =-.172865E+04  mag=    -1.0000
   5 F= -.17286204E+04 E0= -.17286204E+04  d E =-.172862E+04  mag=    -0.9999
   6 F= -.17286918E+04 E0= -.17286918E+04  d E =-.172869E+04  mag=    -1.0000
   7 F= -.17286321E+04 E0= -.17286321E+04  d E =-.172863E+04  mag=    -1.0001
   8 F= -.17287220E+04 E0= -.17287220E+04  d E =-.172872E+04  mag=    -1.0000
   9 F= -.17287262E+04 E0= -.17287262E+04  d E =-.172873E+04  mag=    -1.0000
  10 F= -.17287381E+04 E0= -.17287381E+04  d E =-.172874E+04  mag=    -1.0000
  11 F= -.17287409E+04 E0= -.17287409E+04  d E =-.172874E+04  mag=    -1.0000
  12 F= -.17287438E+04 E0= -.17287438E+04  d E =-.172874E+04  mag=    -1.0000
  13 F= -.17287460E+04 E0= -.17287460E+04  d E =-.172875E+04  mag=    -1.0000
  14 F= -.17287467E+04 E0= -.17287467E+04  d E =-.172875E+04  mag=    -1.0000
   1 F= -.17287477E+04 E0= -.17287477E+04  d E =-.907188E-14  mag=    -1.0000
   1 F= -.17285696E+04 E0= -.17285696E+04  d E =-.629687E-11  mag=     1.0018
   1 F= -.17287493E+04 E0= -.17287493E+04  d E =-.717313E-13  mag=    -1.0004

       N       E                     dE             d eps       ncg     rms          rms(c)
...
DAV:  15    -0.172874994208E+04    0.52902E-02   -0.31875E-02  1590   0.360E-01    0.390E-01
DAV:  16    -0.172875023971E+04   -0.29763E-03   -0.13172E-02  1935   0.193E-01    0.354E-01
DAV:  17    -0.172874966052E+04    0.57919E-03   -0.33857E-03  1395   0.843E-02    0.236E-01
DAV:  18    -0.172874944608E+04    0.21444E-03   -0.51301E-04  1125   0.501E-02    0.194E-01
DAV:  19    -0.172874919981E+04    0.24627E-03   -0.32103E-03  1620   0.100E-01    0.903E-02
DAV:  20    -0.172874928361E+04   -0.83797E-04   -0.96892E-04  1290   0.517E-02
   1 F= -.17287493E+04 E0= -.17287493E+04  d E =-.717313E-13  mag=    -1.0004

  free  energy   TOTEN  =     -1728.74928361 eV
  energy  without entropy=    -1728.74928361  energy(sigma->0) =    -1728.74928361
```

It has 1 electron more than the nominal charges would give. It started from PET-MAD's structure, with the bonds round one or two ions bent to hold the extra charge, slightly shaken. In 18 steps F fell by 0.63 eV, E0 ended at −1728.7493 eV, and the largest force ended at 0.047 eV/Å. The cell's moment is −1.00 μB, against 0.00 without the defect. The relaxation and the second sampling of k took 31 min of wall time on 60 CPU cores.

Its atoms are Mn 1 to 4, Br 5 to 52, Sr 53 to 56, Cs 57 to 73, Hg 74 to 75 and Pb 76 to 81. These are the relaxed atoms nearest to the defect, and any others that moved far, with the moments that VASP found in their spheres.

| Atom | From the defect (Å) | Offset x, y, z (Å) | Moved (Å) | Moment (μB) |
|---|---|---|---|---|
| Cs73 (the defect's) | 0.00 | 0.00 0.00 0.00 |  | 0.00 |
| Br29 | 3.38 | 0.98 3.13 0.78 | 0.47 | −0.01 |
| Br30 | 3.40 | 3.19 −0.50 1.09 | 0.44 | 0.00 |
| Br48 | 3.41 | −0.92 1.98 −2.62 | 0.55 | −0.02 |
| Cs64 | 3.46 | −2.59 −1.25 1.93 | 1.74 | 0.00 |
| Br8 | 3.48 | 1.37 −1.49 −2.83 | 0.06 | 0.00 |
| Br10 | 3.59 | 0.08 −3.53 0.70 | 0.37 | 0.00 |
| Br28 | 3.64 | −2.66 −1.86 −1.64 | 0.38 | 0.00 |
| Br49 | 3.69 | −2.75 2.35 0.71 | 0.66 | −0.04 |
| Br31 | 3.89 | 0.42 0.22 3.87 | 0.56 | 0.01 |
| Hg75 | 4.12 | 2.74 1.64 2.61 | 0.02 | −0.01 |
| Pb79 | 4.16 | 2.78 −3.03 −0.63 | 0.06 | 0.00 |
| Mn4 | 4.16 | −1.18 3.94 −0.68 | 0.09 | −4.58 |
| Cs62 | 4.20 | 2.95 1.94 −2.29 | 0.27 | 0.00 |
| Br36 | 5.73 | −1.45 −3.05 4.63 | 0.39 | 0.01 |
| Br35 | 5.79 | −3.31 0.48 4.72 | 0.44 | −0.02 |
| Br6 | 5.90 | −5.79 −0.63 0.95 | 0.58 | −0.07 |
| Hg74 | 6.03 | −5.20 1.63 2.59 | 0.05 | −0.33 |
| Br21 | 6.16 | 2.53 3.66 4.26 | 0.30 | 0.00 |

These pairs are much closer than any of their kind in the perfect crystal: Cs–Cs at 3.46 Å, Cs–Hg at 3.94 Å and Cs–Cs at 4.20 Å.

VASP's levels round the last filled one were these, in eV.

```
 spin component 1
 k-point     1 :       0.2300    0.2700    0.0000
  band No.  band energies     occupation
    339      -0.3335      1.00000
    340      -0.2074      1.00000
    341      -0.1324      1.00000
    342      -0.0832      1.00000
    343      -0.0026      1.00000
    344       0.1470      1.00000
    345       1.9558      0.00000
    346       2.1354      0.00000
    347       3.7955      0.00000
    348       3.9133      0.00000
    349       3.9854      0.00000
    350       4.1849      0.00000
 spin component 2
 k-point     1 :       0.2300    0.2700    0.0000
  band No.  band energies     occupation
    340      -0.2764      1.00000
    341      -0.2029      1.00000
    342      -0.0909      1.00000
    343       0.0178      1.00000
    344       0.1620      1.00000
    345       1.5458      1.00000
    346       2.0857      0.00000
    347       3.7811      0.00000
    348       3.9044      0.00000
    349       3.9991      0.00000
    350       4.1448      0.00000
    351       4.2231      0.00000
```

The mean potential at the atoms differs from the perfect cell's so that −0.121 eV is added to each, and the perfect cell's highest filled level, −0.026 eV, is taken away. The shares are from VASP's projections on the atoms.

| Spin | Band | Level (eV) | Filling | Atoms spanned | Largest shares |
|---|---|---|---|---|---|
| up | 344 | 0.05 | 1.00 | 23.5 | Mn1 10%, Pb77 8%, Br9 6% |
| up | 345 | 1.86 | 0.00 | 7.1 | Hg74 33%, Hg75 11%, Br45 7% |
| down | 345 | 1.45 | 1.00 | 4.9 | Hg74 42%, Br45 9%, Br6 9% |
| down | 346 | 1.99 | 0.00 | 5.3 | Hg75 40%, Br21 8%, Br30 8% |

E_defect − E_perfect = −1728.7493 − (−1702.6288) = −26.120 eV.

With the second sampling of k the same atoms gave this.

```
   1 F= -.17287584E+04 E0= -.17287584E+04  d E =-.157867E-13  mag=    -1.0000
```

There the difference is −1728.7584 − (−1702.6527) = −26.106 eV. The error bar is √(0.015² + 0.002²), which is rounded to 0.02 eV.

Against the pure elements, with E_F = 0, E_f = −26.120 − (−24.561) = −1.56 ± 0.02 eV. It becomes −1.56 − (−4.00) = 2.44 eV when Br-rich and −1.56 − (−3.30) = 1.74 eV when Br-poor.

##### Charge −1

VASP printed this energy after each step of the relaxation, in eV, and then these last iterations.

```
   1 F= -.17261945E+04 E0= -.17261945E+04  d E =-.610191E-11  mag=    -0.0009
   1 F= -.17267113E+04 E0= -.17267113E+04  d E =-.172671E+04  mag=    -0.0000
   2 F= -.17268215E+04 E0= -.17268215E+04  d E =-.172682E+04  mag=    -0.0000
   3 F= -.17268745E+04 E0= -.17268745E+04  d E =-.172687E+04  mag=    -0.0000
   4 F= -.17269083E+04 E0= -.17269083E+04  d E =-.172691E+04  mag=     0.0000
   5 F= -.17269303E+04 E0= -.17269303E+04  d E =-.172693E+04  mag=     0.0000
   6 F= -.17269421E+04 E0= -.17269421E+04  d E =-.172694E+04  mag=     0.0000
   7 F= -.17269459E+04 E0= -.17269459E+04  d E =-.172695E+04  mag=    -0.0000
   8 F= -.17269497E+04 E0= -.17269497E+04  d E =-.172695E+04  mag=    -0.0000
   9 F= -.17269547E+04 E0= -.17269547E+04  d E =-.172695E+04  mag=    -0.0000
  10 F= -.17269570E+04 E0= -.17269570E+04  d E =-.172696E+04  mag=    -0.0000
  11 F= -.17269584E+04 E0= -.17269584E+04  d E =-.172696E+04  mag=    -0.0000
  12 F= -.17269614E+04 E0= -.17269614E+04  d E =-.172696E+04  mag=    -0.0000
  13 F= -.17269662E+04 E0= -.17269662E+04  d E =-.172697E+04  mag=    -0.0000
  14 F= -.17269692E+04 E0= -.17269692E+04  d E =-.172697E+04  mag=    -0.0000
  15 F= -.17269719E+04 E0= -.17269719E+04  d E =-.172697E+04  mag=    -0.0000
  16 F= -.17269705E+04 E0= -.17269705E+04  d E =-.172697E+04  mag=    -0.0000
   1 F= -.17269717E+04 E0= -.17269717E+04  d E =-.830802E-17  mag=    -0.0000

       N       E                     dE             d eps       ncg     rms          rms(c)
...
DAV:   4    -0.172696900947E+04    0.40766E-01   -0.29075E-01  1545   0.931E-01    0.403E-01
DAV:   5    -0.172697312756E+04   -0.41181E-02   -0.48446E-02  1665   0.415E-01    0.555E-01
DAV:   6    -0.172697302248E+04    0.10508E-03   -0.52607E-03  1620   0.147E-01    0.306E-01
DAV:   7    -0.172697194038E+04    0.10821E-02   -0.30132E-03  1410   0.127E-01    0.187E-01
DAV:   8    -0.172697169737E+04    0.24301E-03   -0.16867E-03  1590   0.820E-02    0.550E-02
DAV:   9    -0.172697170987E+04   -0.12493E-04   -0.62357E-04  1290   0.401E-02
   1 F= -.17269717E+04 E0= -.17269717E+04  d E =-.830802E-17  mag=    -0.0000

  free  energy   TOTEN  =     -1726.97170987 eV
  energy  without entropy=    -1726.97170987  energy(sigma->0) =    -1726.97170987
```

It has 2 electrons more than the nominal charges would give. It started from PET-MAD's structure, with the bonds round one or two ions bent to hold the extra charge, slightly shaken. In 18 steps F fell by 0.78 eV, E0 ended at −1726.9717 eV, and the largest force ended at 0.027 eV/Å. The cell's moment is 0.00 μB, against 0.00 without the defect. The relaxation and the second sampling of k took 27 min of wall time on 60 CPU cores.

Its atoms are Mn 1 to 4, Br 5 to 52, Sr 53 to 56, Cs 57 to 73, Hg 74 to 75 and Pb 76 to 81. These are the relaxed atoms nearest to the defect, and any others that moved far, with the moments that VASP found in their spheres.

| Atom | From the defect (Å) | Offset x, y, z (Å) | Moved (Å) | Moment (μB) |
|---|---|---|---|---|
| Cs73 (the defect's) | 0.00 | 0.00 0.00 0.00 |  | 0.00 |
| Br29 | 3.38 | 0.84 3.21 0.61 | 0.56 | −0.05 |
| Br30 | 3.41 | 3.19 −0.77 0.93 | 0.56 | −0.05 |
| Br48 | 3.45 | −0.96 1.92 −2.71 | 0.56 | −0.01 |
| Cs64 | 3.49 | −2.67 −1.28 1.85 | 1.74 | 0.00 |
| Br8 | 3.50 | 1.29 −1.50 −2.88 | 0.12 | 0.00 |
| Br10 | 3.60 | 0.02 −3.54 0.64 | 0.43 | 0.00 |
| Br28 | 3.69 | −2.73 −1.83 −1.68 | 0.48 | 0.00 |
| Br49 | 3.70 | −2.83 2.31 0.60 | 0.66 | 0.02 |
| Br31 | 3.82 | 0.16 0.08 3.82 | 0.66 | −0.02 |
| Hg75 | 3.94 | 2.58 1.51 2.57 | 0.13 | −0.32 |
| Mn4 | 4.17 | −1.25 3.90 −0.81 | 0.13 | −4.56 |
| Cs62 | 4.18 | 2.90 1.90 −2.33 | 0.29 | 0.00 |
| Pb79 | 4.20 | 2.73 −3.10 −0.73 | 0.09 | −0.02 |
| Br36 | 5.81 | −1.69 −3.17 4.57 | 0.53 | 0.01 |
| Br43 | 5.82 | 0.50 5.31 −2.34 | 0.37 | −0.01 |
| Br35 | 5.84 | −3.51 0.40 4.65 | 0.52 | 0.05 |
| Br6 | 5.99 | −5.88 −0.73 0.88 | 0.59 | 0.06 |
| Br9 | 7.76 | −5.02 −5.31 −2.59 | 0.38 | 0.00 |
| Br37 | 8.41 | −3.18 −1.70 7.60 | 0.32 | 0.01 |

These pairs are much closer than any of their kind in the perfect crystal: Cs–Cs at 3.49 Å, Hg–Cs at 3.94 Å, Cs–Hg at 3.95 Å and Cs–Cs at 4.18 Å.

VASP's levels round the last filled one were these, in eV.

```
 spin component 1
 k-point     1 :       0.2300    0.2700    0.0000
  band No.  band energies     occupation
    340      -0.1833      1.00000
    341      -0.1099      1.00000
    342      -0.0428      1.00000
    343       0.0872      1.00000
    344       0.1772      1.00000
    345       1.5114      1.00000
    346       1.9825      0.00000
    347       3.8146      0.00000
    348       3.9561      0.00000
    349       4.1795      0.00000
    350       4.2115      0.00000
    351       4.2243      0.00000
 spin component 2
 k-point     1 :       0.2300    0.2700    0.0000
  band No.  band energies     occupation
    340      -0.2199      1.00000
    341      -0.1888      1.00000
    342      -0.0297      1.00000
    343       0.0959      1.00000
    344       0.2162      1.00000
    345       1.5150      1.00000
    346       1.9776      0.00000
    347       3.8143      0.00000
    348       3.9563      0.00000
    349       4.1711      0.00000
    350       4.2110      0.00000
    351       4.2676      0.00000
```

The mean potential at the atoms differs from the perfect cell's so that −0.147 eV is added to each, and the perfect cell's highest filled level, −0.026 eV, is taken away. The shares are from VASP's projections on the atoms.

| Spin | Band | Level (eV) | Filling | Atoms spanned | Largest shares |
|---|---|---|---|---|---|
| up | 345 | 1.39 | 1.00 | 5 | Hg74 42%, Br45 9%, Br6 8% |
| up | 346 | 1.86 | 0.00 | 4.6 | Hg75 44%, Br21 8%, Br30 7% |
| down | 345 | 1.39 | 1.00 | 4.9 | Hg75 42%, Br21 9%, Br30 8% |
| down | 346 | 1.86 | 0.00 | 4.6 | Hg74 44%, Br45 8%, Br6 7% |

VASP's potentials at the atoms were these, in eV.

```
       1 -78.7738       2 -78.7772       3 -78.8194       4 -78.8223       5 -68.5948
       6 -68.8782       7 -68.4440       8 -68.6806       9 -68.9150      10 -68.6578
      11 -68.5844      12 -68.5950      13 -68.7977      14 -68.6744      15 -68.6414
      16 -68.4550      17 -68.8510      18 -68.8716      19 -68.8172      20 -68.5056
      21 -68.7702      22 -68.4540      23 -68.8439      24 -68.5984      25 -68.4566
      26 -68.5086      27 -68.6158      28 -68.6477      29 -68.5761      30 -68.8886
      31 -68.6886      32 -68.6074      33 -68.9266      34 -68.6010      35 -68.5775
      36 -68.6949      37 -68.8139      38 -68.6132      39 -68.5563      40 -68.4749
      41 -68.8466      42 -68.8459      43 -68.8061      44 -68.5202      45 -68.7521
      46 -68.4731      47 -68.8637      48 -68.7058      49 -68.6901      50 -68.5174
      51 -68.5697      52 -68.6062      53 -43.8418      54 -43.8368      55 -43.9123
      56 -43.9200      57 -54.9068      58 -55.0513      59 -55.0944      60 -54.9542
      61 -54.9211      62 -55.0635      63 -54.9075      64 -55.0175      65 -54.9234
      66 -54.9895      67 -54.9618      68 -54.9475      69 -54.9257      70 -55.0035
      71 -54.7985      72 -54.7469      73 -55.0286      74 -46.4373      75 -46.4411
      76-102.1058      77-102.2627      78-101.9394      79-102.1150      80-102.2705
      81-101.9436
```

The point-charge model gives +0.127 eV for the images. Beyond 7.99 Å the 22 far atoms' potentials differ from the model's by −0.196 V, with a scatter of 0.087 V. So E_corr = 0.127 − (−1)(−0.196) = −0.068 eV.

E_defect − E_perfect = −1726.9717 − (−1702.6288) = −24.343 eV.

With the second sampling of k the same atoms gave this.

```
   1 F= -.17269638E+04 E0= -.17269638E+04  d E =-.116722E-27  mag=     0.0000
```

There the difference is −1726.9638 − (−1702.6527) = −24.311 eV. The error bar is √(0.032² + 0.087² + 0.004²), which is rounded to 0.09 eV.

Against the pure elements, with E_F = 0, E_f = −24.343 + (−0.068) − (−24.561) + (−1)(0.128) = 0.02 ± 0.09 eV. It becomes 0.02 − (−4.00) = 4.02 eV when Br-rich and 0.02 − (−3.30) = 3.32 eV when Br-poor.

##### Its transition levels

Its lowest states cross where E_F = (−1.56 − (−3.01))/1 = 1.45 eV, from +1 to 0 and E_F = (0.02 − (−1.56))/1 = 1.58 eV, from 0 to −1.

#### The Cs-on-Sr antisite, on site Sr2

##### Charge 0

VASP printed this energy after each step of the relaxation, in eV, and then these last iterations.

```
   1 F= -.17061386E+04 E0= -.17061355E+04  d E =-.627718E-02  mag=    -0.9651
   1 F= -.17074775E+04 E0= -.17074735E+04  d E =-.170748E+04  mag=    -0.7198
   2 F= -.17078669E+04 E0= -.17078629E+04  d E =-.170787E+04  mag=    -0.6754
   3 F= -.17079640E+04 E0= -.17079589E+04  d E =-.170796E+04  mag=    -0.3679
   4 F= -.17080085E+04 E0= -.17080037E+04  d E =-.170801E+04  mag=    -0.4775
   5 F= -.17080273E+04 E0= -.17080228E+04  d E =-.170803E+04  mag=    -0.4916
   6 F= -.17080347E+04 E0= -.17080304E+04  d E =-.170803E+04  mag=    -0.5413
   7 F= -.17080408E+04 E0= -.17080367E+04  d E =-.170804E+04  mag=    -0.5826
   8 F= -.17080447E+04 E0= -.17080408E+04  d E =-.170804E+04  mag=    -0.6243
   9 F= -.17080437E+04 E0= -.17080402E+04  d E =-.170804E+04  mag=    -0.6837
  10 F= -.17080463E+04 E0= -.17080427E+04  d E =-.170805E+04  mag=    -0.6800
  11 F= -.17080443E+04 E0= -.17080409E+04  d E =-.170804E+04  mag=    -0.7005
  12 F= -.17080481E+04 E0= -.17080448E+04  d E =-.170805E+04  mag=    -0.7043
   1 F= -.17080488E+04 E0= -.17080457E+04  d E =-.637388E-02  mag=    -0.7351
   1 F= -.17077816E+04 E0= -.17077801E+04  d E =-.288005E-02  mag=    -0.9943
   1 F= -.17080475E+04 E0= -.17080449E+04  d E =-.526852E-02  mag=    -0.8070

       N       E                     dE             d eps       ncg     rms          rms(c)
...
DAV:  13    -0.170805552439E+04    0.10185E-01   -0.42735E-02  1845   0.402E-01    0.705E-01
DAV:  14    -0.170804893774E+04    0.65866E-02   -0.20812E-02  1770   0.380E-01    0.497E-01
DAV:  15    -0.170804803324E+04    0.90450E-03   -0.19055E-02  1845   0.255E-01    0.335E-01
DAV:  16    -0.170804808875E+04   -0.55513E-04   -0.35764E-03  1590   0.118E-01    0.218E-01
DAV:  17    -0.170804762677E+04    0.46198E-03   -0.16843E-03  1455   0.940E-02    0.137E-01
DAV:  18    -0.170804754986E+04    0.76911E-04   -0.13580E-03  1530   0.707E-02
   1 F= -.17080475E+04 E0= -.17080449E+04  d E =-.526852E-02  mag=    -0.8070

  free  energy   TOTEN  =     -1708.04754986 eV
  energy  without entropy=    -1708.04228135  energy(sigma->0) =    -1708.04491560
```

It started from PET-MAD's structure, with the bonds round one or two ions bent to hold the extra charge, slightly shaken. In 16 steps F fell by 1.91 eV, E0 ended at −1708.0449 eV, and the largest force ended at 0.059 eV/Å. The cell's moment is −0.81 μB, against 0.00 without the defect. The relaxation and the second sampling of k took 27 min of wall time on 60 CPU cores.

Its atoms are Mn 1 to 4, Br 5 to 52, Sr 53 to 55, Cs 56 to 72, Hg 73 to 74 and Pb 75 to 80. These are the relaxed atoms nearest to the defect, and any others that moved far, with the moments that VASP found in their spheres.

| Atom | From the defect (Å) | Offset x, y, z (Å) | Moved (Å) | Moment (μB) |
|---|---|---|---|---|
| Cs64 (the defect's) | 0.00 | 0.00 0.00 0.00 | 0.10 | 0.00 |
| Br8 | 3.28 | 2.93 −0.83 1.21 | 0.36 | −0.01 |
| Br46 | 3.28 | 1.35 1.65 −2.50 | 0.43 | −0.03 |
| Br50 | 3.29 | −3.01 0.76 −1.08 | 0.32 | 0.00 |
| Br48 | 3.29 | −0.05 2.63 1.98 | 0.25 | −0.01 |
| Br28 | 3.30 | −1.51 −1.56 2.48 | 0.24 | −0.05 |
| Br27 | 3.30 | −0.08 −2.75 −1.83 | 0.27 | 0.00 |
| Cs68 | 5.00 | −0.10 4.80 −1.41 | 0.06 | 0.00 |
| Cs56 | 5.03 | 3.90 −2.63 −1.79 | 0.05 | 0.00 |
| Cs61 | 5.07 | 3.93 2.58 1.90 | 0.06 | 0.00 |
| Cs58 | 5.09 | −0.03 −4.85 1.54 | 0.05 | 0.00 |
| Cs71 | 5.09 | −0.10 −0.42 −5.08 | 0.07 | 0.00 |
| Cs70 | 5.11 | −3.99 2.54 1.94 | 0.06 | 0.00 |
| Cs65 | 5.14 | −4.06 −2.62 −1.76 | 0.04 | 0.00 |

VASP's levels round the last filled one were these, in eV.

```
 spin component 1
 k-point     1 :       0.2300    0.2700    0.0000
  band No.  band energies     occupation
    334      -0.3611      1.00000
    335      -0.2978      1.00000
    336      -0.1626      1.00000
    337      -0.1003      1.00000
    338      -0.0436      1.00000
    339       0.0599      0.99158
    340       0.1115      0.10371
    341       1.9917      0.00000
    342       2.1729      0.00000
    343       3.6863      0.00000
    344       3.8435      0.00000
    345       3.9897      0.00000
 spin component 2
 k-point     1 :       0.2300    0.2700    0.0000
  band No.  band energies     occupation
    335      -0.3158      1.00000
    336      -0.2070      1.00000
    337      -0.1434      1.00000
    338      -0.0531      1.00000
    339       0.0172      1.00000
    340       0.0752      0.90471
    341       1.9869      0.00000
    342       2.1653      0.00000
    343       3.6581      0.00000
    344       3.8064      0.00000
    345       3.9547      0.00000
    346       4.0207      0.00000
```

The mean potential at the atoms differs from the perfect cell's so that +0.003 eV is added to each, and the perfect cell's highest filled level, −0.026 eV, is taken away. The shares are from VASP's projections on the atoms.

| Spin | Band | Level (eV) | Filling | Atoms spanned | Largest shares |
|---|---|---|---|---|---|
| up | 339 | 0.09 | 0.99 | 23.7 | Pb78 10%, Mn1 8%, Br8 7% |
| up | 340 | 0.14 | 0.10 | 27.7 | Pb75 8%, Br28 6%, Mn1 6% |
| down | 340 | 0.10 | 0.90 | 22.4 | Mn4 10%, Pb77 9%, Br50 6% |
| down | 341 | 2.02 | 0.00 | 9.3 | Hg73 27%, Hg74 13%, Br45 6% |

The orbital that holds the hole, or part of it, spans 27.7 atoms and lies near the valence band's edge, so the hole has gone to the band. From this start the defect doesn't localise that carrier, so this isn't counted as a charge state of its own. The carrier is taken as free, which leaves out any weaker binding.

##### Charge −1

VASP printed this energy after each step of the relaxation, in eV, and then these last iterations.

```
   1 F= -.17065447E+04 E0= -.17065447E+04  d E =-.681893E-12  mag=     0.0000
   1 F= -.17077880E+04 E0= -.17077880E+04  d E =-.170779E+04  mag=     0.0000
   2 F= -.17079188E+04 E0= -.17079188E+04  d E =-.170792E+04  mag=     0.0000
   3 F= -.17079344E+04 E0= -.17079344E+04  d E =-.170793E+04  mag=     0.0000
   4 F= -.17079401E+04 E0= -.17079401E+04  d E =-.170794E+04  mag=    -0.0000
   5 F= -.17079406E+04 E0= -.17079406E+04  d E =-.170794E+04  mag=    -0.0000
   6 F= -.17079409E+04 E0= -.17079409E+04  d E =-.170794E+04  mag=     0.0000
   7 F= -.17079432E+04 E0= -.17079432E+04  d E =-.170794E+04  mag=    -0.0000
   8 F= -.17079421E+04 E0= -.17079421E+04  d E =-.170794E+04  mag=     0.0000
   9 F= -.17079439E+04 E0= -.17079439E+04  d E =-.170794E+04  mag=     0.0000
   1 F= -.17079454E+04 E0= -.17079454E+04  d E =-.519049E-12  mag=    -0.0000
   1 F= -.17079454E+04 E0= -.17079454E+04  d E =-.358601E-12  mag=    -0.0000
   1 F= -.17079478E+04 E0= -.17079478E+04  d E =-.529673E-13  mag=     0.0000
   1 F= -.17077130E+04 E0= -.17077130E+04  d E =-.404688E-37  mag=    -0.0000
   1 F= -.17079420E+04 E0= -.17079420E+04  d E =-.165409E-17  mag=     0.0000

       N       E                     dE             d eps       ncg     rms          rms(c)
...
DAV:  13    -0.170794479698E+04    0.26467E-01   -0.92989E-02  1725   0.642E-01    0.586E-01
DAV:  14    -0.170794581530E+04   -0.10183E-02   -0.52418E-02  1725   0.348E-01    0.389E-01
DAV:  15    -0.170794387814E+04    0.19372E-02   -0.48584E-03  1770   0.174E-01    0.280E-01
DAV:  16    -0.170794188918E+04    0.19890E-02   -0.58531E-03  1620   0.217E-01    0.127E-01
DAV:  17    -0.170794190589E+04   -0.16710E-04   -0.73679E-03  1830   0.147E-01    0.794E-02
DAV:  18    -0.170794201195E+04   -0.10606E-03   -0.15730E-03  1440   0.674E-02
   1 F= -.17079420E+04 E0= -.17079420E+04  d E =-.165409E-17  mag=     0.0000

  free  energy   TOTEN  =     -1707.94201195 eV
  energy  without entropy=    -1707.94201195  energy(sigma->0) =    -1707.94201195
```

At this charge every ion could keep its nominal one. It started from the perfect crystal's positions, slightly shaken. In 15 steps F fell by 1.40 eV, E0 ended at −1707.9420 eV, and the largest force ended at 0.039 eV/Å. The cell's moment is 0.00 μB, against 0.00 without the defect. The relaxation and the second sampling of k took 49 min of wall time on 60 CPU cores.

Its atoms are Mn 1 to 4, Br 5 to 52, Sr 53 to 55, Cs 56 to 72, Hg 73 to 74 and Pb 75 to 80. These are the relaxed atoms nearest to the defect, and any others that moved far, with the moments that VASP found in their spheres.

| Atom | From the defect (Å) | Offset x, y, z (Å) | Moved (Å) | Moment (μB) |
|---|---|---|---|---|
| Cs64 (the defect's) | 0.00 | 0.00 0.00 0.00 | 0.02 | 0.00 |
| Br8 | 3.28 | 2.96 −0.80 1.18 | 0.34 | 0.00 |
| Br48 | 3.28 | 0.01 2.71 1.86 | 0.24 | −0.02 |
| Br46 | 3.28 | 1.40 1.63 −2.48 | 0.33 | 0.00 |
| Br27 | 3.28 | −0.03 −2.70 −1.88 | 0.24 | 0.02 |
| Br28 | 3.28 | −1.44 −1.61 2.47 | 0.32 | 0.00 |
| Br50 | 3.29 | −2.96 0.80 −1.18 | 0.32 | 0.00 |
| Cs58 | 5.03 | −0.01 −4.81 1.47 | 0.04 | 0.00 |
| Cs68 | 5.04 | −0.03 4.82 −1.47 | 0.04 | 0.00 |
| Cs56 | 5.05 | 3.93 −2.58 −1.85 | 0.04 | 0.00 |
| Cs70 | 5.07 | −3.95 2.58 1.84 | 0.04 | 0.00 |
| Cs61 | 5.09 | 3.98 2.60 1.82 | 0.05 | 0.00 |
| Cs65 | 5.11 | −4.01 −2.59 −1.82 | 0.05 | 0.00 |
| Cs63 | 5.13 | 0.01 0.38 5.11 | 0.05 | 0.00 |

VASP's levels round the last filled one were these, in eV.

```
 spin component 1
 k-point     1 :       0.2300    0.2700    0.0000
  band No.  band energies     occupation
    335      -0.2834      1.00000
    336      -0.1551      1.00000
    337      -0.0898      1.00000
    338      -0.0203      1.00000
    339       0.0720      1.00000
    340       0.0969      1.00000
    341       2.0349      0.00000
    342       2.2011      0.00000
    343       3.6840      0.00000
    344       3.8499      0.00000
    345       4.0122      0.00000
    346       4.0685      0.00000
 spin component 2
 k-point     1 :       0.2300    0.2700    0.0000
  band No.  band energies     occupation
    335      -0.2836      1.00000
    336      -0.1559      1.00000
    337      -0.0905      1.00000
    338      -0.0205      1.00000
    339       0.0722      1.00000
    340       0.0968      1.00000
    341       2.0348      0.00000
    342       2.2010      0.00000
    343       3.6841      0.00000
    344       3.8504      0.00000
    345       4.0121      0.00000
    346       4.0686      0.00000
```

The mean potential at the atoms differs from the perfect cell's so that −0.027 eV is added to each, and the perfect cell's highest filled level, −0.026 eV, is taken away. The shares are from VASP's projections on the atoms.

| Spin | Band | Level (eV) | Filling | Atoms spanned | Largest shares |
|---|---|---|---|---|---|
| up | 340 | 0.10 | 1.00 | 33.5 | Mn1 6%, Pb75 6%, Br28 5% |
| up | 341 | 2.03 | 0.00 | 10.4 | Hg73 20%, Hg74 20%, Br45 5% |
| down | 340 | 0.10 | 1.00 | 34.1 | Mn4 6%, Pb80 6%, Br46 5% |
| down | 341 | 2.03 | 0.00 | 10.4 | Hg73 20%, Hg74 20%, Br45 5% |

VASP's potentials at the atoms were these, in eV.

```
       1 -78.9025       2 -79.0669       3 -79.0672       4 -78.9027       5 -68.8287
       6 -69.3374       7 -68.7965       8 -68.2773       9 -69.0499      10 -68.5022
      11 -68.7966      12 -68.7935      13 -68.9275      14 -68.5314      15 -68.7374
      16 -68.4603      17 -68.9367      18 -69.0440      19 -68.9831      20 -68.4554
      21 -69.3293      22 -68.5296      23 -68.9811      24 -68.7291      25 -68.8247
      26 -68.5028      27 -68.4917      28 -68.2738      29 -68.7976      30 -69.3277
      31 -68.8235      32 -68.5030      33 -69.0464      34 -68.4610      35 -68.8281
      36 -68.7353      37 -68.9833      38 -68.4601      39 -68.7973      40 -68.4985
      41 -68.9812      42 -69.0484      43 -68.9354      44 -68.5293      45 -69.3382
      46 -68.2746      47 -68.9442      48 -68.4959      49 -68.7963      50 -68.2775
      51 -68.7317      52 -68.5293      53 -43.6857      54 -43.9234      55 -43.9294
      56 -55.0677      57 -55.0478      58 -55.1371      59 -55.0847      60 -55.0578
      61 -55.0568      62 -55.0199      63 -54.9997      64 -54.0911      65 -55.0595
      66 -55.0554      67 -55.0865      68 -55.1299      69 -55.0477      70 -55.0643
      71 -55.0010      72 -55.0183      73 -47.6043      74 -47.5944      75-102.0824
      76-102.4859      77-102.0785      78-102.0792      79-102.4864      80-102.0810
```

The point-charge model gives +0.127 eV for the images. Beyond 7.99 Å the 33 far atoms' potentials differ from the model's by −0.029 V, with a scatter of 0.079 V. So E_corr = 0.127 − (−1)(−0.029) = +0.099 eV.

E_defect − E_perfect = −1707.9420 − (−1702.6288) = −5.313 eV.

With the second sampling of k the same atoms gave this.

```
   1 F= -.17079666E+04 E0= -.17079666E+04  d E =-.213931E-52  mag=    -0.0000
```

There the difference is −1707.9666 − (−1702.6527) = −5.314 eV. The error bar is √(0.001² + 0.079² + 0.009²), which is rounded to 0.08 eV.

Against the pure elements, with E_F = 0, E_f = −5.313 + (0.099) − (−24.561) + (−14.832) + (−1)(0.128) = 4.39 ± 0.08 eV. It becomes 4.39 − (−4.00) + (−7.10) = 1.29 eV when Br-rich and 4.39 − (−3.30) + (−5.74) = 1.94 eV when Br-poor.

##### Its transition levels

Only charge −1 counts as a state of its own, so no level is found.

#### The Cs-on-Mn antisite, on site Mn1

##### Charge 0

VASP printed this energy after each step of the relaxation, in eV, and then these last iterations.

```
   1 F= -.17095189E+04 E0= -.17095185E+04  d E =-.802543E-03  mag=    -4.0029
   1 F= -.17113593E+04 E0= -.17113592E+04  d E =-.171136E+04  mag=    -3.9930
   2 F= -.17115543E+04 E0= -.17115542E+04  d E =-.171155E+04  mag=    -3.9966
   3 F= -.17116210E+04 E0= -.17116210E+04  d E =-.171162E+04  mag=    -4.0002
   4 F= -.17116485E+04 E0= -.17116484E+04  d E =-.171165E+04  mag=    -4.0006
   5 F= -.17116569E+04 E0= -.17116569E+04  d E =-.171166E+04  mag=    -3.9983
   6 F= -.17116603E+04 E0= -.17116602E+04  d E =-.171166E+04  mag=    -4.0003
   7 F= -.17116632E+04 E0= -.17116632E+04  d E =-.171166E+04  mag=    -4.0003
   8 F= -.17116663E+04 E0= -.17116663E+04  d E =-.171167E+04  mag=    -4.0003
   9 F= -.17116676E+04 E0= -.17116676E+04  d E =-.171167E+04  mag=    -4.0007
  10 F= -.17116687E+04 E0= -.17116687E+04  d E =-.171167E+04  mag=    -3.9998
  11 F= -.17116704E+04 E0= -.17116704E+04  d E =-.171167E+04  mag=    -4.0005
   1 F= -.17116717E+04 E0= -.17116717E+04  d E =-.237278E-04  mag=    -4.0000
   1 F= -.17114847E+04 E0= -.17114847E+04  d E =-.610629E-05  mag=    -4.0059
   1 F= -.17116726E+04 E0= -.17116726E+04  d E =-.214103E-04  mag=    -4.0000

       N       E                     dE             d eps       ncg     rms          rms(c)
...
DAV:  15    -0.171167305389E+04    0.12686E-01   -0.43995E-02  1785   0.603E-01    0.722E-01
DAV:  16    -0.171167388856E+04   -0.83467E-03   -0.44501E-02  1650   0.319E-01    0.749E-01
DAV:  17    -0.171167332064E+04    0.56792E-03   -0.63253E-03  1650   0.161E-01    0.638E-01
DAV:  18    -0.171167294587E+04    0.37478E-03   -0.19586E-03  1455   0.682E-02    0.505E-01
DAV:  19    -0.171167274372E+04    0.20214E-03   -0.13393E-03  1530   0.802E-02    0.335E-01
DAV:  20    -0.171167261408E+04    0.12964E-03   -0.53615E-04  1095   0.460E-02
   1 F= -.17116726E+04 E0= -.17116726E+04  d E =-.214103E-04  mag=    -4.0000

  free  energy   TOTEN  =     -1711.67261408 eV
  energy  without entropy=    -1711.67259267  energy(sigma->0) =    -1711.67260337
```

It started from PET-MAD's structure, with the bonds round one or two ions bent to hold the extra charge, slightly shaken. In 15 steps F fell by 2.15 eV, E0 ended at −1711.6726 eV, and the largest force ended at 0.049 eV/Å. The cell's moment is −4.00 μB, against 0.00 without the defect. The relaxation and the second sampling of k took 26 min of wall time on 60 CPU cores.

Its atoms are Mn 1 to 3, Br 4 to 51, Sr 52 to 55, Cs 56 to 72, Hg 73 to 74 and Pb 75 to 80. These are the relaxed atoms nearest to the defect, and any others that moved far, with the moments that VASP found in their spheres.

| Atom | From the defect (Å) | Offset x, y, z (Å) | Moved (Å) | Moment (μB) |
|---|---|---|---|---|
| Cs64 (the defect's) | 0.00 | 0.00 0.00 0.00 | 0.26 | 0.00 |
| Br30 | 3.13 | 2.34 1.20 −1.70 | 0.68 | 0.00 |
| Br34 | 3.15 | −2.33 1.31 −1.66 | 0.64 | 0.01 |
| Br35 | 3.17 | −0.44 −2.91 −1.19 | 0.66 | 0.00 |
| Br50 | 3.18 | −0.21 2.10 2.37 | 0.56 | 0.00 |
| Br40 | 3.22 | 2.06 −1.47 1.98 | 0.34 | 0.03 |
| Br36 | 3.25 | −2.20 −1.34 1.98 | 0.32 | 0.03 |
| Cs63 | 4.63 | −0.02 0.16 −4.63 | 0.21 | 0.00 |
| Cs62 | 4.68 | 0.01 4.35 −1.73 | 0.23 | 0.00 |
| Cs65 | 4.74 | 3.94 1.96 1.76 | 0.03 | 0.00 |
| Cs66 | 4.77 | 4.02 −2.26 −1.24 | 0.08 | 0.00 |
| Cs56 | 4.84 | −4.04 2.00 1.76 | 0.03 | 0.00 |
| Cs57 | 4.85 | −4.09 −2.24 −1.32 | 0.10 | 0.00 |
| Cs68 | 5.06 | −0.11 −4.65 2.00 | 0.09 | 0.00 |
| Hg74 | 5.73 | 4.20 2.24 −3.18 | 0.32 | −0.01 |
| Br29 | 6.29 | 4.10 0.02 −4.78 | 0.32 | 0.00 |
| Br44 | 6.43 | −4.24 4.54 −1.65 | 0.35 | 0.03 |

VASP's levels round the last filled one were these, in eV.

```
 spin component 1
 k-point     1 :       0.2300    0.2700    0.0000
  band No.  band energies     occupation
    331      -0.3475      1.00000
    332      -0.2741      1.00000
    333      -0.1575      1.00000
    334      -0.1000      1.00000
    335      -0.0051      1.00000
    336       0.0447      1.00000
    337       2.2367      0.00000
    338       2.3707      0.00000
    339       3.6672      0.00000
    340       3.8912      0.00000
    341       3.8976      0.00000
    342       3.9615      0.00000
 spin component 2
 k-point     1 :       0.2300    0.2700    0.0000
  band No.  band energies     occupation
    335      -0.3373      1.00000
    336      -0.2871      1.00000
    337      -0.1999      1.00000
    338      -0.0885      1.00000
    339      -0.0476      1.00000
    340       0.1117      0.99980
    341       0.2119      0.00020
    342       2.2669      0.00000
    343       2.5556      0.00000
    344       3.8121      0.00000
    345       4.1447      0.00000
    346       4.1977      0.00000
```

The mean potential at the atoms differs from the perfect cell's so that −0.023 eV is added to each, and the perfect cell's highest filled level, −0.026 eV, is taken away. The shares are from VASP's projections on the atoms.

| Spin | Band | Level (eV) | Filling | Atoms spanned | Largest shares |
|---|---|---|---|---|---|
| up | 336 | 0.05 | 1.00 | 27.9 | Pb79 8%, Mn1 7%, Br32 6% |
| up | 337 | 2.24 | 0.00 | 8.9 | Hg73 27%, Hg74 15%, Br34 7% |
| down | 340 | 0.11 | 1.00 | 36.9 | Mn2 6%, Pb79 5%, Pb80 5% |
| down | 341 | 0.21 | 0.00 | 30 | Pb79 7%, Pb76 6%, Mn2 6% |

The orbital that holds the hole, or part of it, spans 30 atoms and lies near the valence band's edge, so the hole has gone to the band. From this start the defect doesn't localise that carrier, so this isn't counted as a charge state of its own. The carrier is taken as free, which leaves out any weaker binding.

##### Charge −1

VASP printed this energy after each step of the relaxation, in eV, and then these last iterations.

```
   1 F= -.17060085E+04 E0= -.17060085E+04  d E =-.431373E-16  mag=    -5.0000
   1 F= -.17099971E+04 E0= -.17099971E+04  d E =-.171000E+04  mag=     5.0027
   2 F= -.17111776E+04 E0= -.17111776E+04  d E =-.171118E+04  mag=     5.0024
   3 F= -.17113739E+04 E0= -.17113739E+04  d E =-.171137E+04  mag=     4.9983
   4 F= -.17114143E+04 E0= -.17114143E+04  d E =-.171141E+04  mag=     5.0006
   5 F= -.17114350E+04 E0= -.17114350E+04  d E =-.171143E+04  mag=     5.0002
   6 F= -.17114494E+04 E0= -.17114494E+04  d E =-.171145E+04  mag=     5.0004
   7 F= -.17114557E+04 E0= -.17114557E+04  d E =-.171146E+04  mag=     5.0001
   8 F= -.17114576E+04 E0= -.17114576E+04  d E =-.171146E+04  mag=     4.9984
   9 F= -.17114576E+04 E0= -.17114576E+04  d E =-.171146E+04  mag=     4.9992
  10 F= -.17114594E+04 E0= -.17114594E+04  d E =-.171146E+04  mag=     4.9993
  11 F= -.17114609E+04 E0= -.17114609E+04  d E =-.171146E+04  mag=     4.9989
   1 F= -.17114623E+04 E0= -.17114623E+04  d E =-.130152E-11  mag=     5.0000
   1 F= -.17113650E+04 E0= -.17113650E+04  d E =-.415321E-14  mag=     5.0000
   1 F= -.17114663E+04 E0= -.17114663E+04  d E =-.119990E-11  mag=     5.0000

       N       E                     dE             d eps       ncg     rms          rms(c)
...
DAV:  13    -0.171146798260E+04   -0.75683E-03   -0.13992E-02  1695   0.201E-01    0.519E-01
DAV:  14    -0.171146771136E+04    0.27124E-03   -0.62259E-04  1380   0.447E-02    0.507E-01
DAV:  15    -0.171146631985E+04    0.13915E-02   -0.50008E-03  1560   0.119E-01    0.267E-01
DAV:  16    -0.171146659827E+04   -0.27842E-03   -0.36637E-03  1590   0.980E-02    0.238E-01
DAV:  17    -0.171146638288E+04    0.21539E-03   -0.81127E-04  1350   0.561E-02    0.158E-01
DAV:  18    -0.171146628100E+04    0.10188E-03   -0.37637E-04   990   0.355E-02
   1 F= -.17114663E+04 E0= -.17114663E+04  d E =-.119990E-11  mag=     5.0000

  free  energy   TOTEN  =     -1711.46628100 eV
  energy  without entropy=    -1711.46628100  energy(sigma->0) =    -1711.46628100
```

At this charge every ion could keep its nominal one. It started from the perfect crystal's positions, slightly shaken. In 15 steps F fell by 5.46 eV, E0 ended at −1711.4663 eV, and the largest force ended at 0.053 eV/Å. The cell's moment is 5.00 μB, against 0.00 without the defect. The relaxation and the second sampling of k took 47 min of wall time on 60 CPU cores.

Its atoms are Mn 1 to 3, Br 4 to 51, Sr 52 to 55, Cs 56 to 72, Hg 73 to 74 and Pb 75 to 80. These are the relaxed atoms nearest to the defect, and any others that moved far, with the moments that VASP found in their spheres.

| Atom | From the defect (Å) | Offset x, y, z (Å) | Moved (Å) | Moment (μB) |
|---|---|---|---|---|
| Cs64 (the defect's) | 0.00 | 0.00 0.00 0.00 | 0.30 | 0.00 |
| Br30 | 3.11 | 2.38 1.14 −1.64 | 0.66 | 0.00 |
| Br34 | 3.12 | −2.33 1.22 −1.67 | 0.64 | 0.00 |
| Br50 | 3.15 | −0.05 2.08 2.37 | 0.55 | 0.00 |
| Br35 | 3.16 | −0.20 −2.85 −1.36 | 0.44 | 0.00 |
| Br40 | 3.20 | 2.06 −1.51 1.93 | 0.30 | 0.00 |
| Br36 | 3.21 | −2.17 −1.42 1.90 | 0.28 | 0.00 |
| Cs63 | 4.60 | 0.01 0.03 −4.60 | 0.16 | 0.00 |
| Cs62 | 4.62 | 0.04 4.29 −1.72 | 0.23 | 0.00 |
| Cs65 | 4.73 | 3.95 1.91 1.77 | 0.04 | 0.00 |
| Cs66 | 4.79 | 3.99 −2.34 −1.26 | 0.04 | 0.00 |
| Cs56 | 4.79 | −4.03 1.93 1.73 | 0.03 | 0.00 |
| Cs57 | 4.82 | −4.02 −2.32 −1.32 | 0.09 | 0.00 |
| Cs68 | 5.03 | −0.06 −4.63 1.96 | 0.10 | 0.00 |
| Hg74 | 5.70 | 4.19 2.18 −3.19 | 0.30 | 0.01 |
| Br20 | 6.26 | 4.07 4.46 −1.67 | 0.31 | 0.00 |
| Br44 | 6.35 | −4.23 4.45 −1.62 | 0.33 | 0.01 |

On the way, 1 of the magnetic ions' moments turned over, so this energy also has that change of spin order in it.

VASP's levels round the last filled one were these, in eV.

```
 spin component 1
 k-point     1 :       0.2300    0.2700    0.0000
  band No.  band energies     occupation
    336      -0.2491      1.00000
    337      -0.1930      1.00000
    338      -0.0446      1.00000
    339      -0.0267      1.00000
    340       0.0877      1.00000
    341       0.2300      1.00000
    342       2.3381      0.00000
    343       2.6692      0.00000
    344       3.8399      0.00000
    345       4.1658      0.00000
    346       4.2048      0.00000
    347       4.2508      0.00000
 spin component 2
 k-point     1 :       0.2300    0.2700    0.0000
  band No.  band energies     occupation
    331      -0.3411      1.00000
    332      -0.2263      1.00000
    333      -0.1112      1.00000
    334      -0.0596      1.00000
    335       0.0303      1.00000
    336       0.0934      1.00000
    337       2.3429      0.00000
    338       2.4836      0.00000
    339       3.7847      0.00000
    340       4.0741      0.00000
    341       4.0878      0.00000
    342       4.1029      0.00000
```

The mean potential at the atoms differs from the perfect cell's so that −0.057 eV is added to each, and the perfect cell's highest filled level, −0.026 eV, is taken away. The shares are from VASP's projections on the atoms.

| Spin | Band | Level (eV) | Filling | Atoms spanned | Largest shares |
|---|---|---|---|---|---|
| up | 341 | 0.20 | 1.00 | 27.2 | Mn2 7%, Mn1 7%, Pb79 6% |
| up | 342 | 2.31 | 0.00 | 10 | Hg74 22%, Hg73 19%, Br30 6% |
| down | 336 | 0.06 | 1.00 | 28.1 | Mn3 9%, Pb79 6%, Br46 5% |
| down | 337 | 2.31 | 0.00 | 9.6 | Hg73 21%, Hg74 21%, Br34 5% |

VASP's potentials at the atoms were these, in eV.

```
       1 -78.9145       2 -79.0387       3 -78.9385       4 -69.2753       5 -68.9247
       6 -68.6766       7 -68.5863       8 -68.9429       9 -68.4881      10 -68.7114
      11 -68.7192      12 -68.8836      13 -68.4704      14 -68.8762      15 -68.5964
      16 -68.8843      17 -68.9359      18 -68.9400      19 -68.5789      20 -68.9404
      21 -68.5009      22 -68.9493      23 -68.8816      24 -69.2965      25 -68.5007
      26 -68.7120      27 -68.5868      28 -68.7106      29 -68.9369      30 -69.0518
      31 -68.4667      32 -68.9396      33 -68.5756      34 -69.0381      35 -68.1294
      36 -68.7011      37 -68.5853      38 -68.7454      39 -68.4462      40 -68.7287
      41 -68.9321      42 -68.8932      43 -68.4756      44 -68.9240      45 -68.5773
      46 -68.8693      47 -68.7137      48 -68.7088      49 -68.5839      50 -68.1322
      51 -68.4360      52 -43.8902      53 -43.5841      54 -43.5914      55 -43.8793
      56 -55.0793      57 -55.0554      58 -55.1630      59 -55.1723      60 -55.0411
      61 -55.0692      62 -55.1788      63 -55.1827      64 -54.2530      65 -55.1148
      66 -55.0997      67 -54.9561      68 -54.9752      69 -55.0549      70 -55.0285
      71 -54.9538      72 -54.9598      73 -47.4746      74 -47.4952      75-102.0620
      76-102.2127      77-102.0725      78-102.0651      79-102.2003      80-102.0793
```

The point-charge model gives +0.127 eV for the images. Beyond 7.99 Å the 25 far atoms' potentials differ from the model's by +0.030 V, with a scatter of 0.140 V. So E_corr = 0.127 − (−1)(0.030) = +0.157 eV.

E_defect − E_perfect = −1711.4663 − (−1702.6288) = −8.837 eV.

With the second sampling of k the same atoms gave this.

```
   1 F= -.17114646E+04 E0= -.17114646E+04  d E =-.201897E-11  mag=     5.0000
```

There the difference is −1711.4646 − (−1702.6527) = −8.812 eV. The error bar is √(0.026² + 0.140² + 0.002²), which is rounded to 0.14 eV.

Against the pure elements, with E_F = 0, E_f = −8.837 + (0.157) − (−24.561) + (−13.122) + (−1)(0.128) = 2.63 ± 0.14 eV. It becomes 2.63 − (−4.00) + (−4.63) = 2.00 eV when Br-rich and 2.63 − (−3.30) + (−3.29) = 2.64 eV when Br-poor.

##### Its transition levels

Only charge −1 counts as a state of its own, so no level is found.

#### The Cs-on-Hg antisite, on site Hg1

##### Charge +1

VASP printed this energy after each step of the relaxation, in eV, and then these last iterations.

```
   1 F= -.16718383E+04 E0= -.16718383E+04  d E =-.129653E-16  mag=     0.0005
   1 F= -.16754106E+04 E0= -.16754106E+04  d E =-.167541E+04  mag=    -0.0000
   2 F= -.16779845E+04 E0= -.16779845E+04  d E =-.167798E+04  mag=     0.0001
   3 F= -.16791209E+04 E0= -.16791209E+04  d E =-.167912E+04  mag=     0.0000
   4 F= -.16794088E+04 E0= -.16794088E+04  d E =-.167941E+04  mag=     0.0000
   5 F= -.16794987E+04 E0= -.16794987E+04  d E =-.167950E+04  mag=    -0.0000
   6 F= -.16795174E+04 E0= -.16795174E+04  d E =-.167952E+04  mag=     0.0000
   7 F= -.16795276E+04 E0= -.16795276E+04  d E =-.167953E+04  mag=     0.0000
   8 F= -.16795357E+04 E0= -.16795357E+04  d E =-.167954E+04  mag=     0.0001
   9 F= -.16795408E+04 E0= -.16795408E+04  d E =-.167954E+04  mag=    -0.0000
  10 F= -.16795406E+04 E0= -.16795406E+04  d E =-.167954E+04  mag=    -0.0000
  11 F= -.16795438E+04 E0= -.16795438E+04  d E =-.167954E+04  mag=    -0.0000
  12 F= -.16795442E+04 E0= -.16795442E+04  d E =-.167954E+04  mag=     0.0000
  13 F= -.16795497E+04 E0= -.16795497E+04  d E =-.167955E+04  mag=     0.0000
   1 F= -.16795504E+04 E0= -.16795504E+04  d E =-.102542E-11  mag=    -0.0000
   1 F= -.16793861E+04 E0= -.16793861E+04  d E =-.295323E-18  mag=     0.0012
   1 F= -.16795507E+04 E0= -.16795507E+04  d E =-.188845E-20  mag=    -0.0000

       N       E                     dE             d eps       ncg     rms          rms(c)
...
DAV:  13    -0.167955639874E+04    0.85966E-03   -0.11994E-03  1605   0.644E-02    0.887E-01
DAV:  14    -0.167955145917E+04    0.49396E-02   -0.27687E-02  1620   0.274E-01    0.420E-01
DAV:  15    -0.167955171130E+04   -0.25213E-03   -0.69569E-03  1680   0.142E-01    0.380E-01
DAV:  16    -0.167955089540E+04    0.81589E-03   -0.25941E-03  1515   0.876E-02    0.262E-01
DAV:  17    -0.167955070931E+04    0.18609E-03   -0.14115E-03  1500   0.568E-02    0.162E-01
DAV:  18    -0.167955073135E+04   -0.22039E-04   -0.94734E-04  1320   0.630E-02
   1 F= -.16795507E+04 E0= -.16795507E+04  d E =-.188845E-20  mag=    -0.0000

  free  energy   TOTEN  =     -1679.55073135 eV
  energy  without entropy=    -1679.55073135  energy(sigma->0) =    -1679.55073135
```

It has 2 holes more than the nominal charges would give. It started from the perfect crystal's positions, with the bonds round one or two ions bent to hold the extra charge, slightly shaken. In 17 steps F fell by 7.71 eV, E0 ended at −1679.5507 eV, and the largest force ended at 0.051 eV/Å. The cell's moment is 0.00 μB, against 0.00 without the defect. The relaxation and the second sampling of k took 47 min of wall time on 60 CPU cores.

Its atoms are Mn 1 to 4, Br 5 to 52, Sr 53 to 56, Cs 57 to 73, Hg 74 and Pb 75 to 80. These are the relaxed atoms nearest to the defect, and any others that moved far, with the moments that VASP found in their spheres.

| Atom | From the defect (Å) | Offset x, y, z (Å) | Moved (Å) | Moment (μB) |
|---|---|---|---|---|
| Cs73 (the defect's) | 0.00 | 0.00 0.00 0.00 | 0.01 | 0.00 |
| Br30 | 3.12 | −0.11 −2.53 −1.82 | 0.53 | 0.00 |
| Br21 | 3.12 | 0.08 2.54 1.81 | 0.52 | 0.00 |
| Br11 | 3.22 | 2.29 −1.31 1.85 | 0.29 | 0.02 |
| Br29 | 3.22 | −2.29 1.32 −1.84 | 0.28 | −0.02 |
| Br25 | 3.22 | 2.25 1.30 −1.90 | 0.27 | −0.01 |
| Br31 | 3.22 | −2.26 −1.27 1.91 | 0.27 | 0.01 |
| Cs64 | 4.76 | −4.05 −2.06 −1.42 | 0.06 | 0.00 |
| Cs71 | 4.76 | 4.04 2.08 1.42 | 0.05 | 0.00 |
| Cs66 | 4.76 | −0.01 −4.40 1.84 | 0.06 | 0.00 |
| Cs72 | 4.77 | 4.06 −2.05 −1.44 | 0.07 | 0.00 |
| Cs61 | 4.78 | 0.00 4.42 −1.83 | 0.06 | 0.00 |
| Cs63 | 4.79 | −4.06 2.08 1.45 | 0.07 | 0.00 |
| Cs62 | 4.79 | −0.02 0.21 −4.79 | 0.07 | 0.00 |

VASP's levels round the last filled one were these, in eV.

```
 spin component 1
 k-point     1 :       0.2300    0.2700    0.0000
  band No.  band energies     occupation
    333      -0.3052      1.00000
    334      -0.2551      1.00000
    335      -0.2055      1.00000
    336      -0.1583      1.00000
    337      -0.0896      1.00000
    338       0.0456      1.00000
    339       0.3451      0.00000
    340       2.1704      0.00000
    341       3.7192      0.00000
    342       3.8919      0.00000
    343       4.0712      0.00000
    344       4.1071      0.00000
 spin component 2
 k-point     1 :       0.2300    0.2700    0.0000
  band No.  band energies     occupation
    333      -0.3078      1.00000
    334      -0.2541      1.00000
    335      -0.2044      1.00000
    336      -0.1604      1.00000
    337      -0.0909      1.00000
    338       0.0451      1.00000
    339       0.3446      0.00000
    340       2.1700      0.00000
    341       3.7174      0.00000
    342       3.8920      0.00000
    343       4.0700      0.00000
    344       4.1063      0.00000
```

The mean potential at the atoms differs from the perfect cell's so that −0.010 eV is added to each, and the perfect cell's highest filled level, −0.026 eV, is taken away. The shares are from VASP's projections on the atoms.

| Spin | Band | Level (eV) | Filling | Atoms spanned | Largest shares |
|---|---|---|---|---|---|
| up | 338 | 0.06 | 1.00 | 26 | Mn3 8%, Mn1 7%, Pb76 7% |
| up | 339 | 0.36 | 0.00 | 19.3 | Pb79 9%, Br33 9%, Br18 9% |
| down | 338 | 0.06 | 1.00 | 25.9 | Mn2 8%, Mn4 7%, Pb76 7% |
| down | 339 | 0.36 | 0.00 | 19.1 | Pb79 9%, Br18 9%, Br33 9% |

VASP's potentials at the atoms were these, in eV.

```
       1 -78.9619       2 -78.9833       3 -78.9865       4 -78.9637       5 -68.6961
       6 -69.2498       7 -68.6886       8 -68.6858       9 -69.0000      10 -68.6933
      11 -68.5822      12 -68.5822      13 -68.8193      14 -68.5526      15 -68.5804
      16 -68.5491      17 -69.1710      18 -69.7510      19 -69.1839      20 -68.7211
      21 -69.1357      22 -68.7083      23 -68.8194      24 -68.5791      25 -68.5917
      26 -68.5484      27 -68.5753      28 -68.5467      29 -68.5799      30 -69.1433
      31 -68.5991      32 -68.5476      33 -69.7470      34 -68.5505      35 -68.7001
      36 -68.5827      37 -69.1986      38 -68.7215      39 -68.5770      40 -68.6860
      41 -68.8280      42 -68.9975      43 -68.8164      44 -68.5488      45 -69.2495
      46 -68.5470      47 -69.1764      48 -68.5802      49 -68.6888      50 -68.6839
      51 -68.5797      52 -68.7061      53 -43.9267      54 -43.9246      55 -43.9241
      56 -43.9284      57 -54.8856      58 -54.9071      59 -54.9301      60 -54.9375
      61 -55.0268      62 -55.0149      63 -54.9655      64 -54.9687      65 -55.0166
      66 -55.0332      67 -54.9365      68 -54.9343      69 -54.9075      70 -54.8891
      71 -54.9761      72 -54.9774      73 -54.4984      74 -47.4917      75-102.1685
      76-102.3864      77-102.4122      78-102.4138      79-102.8564      80-102.1693
```

The point-charge model gives +0.127 eV for the images. Beyond 7.99 Å the 25 far atoms' potentials differ from the model's by +0.095 V, with a scatter of 0.243 V. So E_corr = 0.127 − (+1)(0.095) = +0.033 eV.

E_defect − E_perfect = −1679.5507 − (−1702.6288) = 23.078 eV.

With the second sampling of k the same atoms gave this.

```
   1 F= -.16795107E+04 E0= -.16795107E+04  d E =-.642220E-15  mag=     0.0000
```

There the difference is −1679.5107 − (−1702.6527) = 23.142 eV. The error bar is √(0.064² + 0.243² + 0.001²), which is rounded to 0.25 eV.

Against the pure elements, with E_F = 0, E_f = 23.078 + (0.033) − (−24.561) + (−49.055) + (+1)(0.128) = −1.26 ± 0.25 eV. It becomes −1.26 − (−4.00) + (−1.46) = 1.28 eV when Br-rich and −1.26 − (−3.30) + (−0.14) = 1.91 eV when Br-poor.

##### Charge 0

VASP printed this energy after each step of the relaxation, in eV, and then these last iterations.

```
   1 F= -.16765963E+04 E0= -.16765963E+04  d E =-.674939E-11  mag=     1.0006
   1 F= -.16785282E+04 E0= -.16785282E+04  d E =-.167853E+04  mag=     1.0077
   2 F= -.16790575E+04 E0= -.16790575E+04  d E =-.167906E+04  mag=     1.0001
   3 F= -.16791382E+04 E0= -.16791382E+04  d E =-.167914E+04  mag=     1.0023
   4 F= -.16792060E+04 E0= -.16792060E+04  d E =-.167921E+04  mag=     0.9986
   5 F= -.16792175E+04 E0= -.16792175E+04  d E =-.167922E+04  mag=     1.0010
   6 F= -.16792217E+04 E0= -.16792217E+04  d E =-.167922E+04  mag=     1.0014
   7 F= -.16792266E+04 E0= -.16792266E+04  d E =-.167923E+04  mag=     0.9998
   8 F= -.16792289E+04 E0= -.16792289E+04  d E =-.167923E+04  mag=     0.9989
   9 F= -.16792301E+04 E0= -.16792301E+04  d E =-.167923E+04  mag=     0.9996
  10 F= -.16792318E+04 E0= -.16792318E+04  d E =-.167923E+04  mag=     0.9994
  11 F= -.16792285E+04 E0= -.16792285E+04  d E =-.167923E+04  mag=     1.0004
  12 F= -.16792345E+04 E0= -.16792345E+04  d E =-.167923E+04  mag=     1.0000
  13 F= -.16792357E+04 E0= -.16792357E+04  d E =-.167924E+04  mag=     0.9996
   1 F= -.16792369E+04 E0= -.16792369E+04  d E =-.181824E-08  mag=     1.0000
   1 F= -.16791149E+04 E0= -.16791149E+04  d E =-.502191E-07  mag=     1.0029
   1 F= -.16792175E+04 E0= -.16792175E+04  d E =-.658452E-05  mag=    -0.9976
   1 F= -.16792216E+04 E0= -.16792216E+04  d E =-.136714E-06  mag=    -1.0000
   1 F= -.16792156E+04 E0= -.16792156E+04  d E =-.697186E-05  mag=    -0.9999

       N       E                     dE             d eps       ncg     rms          rms(c)
...
DAV:  12    -0.167922632243E+04    0.30918E-01   -0.76410E-02  1920   0.599E-01    0.869E-01
DAV:  13    -0.167921848798E+04    0.78345E-02   -0.55591E-02  1860   0.489E-01    0.674E-01
DAV:  14    -0.167921716446E+04    0.13235E-02   -0.19800E-02  1695   0.243E-01    0.399E-01
DAV:  15    -0.167921656406E+04    0.60040E-03   -0.33468E-03  1710   0.107E-01    0.260E-01
DAV:  16    -0.167921576518E+04    0.79889E-03   -0.25329E-03  1425   0.938E-02    0.208E-01
DAV:  17    -0.167921562601E+04    0.13917E-03   -0.12795E-03  1440   0.748E-02
   1 F= -.16792156E+04 E0= -.16792156E+04  d E =-.697186E-05  mag=    -0.9999

  free  energy   TOTEN  =     -1679.21562601 eV
  energy  without entropy=    -1679.21561904  energy(sigma->0) =    -1679.21562252
```

It has 1 hole more than the nominal charges would give. It started from PET-MAD's structure, with the bonds round one or two ions bent to hold the extra charge, slightly shaken. In 19 steps F fell by 2.62 eV, E0 ended at −1679.2156 eV, and the largest force ended at 0.099 eV/Å. The cell's moment is −1.00 μB, against 0.00 without the defect. The relaxation and the second sampling of k took 41 min of wall time on 60 CPU cores.

Its atoms are Mn 1 to 4, Br 5 to 52, Sr 53 to 56, Cs 57 to 73, Hg 74 and Pb 75 to 80. These are the relaxed atoms nearest to the defect, and any others that moved far, with the moments that VASP found in their spheres.

| Atom | From the defect (Å) | Offset x, y, z (Å) | Moved (Å) | Moment (μB) |
|---|---|---|---|---|
| Cs73 (the defect's) | 0.00 | 0.00 0.00 0.00 | 0.09 | −0.01 |
| Br30 | 3.11 | −0.13 −2.52 −1.82 | 0.45 | −0.07 |
| Br21 | 3.11 | −0.50 2.74 1.38 | 0.76 | −0.07 |
| Br11 | 3.18 | 2.26 −1.24 1.86 | 0.32 | 0.02 |
| Br25 | 3.21 | 2.21 1.30 −1.93 | 0.26 | −0.02 |
| Br31 | 3.22 | −2.31 −1.32 1.81 | 0.27 | 0.02 |
| Br29 | 3.25 | −2.33 1.26 −1.89 | 0.25 | −0.02 |
| Cs65 | 4.73 | −0.09 −0.27 4.72 | 0.11 | 0.00 |
| Cs72 | 4.73 | 3.98 −2.08 −1.49 | 0.04 | 0.00 |
| Cs71 | 4.74 | 4.05 2.06 1.34 | 0.11 | 0.00 |
| Cs66 | 4.74 | −0.04 −4.41 1.75 | 0.05 | 0.00 |
| Cs62 | 4.81 | −0.05 0.17 −4.81 | 0.04 | 0.00 |
| Cs64 | 4.82 | −4.08 −2.09 −1.50 | 0.04 | 0.00 |
| Cs63 | 4.84 | −4.15 2.05 1.40 | 0.12 | 0.00 |

VASP's levels round the last filled one were these, in eV.

```
 spin component 1
 k-point     1 :       0.2300    0.2700    0.0000
  band No.  band energies     occupation
    333      -0.3314      1.00000
    334      -0.2611      1.00000
    335      -0.1689      1.00000
    336      -0.1363      1.00000
    337      -0.0813      1.00000
    338       0.0400      1.00000
    339       0.4139      0.00006
    340       2.1583      0.00000
    341       3.7507      0.00000
    342       3.9278      0.00000
    343       4.1100      0.00000
    344       4.1631      0.00000
 spin component 2
 k-point     1 :       0.2300    0.2700    0.0000
  band No.  band energies     occupation
    334      -0.2455      1.00000
    335      -0.1950      1.00000
    336      -0.1432      1.00000
    337      -0.0511      1.00000
    338       0.0558      1.00000
    339       0.3052      0.99994
    340       2.1561      0.00000
    341       3.7307      0.00000
    342       3.8926      0.00000
    343       4.0831      0.00000
    344       4.1283      0.00000
    345       4.1893      0.00000
```

The mean potential at the atoms differs from the perfect cell's so that −0.043 eV is added to each, and the perfect cell's highest filled level, −0.026 eV, is taken away. The shares are from VASP's projections on the atoms.

| Spin | Band | Level (eV) | Filling | Atoms spanned | Largest shares |
|---|---|---|---|---|---|
| up | 338 | 0.02 | 1.00 | 25.2 | Mn3 9%, Mn1 8%, Pb76 6% |
| up | 339 | 0.40 | 0.00 | 15.8 | Br33 11%, Br18 10%, Pb77 9% |
| down | 339 | 0.29 | 1.00 | 21.8 | Pb79 8%, Br18 8%, Br33 8% |
| down | 340 | 2.14 | 0.00 | 5.3 | Hg74 40%, Br6 7%, Br45 7% |

E_defect − E_perfect = −1679.2156 − (−1702.6288) = 23.413 eV.

With the second sampling of k the same atoms gave this.

```
   1 F= -.16792065E+04 E0= -.16792065E+04  d E =-.323170E-05  mag=    -1.0000
```

There the difference is −1679.2065 − (−1702.6527) = 23.446 eV. The error bar is √(0.033² + 0.027²), which is rounded to 0.04 eV.

Against the pure elements, with E_F = 0, E_f = 23.413 − (−24.561) + (−49.055) = −1.08 ± 0.04 eV. It becomes −1.08 − (−4.00) + (−1.46) = 1.46 eV when Br-rich and −1.08 − (−3.30) + (−0.14) = 2.08 eV when Br-poor.

##### Charge −1

VASP printed this energy after each step of the relaxation, in eV, and then these last iterations.

```
   1 F= -.16756521E+04 E0= -.16756521E+04  d E =-.914612E-67  mag=    -0.0000
   1 F= -.16780551E+04 E0= -.16780551E+04  d E =-.167806E+04  mag=    -0.0000
   2 F= -.16786301E+04 E0= -.16786301E+04  d E =-.167863E+04  mag=    -0.0000
   3 F= -.16786766E+04 E0= -.16786766E+04  d E =-.167868E+04  mag=    -0.0000
   4 F= -.16786953E+04 E0= -.16786953E+04  d E =-.167870E+04  mag=    -0.0000
   5 F= -.16787010E+04 E0= -.16787010E+04  d E =-.167870E+04  mag=    -0.0000
   6 F= -.16787018E+04 E0= -.16787018E+04  d E =-.167870E+04  mag=    -0.0000
   7 F= -.16787025E+04 E0= -.16787025E+04  d E =-.167870E+04  mag=    -0.0000
   1 F= -.16787040E+04 E0= -.16787040E+04  d E =-.175062E-15  mag=    -0.0000
   1 F= -.16786336E+04 E0= -.16786336E+04  d E =-.338612E-17  mag=     0.0000
   1 F= -.16787088E+04 E0= -.16787088E+04  d E =-.623091E-20  mag=    -0.0000
   1 F= -.16787178E+04 E0= -.16787178E+04  d E =-.570915E-21  mag=    -0.0000
   1 F= -.16787334E+04 E0= -.16787334E+04  d E =-.301062E-43  mag=    -0.0000
   1 F= -.16787137E+04 E0= -.16787137E+04  d E =-.372054E-21  mag=    -0.0000
   1 F= -.16787610E+04 E0= -.16787610E+04  d E =-.119391E-11  mag=    -0.0000
   1 F= -.16787953E+04 E0= -.16787953E+04  d E =-.713585E-60  mag=     0.0000
   1 F= -.16788829E+04 E0= -.16788829E+04  d E =-.114972E-25  mag=     0.0000
   1 F= -.16789276E+04 E0= -.16789276E+04  d E =-.395373E-19  mag=    -0.0000
   1 F= -.16789683E+04 E0= -.16789683E+04  d E =-.173464E-56  mag=    -0.0000
   1 F= -.16789831E+04 E0= -.16789831E+04  d E =-.492442E-28  mag=     0.0000
   1 F= -.16789963E+04 E0= -.16789963E+04  d E =-.197106E-31  mag=     0.0000
   1 F= -.16790113E+04 E0= -.16790113E+04  d E =-.304097E-39  mag=     0.0000
   1 F= -.16790282E+04 E0= -.16790282E+04  d E =-.457001E-44  mag=     0.0000
   1 F= -.16790234E+04 E0= -.16790234E+04  d E =-.151603E-21  mag=    -0.0000

       N       E                     dE             d eps       ncg     rms          rms(c)
...
DAV:  19    -0.167903426985E+04    0.63103E-02   -0.27257E-02  1875   0.315E-01    0.136E+00
DAV:  20    -0.167902895991E+04    0.53099E-02   -0.74498E-03  1770   0.141E-01    0.117E+00
DAV:  21    -0.167902581173E+04    0.31482E-02   -0.42967E-03  1710   0.107E-01    0.855E-01
DAV:  22    -0.167902370127E+04    0.21105E-02   -0.41079E-03  1680   0.112E-01    0.542E-01
DAV:  23    -0.167902336078E+04    0.34049E-03   -0.20237E-03  1590   0.685E-02    0.361E-01
DAV:  24    -0.167902339500E+04   -0.34221E-04   -0.10316E-04   900   0.393E-02
   1 F= -.16790234E+04 E0= -.16790234E+04  d E =-.151603E-21  mag=    -0.0000

  free  energy   TOTEN  =     -1679.02339500 eV
  energy  without entropy=    -1679.02339500  energy(sigma->0) =    -1679.02339500
```

At this charge every ion could keep its nominal one. It started from the perfect crystal's positions, slightly shaken. In 24 steps F fell by 3.37 eV, E0 ended at −1679.0234 eV, and the largest force ended at 0.111 eV/Å. The cell's moment is 0.00 μB, against 0.00 without the defect. The relaxation and the second sampling of k took 136 min of wall time on 60 CPU cores.

Its atoms are Mn 1 to 4, Br 5 to 52, Sr 53 to 56, Cs 57 to 73, Hg 74 and Pb 75 to 80. These are the relaxed atoms nearest to the defect, and any others that moved far, with the moments that VASP found in their spheres.

| Atom | From the defect (Å) | Offset x, y, z (Å) | Moved (Å) | Moment (μB) |
|---|---|---|---|---|
| Cs73 (the defect's) | 0.00 | 0.00 0.00 0.00 | 0.06 | 0.00 |
| Br31 | 3.23 | −2.24 −1.03 2.08 | 0.41 | 0.02 |
| Br29 | 3.25 | −2.24 0.95 −2.17 | 0.59 | −0.02 |
| Br21 | 3.26 | 0.67 3.05 0.94 | 1.22 | 0.00 |
| Br25 | 3.29 | 2.35 1.04 −2.05 | 0.47 | −0.02 |
| Br30 | 3.29 | 0.83 −3.06 −0.88 | 1.36 | 0.00 |
| Br11 | 3.32 | 2.34 −0.80 2.21 | 0.62 | 0.02 |
| Cs63 | 4.74 | −4.08 2.07 1.25 | 0.25 | 0.00 |
| Cs64 | 4.76 | −4.02 −2.16 −1.38 | 0.14 | 0.00 |
| Cs72 | 4.91 | 4.24 −2.08 −1.36 | 0.21 | 0.00 |
| Cs66 | 4.92 | −0.02 −4.46 2.08 | 0.30 | 0.00 |
| Cs71 | 4.95 | 4.14 2.28 1.45 | 0.21 | 0.00 |
| Cs65 | 4.95 | −0.08 −0.26 4.94 | 0.24 | 0.00 |
| Cs62 | 4.96 | 0.24 0.46 −4.94 | 0.39 | 0.00 |
| Cs61 | 5.06 | −0.06 4.65 −2.00 | 0.36 | 0.00 |
| Br8 | 5.71 | −1.41 −2.60 −4.89 | 0.75 | 0.00 |
| Br22 | 5.84 | −2.43 3.39 4.09 | 0.60 | 0.00 |
| Br50 | 6.13 | 1.53 2.89 5.18 | 0.44 | 0.00 |
| Br51 | 6.69 | −4.23 −0.26 5.18 | 0.44 | 0.02 |
| Br24 | 6.73 | 4.30 0.27 −5.16 | 0.45 | −0.02 |
| Br20 | 6.74 | −1.40 6.45 1.36 | 0.31 | 0.00 |
| Br48 | 6.75 | −4.37 0.32 −5.13 | 0.55 | −0.02 |
| Br27 | 6.91 | 4.48 −0.25 5.26 | 0.61 | 0.02 |
| Br40 | 6.91 | 2.77 5.85 2.42 | 0.48 | 0.00 |

VASP's levels round the last filled one were these, in eV.

```
 spin component 1
 k-point     1 :       0.2300    0.2700    0.0000
  band No.  band energies     occupation
    334      -0.3217      1.00000
    335      -0.2237      1.00000
    336      -0.1475      1.00000
    337      -0.1075      1.00000
    338      -0.0372      1.00000
    339       0.1683      1.00000
    340       1.9958      0.00000
    341       3.6431      0.00000
    342       3.8552      0.00000
    343       3.9606      0.00000
    344       4.0826      0.00000
    345       4.1295      0.00000
 spin component 2
 k-point     1 :       0.2300    0.2700    0.0000
  band No.  band energies     occupation
    334      -0.3549      1.00000
    335      -0.2161      1.00000
    336      -0.1360      1.00000
    337      -0.1011      1.00000
    338      -0.0398      1.00000
    339       0.1723      1.00000
    340       1.9923      0.00000
    341       3.6406      0.00000
    342       3.8488      0.00000
    343       3.9657      0.00000
    344       4.0832      0.00000
    345       4.1222      0.00000
```

The mean potential at the atoms differs from the perfect cell's so that −0.064 eV is added to each, and the perfect cell's highest filled level, −0.026 eV, is taken away. The shares are from VASP's projections on the atoms.

| Spin | Band | Level (eV) | Filling | Atoms spanned | Largest shares |
|---|---|---|---|---|---|
| up | 339 | 0.13 | 1.00 | 20.9 | Br33 9%, Br18 9%, Pb79 8% |
| up | 340 | 1.96 | 0.00 | 5.3 | Hg74 41%, Br45 7%, Br6 7% |
| down | 339 | 0.13 | 1.00 | 21.3 | Br18 9%, Br33 9%, Pb79 8% |
| down | 340 | 1.95 | 0.00 | 5.3 | Hg74 40%, Br6 7%, Br45 7% |

VASP's potentials at the atoms were these, in eV.

```
       1 -78.9019       2 -78.9394       3 -78.9235       4 -78.8950       5 -68.9052
       6 -69.3638       7 -68.8598       8 -68.4280       9 -69.1917      10 -68.4857
      11 -68.4489      12 -68.5422      13 -68.9290      14 -68.7012      15 -68.6742
      16 -68.7303      17 -68.9268      18 -68.7332      19 -69.0009      20 -68.4461
      21 -68.3600      22 -68.5011      23 -68.9482      24 -68.6385      25 -68.5183
      26 -68.7317      27 -68.5465      28 -68.6690      29 -68.5443      30 -68.3462
      31 -68.6593      32 -68.6967      33 -68.6882      34 -68.6749      35 -68.8837
      36 -68.6560      37 -69.0239      38 -68.4371      39 -68.5770      40 -68.4786
      41 -68.9486      42 -69.2119      43 -68.9430      44 -68.7338      45 -69.3984
      46 -68.6945      47 -68.9513      48 -68.5519      49 -68.8554      50 -68.4428
      51 -68.6270      52 -68.4594      53 -43.9809      54 -43.9301      55 -43.9525
      56 -43.9071      57 -54.9220      58 -54.9712      59 -54.9633      60 -55.1044
      61 -54.9469      62 -54.9434      63 -55.0097      64 -55.0881      65 -54.9770
      66 -54.9900      67 -54.9809      68 -54.8976      69 -54.8617      70 -54.8956
      71 -54.9540      72 -54.8104      73 -54.3096      74 -47.6387      75-102.3250
      76-102.5413      77-101.9495      78-101.9493      79-102.3431      80-102.3425
```

The point-charge model gives +0.127 eV for the images. Beyond 7.99 Å the 26 far atoms' potentials differ from the model's by −0.059 V, with a scatter of 0.143 V. So E_corr = 0.127 − (−1)(−0.059) = +0.068 eV.

E_defect − E_perfect = −1679.0234 − (−1702.6288) = 23.605 eV.

With the second sampling of k the same atoms gave this.

```
   1 F= -.16790378E+04 E0= -.16790378E+04  d E =-.587808E-22  mag=    -0.0000
```

There the difference is −1679.0378 − (−1702.6527) = 23.615 eV. The error bar is √(0.010² + 0.143² + 0.027²), which is rounded to 0.15 eV.

Against the pure elements, with E_F = 0, E_f = 23.605 + (0.068) − (−24.561) + (−49.055) + (−1)(0.128) = −0.95 ± 0.15 eV. It becomes −0.95 − (−4.00) + (−1.46) = 1.59 eV when Br-rich and −0.95 − (−3.30) + (−0.14) = 2.21 eV when Br-poor.

##### Its transition levels

Its lowest states cross where E_F = (−0.95 − (−1.26))/2 = 0.15 eV, from +1 to −1.

#### The Cs-on-Pb antisite, on site Pb2

##### Charge 0

VASP printed this energy after each step of the relaxation, in eV, and then these last iterations.

```
   1 F= -.16690997E+04 E0= -.16690961E+04  d E =-.724081E-02  mag=    -0.6573
   1 F= -.16705118E+04 E0= -.16705081E+04  d E =-.167051E+04  mag=    -0.6500
   2 F= -.16709119E+04 E0= -.16709086E+04  d E =-.167091E+04  mag=    -0.6934
   3 F= -.16709822E+04 E0= -.16709785E+04  d E =-.167098E+04  mag=    -0.6476
   4 F= -.16710612E+04 E0= -.16710594E+04  d E =-.167106E+04  mag=    -0.8550
   5 F= -.16710743E+04 E0= -.16710731E+04  d E =-.167107E+04  mag=    -0.9302
   6 F= -.16710836E+04 E0= -.16710831E+04  d E =-.167108E+04  mag=    -0.9714
   7 F= -.16710900E+04 E0= -.16710899E+04  d E =-.167109E+04  mag=    -0.9942
   8 F= -.16710872E+04 E0= -.16710872E+04  d E =-.167109E+04  mag=    -1.0063
   9 F= -.16710952E+04 E0= -.16710951E+04  d E =-.167110E+04  mag=    -0.9966
  10 F= -.16710933E+04 E0= -.16710932E+04  d E =-.167109E+04  mag=    -0.9975
  11 F= -.16710964E+04 E0= -.16710963E+04  d E =-.167110E+04  mag=    -0.9970
  12 F= -.16710985E+04 E0= -.16710984E+04  d E =-.167110E+04  mag=    -0.9988
  13 F= -.16710988E+04 E0= -.16710988E+04  d E =-.167110E+04  mag=    -0.9979
   1 F= -.16710996E+04 E0= -.16710996E+04  d E =-.495980E-04  mag=    -0.9989
   1 F= -.16709460E+04 E0= -.16709452E+04  d E =-.161122E-02  mag=    -0.9514
   1 F= -.16710998E+04 E0= -.16710997E+04  d E =-.107182E-03  mag=    -1.0012

       N       E                     dE             d eps       ncg     rms          rms(c)
...
DAV:  12    -0.167110936181E+04    0.27780E-01   -0.68870E-02  1815   0.583E-01    0.693E-01
DAV:  13    -0.167110016522E+04    0.91966E-02   -0.50605E-02  1920   0.499E-01    0.398E-01
DAV:  14    -0.167110003345E+04    0.13177E-03   -0.24254E-02  1710   0.274E-01    0.343E-01
DAV:  15    -0.167110008525E+04   -0.51800E-04   -0.28809E-03  1995   0.102E-01    0.270E-01
DAV:  16    -0.167109975834E+04    0.32691E-03   -0.16215E-03  1440   0.835E-02    0.201E-01
DAV:  17    -0.167109977751E+04   -0.19171E-04   -0.14257E-03  1470   0.661E-02
   1 F= -.16710998E+04 E0= -.16710997E+04  d E =-.107182E-03  mag=    -1.0012

  free  energy   TOTEN  =     -1671.09977751 eV
  energy  without entropy=    -1671.09967033  energy(sigma->0) =    -1671.09972392
```

It started from PET-MAD's structure, with the bonds round one or two ions bent to hold the extra charge, slightly shaken. In 17 steps F fell by 2.00 eV, E0 ended at −1671.0997 eV, and the largest force ended at 0.050 eV/Å. The cell's moment is −1.00 μB, against 0.00 without the defect. The relaxation and the second sampling of k took 27 min of wall time on 60 CPU cores.

Its atoms are Mn 1 to 4, Br 5 to 52, Sr 53 to 56, Cs 57 to 73, Hg 74 to 75 and Pb 76 to 80. These are the relaxed atoms nearest to the defect, and any others that moved far, with the moments that VASP found in their spheres.

| Atom | From the defect (Å) | Offset x, y, z (Å) | Moved (Å) | Moment (μB) |
|---|---|---|---|---|
| Cs73 (the defect's) | 0.00 | 0.00 0.00 0.00 | 0.06 | −0.01 |
| Br33 | 3.16 | −0.05 2.57 1.84 | 0.23 | −0.02 |
| Br18 | 3.16 | −0.12 −2.69 −1.64 | 0.28 | −0.02 |
| Br37 | 3.23 | 2.28 1.27 −1.90 | 0.30 | −0.01 |
| Br19 | 3.23 | −2.25 −1.33 1.90 | 0.21 | −0.02 |
| Br17 | 3.23 | −2.34 1.22 −1.86 | 0.29 | −0.01 |
| Br47 | 3.24 | 2.28 −1.30 1.89 | 0.22 | −0.02 |
| Cs57 | 4.73 | −0.04 4.39 −1.78 | 0.02 | 0.00 |
| Cs67 | 4.76 | 3.98 2.10 1.55 | 0.04 | 0.00 |
| Cs58 | 4.77 | −0.04 0.17 −4.76 | 0.04 | 0.00 |
| Cs59 | 4.77 | −3.99 2.11 1.54 | 0.05 | 0.00 |
| Cs68 | 4.77 | 4.00 −2.19 −1.42 | 0.05 | 0.00 |
| Cs70 | 4.80 | 0.03 −4.42 1.88 | 0.04 | 0.00 |
| Cs69 | 4.80 | 0.00 −0.26 4.79 | 0.06 | 0.00 |

VASP's levels round the last filled one were these, in eV.

```
 spin component 1
 k-point     1 :       0.2300    0.2700    0.0000
  band No.  band energies     occupation
    332      -0.4548      1.00000
    333      -0.3846      1.00000
    334      -0.2785      1.00000
    335      -0.2592      1.00000
    336      -0.1401      1.00000
    337      -0.0335      1.00000
    338       0.1119      0.00114
    339       2.0303      0.00000
    340       2.3915      0.00000
    341       3.9028      0.00000
    342       3.9903      0.00000
    343       4.0841      0.00000
 spin component 2
 k-point     1 :       0.2300    0.2700    0.0000
  band No.  band energies     occupation
    333      -0.3822      1.00000
    334      -0.2975      1.00000
    335      -0.2728      1.00000
    336      -0.1534      1.00000
    337      -0.0738      1.00000
    338       0.0256      0.99886
    339       2.0158      0.00000
    340       2.3600      0.00000
    341       3.7840      0.00000
    342       3.8331      0.00000
    343       3.9002      0.00000
    344       3.9514      0.00000
```

The mean potential at the atoms differs from the perfect cell's so that +0.038 eV is added to each, and the perfect cell's highest filled level, −0.026 eV, is taken away. The shares are from VASP's projections on the atoms.

| Spin | Band | Level (eV) | Filling | Atoms spanned | Largest shares |
|---|---|---|---|---|---|
| up | 337 | 0.03 | 1.00 | 11.4 | Mn1 18%, Mn3 16%, Br17 8% |
| up | 338 | 0.18 | 0.00 | 22.3 | Mn3 12%, Mn1 10%, Br31 5% |
| down | 338 | 0.09 | 1.00 | 23.9 | Mn2 11%, Mn4 9%, Br25 5% |
| down | 339 | 2.08 | 0.00 | 6.1 | Hg74 37%, Br45 7%, Br6 7% |

The orbital that holds the hole, or part of it, spans 22.3 atoms and lies near the valence band's edge, so the hole has gone to the band. From this start the defect doesn't localise that carrier, so this isn't counted as a charge state of its own. The carrier is taken as free, which leaves out any weaker binding.

##### Charge −1

VASP printed this energy after each step of the relaxation, in eV, and then these last iterations.

```
   1 F= -.16697187E+04 E0= -.16697187E+04  d E =-.595238E-21  mag=    -0.0000
   1 F= -.16708643E+04 E0= -.16708643E+04  d E =-.167086E+04  mag=     0.0000
   2 F= -.16709648E+04 E0= -.16709648E+04  d E =-.167096E+04  mag=    -0.0000
   3 F= -.16709824E+04 E0= -.16709824E+04  d E =-.167098E+04  mag=    -0.0000
   4 F= -.16709876E+04 E0= -.16709876E+04  d E =-.167099E+04  mag=    -0.0000
   5 F= -.16709883E+04 E0= -.16709883E+04  d E =-.167099E+04  mag=    -0.0000
   6 F= -.16709894E+04 E0= -.16709894E+04  d E =-.167099E+04  mag=    -0.0000
   7 F= -.16709904E+04 E0= -.16709904E+04  d E =-.167099E+04  mag=    -0.0000
   8 F= -.16709899E+04 E0= -.16709899E+04  d E =-.167099E+04  mag=    -0.0000
   9 F= -.16709916E+04 E0= -.16709916E+04  d E =-.167099E+04  mag=    -0.0000
   1 F= -.16709917E+04 E0= -.16709917E+04  d E =-.538175E-33  mag=    -0.0000

       N       E                     dE             d eps       ncg     rms          rms(c)
...
DAV:   4    -0.167099102806E+04    0.20341E-01   -0.12586E-01  1650   0.724E-01    0.385E-01
DAV:   5    -0.167099291530E+04   -0.18872E-02   -0.26707E-02  1665   0.308E-01    0.362E-01
DAV:   6    -0.167099268366E+04    0.23164E-03   -0.25231E-03  1755   0.122E-01    0.206E-01
DAV:   7    -0.167099205330E+04    0.63035E-03   -0.13263E-03  1350   0.970E-02    0.130E-01
DAV:   8    -0.167099174402E+04    0.30928E-03   -0.68809E-04  1410   0.658E-02    0.357E-02
DAV:   9    -0.167099173739E+04    0.66375E-05   -0.48685E-04  1260   0.359E-02
   1 F= -.16709917E+04 E0= -.16709917E+04  d E =-.538175E-33  mag=    -0.0000

  free  energy   TOTEN  =     -1670.99173739 eV
  energy  without entropy=    -1670.99173739  energy(sigma->0) =    -1670.99173739
```

At this charge every ion could keep its nominal one. It started from the perfect crystal's positions, slightly shaken. In 11 steps F fell by 1.27 eV, E0 ended at −1670.9917 eV, and the largest force ended at 0.026 eV/Å. The cell's moment is 0.00 μB, against 0.00 without the defect. The relaxation and the second sampling of k took 19 min of wall time on 60 CPU cores.

Its atoms are Mn 1 to 4, Br 5 to 52, Sr 53 to 56, Cs 57 to 73, Hg 74 to 75 and Pb 76 to 80. These are the relaxed atoms nearest to the defect, and any others that moved far, with the moments that VASP found in their spheres.

| Atom | From the defect (Å) | Offset x, y, z (Å) | Moved (Å) | Moment (μB) |
|---|---|---|---|---|
| Cs73 (the defect's) | 0.00 | 0.00 0.00 0.00 | 0.01 | 0.00 |
| Br18 | 3.15 | −0.01 −2.60 −1.77 | 0.22 | 0.00 |
| Br33 | 3.15 | 0.00 2.59 1.79 | 0.22 | 0.00 |
| Br37 | 3.21 | 2.24 1.31 −1.89 | 0.24 | 0.02 |
| Br19 | 3.21 | −2.24 −1.31 1.90 | 0.23 | −0.02 |
| Br17 | 3.22 | −2.29 1.27 −1.86 | 0.24 | 0.02 |
| Br47 | 3.22 | 2.29 −1.28 1.87 | 0.24 | −0.02 |
| Cs57 | 4.76 | −0.03 4.39 −1.83 | 0.04 | 0.00 |
| Cs67 | 4.76 | 3.98 2.13 1.49 | 0.05 | 0.00 |
| Cs68 | 4.76 | 3.99 −2.14 −1.48 | 0.05 | 0.00 |
| Cs60 | 4.76 | −3.99 −2.14 −1.48 | 0.04 | 0.00 |
| Cs70 | 4.76 | 0.02 −4.39 1.84 | 0.04 | 0.00 |
| Cs59 | 4.77 | −3.99 2.14 1.49 | 0.05 | 0.00 |
| Cs58 | 4.77 | −0.02 0.22 −4.76 | 0.04 | 0.00 |

VASP's levels round the last filled one were these, in eV.

```
 spin component 1
 k-point     1 :       0.2300    0.2700    0.0000
  band No.  band energies     occupation
    333      -0.3563      1.00000
    334      -0.2789      1.00000
    335      -0.2641      1.00000
    336      -0.1302      1.00000
    337      -0.0148      1.00000
    338       0.1094      1.00000
    339       2.0862      0.00000
    340       2.4707      0.00000
    341       3.9392      0.00000
    342       4.0265      0.00000
    343       4.1146      0.00000
    344       4.3032      0.00000
 spin component 2
 k-point     1 :       0.2300    0.2700    0.0000
  band No.  band energies     occupation
    333      -0.3574      1.00000
    334      -0.2795      1.00000
    335      -0.2645      1.00000
    336      -0.1308      1.00000
    337      -0.0177      1.00000
    338       0.1081      1.00000
    339       2.0859      0.00000
    340       2.4710      0.00000
    341       3.9395      0.00000
    342       4.0262      0.00000
    343       4.1145      0.00000
    344       4.3047      0.00000
```

The mean potential at the atoms differs from the perfect cell's so that +0.002 eV is added to each, and the perfect cell's highest filled level, −0.026 eV, is taken away. The shares are from VASP's projections on the atoms.

| Spin | Band | Level (eV) | Filling | Atoms spanned | Largest shares |
|---|---|---|---|---|---|
| up | 338 | 0.14 | 1.00 | 21.4 | Mn3 12%, Mn1 10%, Br31 6% |
| up | 339 | 2.11 | 0.00 | 5.9 | Hg74 38%, Br6 6%, Br45 6% |
| down | 338 | 0.14 | 1.00 | 21.5 | Mn2 12%, Mn4 10%, Br25 6% |
| down | 339 | 2.11 | 0.00 | 6 | Hg74 38%, Br6 6%, Br45 6% |

VASP's potentials at the atoms were these, in eV.

```
       1 -78.8721       2 -78.8802       3 -78.8783       4 -78.8747       5 -68.8214
       6 -69.2696       7 -68.8145       8 -68.5921       9 -69.0992      10 -68.5946
      11 -68.8433      12 -68.6643      13 -68.9053      14 -68.6437      15 -68.6658
      16 -68.6429      17 -68.6501      18 -68.8436      19 -68.6542      20 -68.5890
      21 -69.4981      22 -68.5917      23 -68.9087      24 -68.6720      25 -68.8430
      26 -68.6457      27 -68.6668      28 -68.6434      29 -68.8440      30 -69.4983
      31 -68.8420      32 -68.6448      33 -68.8413      34 -68.6433      35 -68.8171
      36 -68.6558      37 -68.6522      38 -68.5879      39 -68.6655      40 -68.5953
      41 -68.9146      42 -69.1001      43 -68.9066      44 -68.6421      45 -69.2694
      46 -68.6443      47 -68.6495      48 -68.6704      49 -68.8164      50 -68.5919
      51 -68.6765      52 -68.5914      53 -43.9189      54 -43.9198      55 -43.9238
      56 -43.9181      57 -55.1276      58 -55.1301      59 -55.1926      60 -55.1873
      61 -55.0888      62 -55.0825      63 -55.0311      64 -55.0342      65 -55.0801
      66 -55.0850      67 -55.1876      68 -55.1948      69 -55.1254      70 -55.1246
      71 -55.0360      72 -55.0308      73 -54.4308      74 -47.5332      75 -47.6255
      76-102.2756      77-102.4374      78-102.1414      79-102.1407      80-102.2755
```

The point-charge model gives +0.127 eV for the images. Beyond 7.99 Å the 25 far atoms' potentials differ from the model's by 0.000 V, with a scatter of 0.048 V. So E_corr = 0.127 − (−1)(0.000) = +0.128 eV.

E_defect − E_perfect = −1670.9917 − (−1702.6288) = 31.637 eV.

With the second sampling of k the same atoms gave this.

```
   1 F= -.16709892E+04 E0= -.16709892E+04  d E =-.766041E-36  mag=     0.0000
```

There the difference is −1670.9892 − (−1702.6527) = 31.664 eV. The error bar is √(0.026² + 0.048² + 0.001²), which is rounded to 0.06 eV.

Against the pure elements, with E_F = 0, E_f = 31.637 + (0.128) − (−24.561) + (−55.900) + (−1)(0.128) = 0.30 ± 0.06 eV. It becomes 0.30 − (−4.00) + (−3.05) = 1.25 eV when Br-rich and 0.30 − (−3.30) + (−1.71) = 1.89 eV when Br-poor.

##### Its transition levels

Only charge −1 counts as a state of its own, so no level is found.

#### The Sr vacancy, on site Sr1

##### Charge 0

VASP printed this energy after each step of the relaxation, in eV, and then these last iterations.

```
   1 F= -.16776294E+04 E0= -.16776293E+04  d E =-.230720E-03  mag=     0.0054
   1 F= -.16792320E+04 E0= -.16792319E+04  d E =-.167923E+04  mag=     0.0020
   2 F= -.16794462E+04 E0= -.16794462E+04  d E =-.167945E+04  mag=     0.0002
   3 F= -.16795008E+04 E0= -.16795008E+04  d E =-.167950E+04  mag=    -0.0009
   4 F= -.16795127E+04 E0= -.16795126E+04  d E =-.167951E+04  mag=    -0.0014
   5 F= -.16795169E+04 E0= -.16795169E+04  d E =-.167952E+04  mag=    -0.0008
   6 F= -.16795191E+04 E0= -.16795190E+04  d E =-.167952E+04  mag=    -0.0010
   7 F= -.16795207E+04 E0= -.16795206E+04  d E =-.167952E+04  mag=    -0.0013
   8 F= -.16795210E+04 E0= -.16795210E+04  d E =-.167952E+04  mag=    -0.0013
   9 F= -.16795216E+04 E0= -.16795216E+04  d E =-.167952E+04  mag=    -0.0010
  10 F= -.16795223E+04 E0= -.16795223E+04  d E =-.167952E+04  mag=    -0.0011
  11 F= -.16795235E+04 E0= -.16795234E+04  d E =-.167952E+04  mag=    -0.0006
  12 F= -.16795202E+04 E0= -.16795202E+04  d E =-.167952E+04  mag=    -0.0006
  13 F= -.16795237E+04 E0= -.16795237E+04  d E =-.167952E+04  mag=    -0.0007
   1 F= -.16795245E+04 E0= -.16795245E+04  d E =-.653288E-04  mag=    -0.0008

       N       E                     dE             d eps       ncg     rms          rms(c)
...
DAV:   5    -0.167952887759E+04   -0.43584E-02   -0.78932E-02  1650   0.502E-01    0.523E-01
DAV:   6    -0.167952828364E+04    0.59395E-03   -0.57466E-03  1830   0.157E-01    0.403E-01
DAV:   7    -0.167952678574E+04    0.14979E-02   -0.11435E-03  1395   0.863E-02    0.320E-01
DAV:   8    -0.167952464663E+04    0.21391E-02   -0.37563E-03  1560   0.161E-01    0.117E-01
DAV:   9    -0.167952455472E+04    0.91913E-04   -0.22652E-03  1710   0.768E-02    0.891E-02
DAV:  10    -0.167952450412E+04    0.50599E-04   -0.21805E-04   885   0.313E-02
   1 F= -.16795245E+04 E0= -.16795245E+04  d E =-.653288E-04  mag=    -0.0008

  free  energy   TOTEN  =     -1679.52450412 eV
  energy  without entropy=    -1679.52443879  energy(sigma->0) =    -1679.52447145
```

It started from PET-MAD's structure, with the bonds round one or two ions bent to hold the extra charge, slightly shaken. In 15 steps F fell by 1.90 eV, E0 ended at −1679.5245 eV, and the largest force ended at 0.036 eV/Å. The cell's moment is 0.00 μB, against 0.00 without the defect. The relaxation and the second sampling of k took 39 min of wall time on 60 CPU cores.

Its atoms are Mn 1 to 4, Br 5 to 52, Sr 53 to 55, Cs 56 to 71, Hg 72 to 73 and Pb 74 to 79. These are the relaxed atoms nearest to the defect, and any others that moved far, with the moments that VASP found in their spheres.

| Atom | From the defect (Å) | Offset x, y, z (Å) | Moved (Å) | Moment (μB) |
|---|---|---|---|---|
| Br14 | 2.78 | −2.31 0.86 −1.28 | 0.37 | 0.02 |
| Br40 | 2.80 | −1.53 −1.40 1.88 | 0.34 | 0.00 |
| Br10 | 2.81 | 1.54 1.42 −1.88 | 0.34 | −0.07 |
| Br44 | 2.82 | 2.37 −0.86 1.27 | 0.32 | 0.04 |
| Br36 | 3.20 | 0.00 2.62 1.83 | 0.16 | −0.03 |
| Br15 | 3.20 | −0.01 −2.62 −1.83 | 0.16 | 0.04 |
| Cs58 | 4.80 | −0.03 −0.25 −4.80 | 0.26 | 0.00 |
| Cs67 | 4.81 | 0.02 0.24 4.80 | 0.25 | 0.00 |
| Cs60 | 4.86 | −3.80 −2.51 −1.69 | 0.22 | 0.00 |
| Cs57 | 4.87 | −3.81 2.51 1.70 | 0.23 | 0.00 |
| Cs65 | 4.90 | 3.83 2.52 1.74 | 0.18 | 0.00 |
| Cs68 | 4.90 | 3.83 −2.52 −1.73 | 0.20 | 0.00 |
| Cs63 | 4.95 | 0.00 4.76 −1.35 | 0.17 | 0.00 |
| Cs70 | 4.95 | −0.04 −4.76 1.36 | 0.17 | 0.00 |

VASP's levels round the last filled one were these, in eV.

```
 spin component 1
 k-point     1 :       0.2300    0.2700    0.0000
  band No.  band energies     occupation
    330      -0.4644      1.00000
    331      -0.4227      1.00000
    332      -0.2645      1.00000
    333      -0.2317      1.00000
    334      -0.1585      1.00000
    335      -0.0861      0.99942
    336       0.0108      0.00016
    337       1.8263      0.00000
    338       1.9911      0.00000
    339       3.5418      0.00000
    340       3.6519      0.00000
    341       3.8117      0.00000
 spin component 2
 k-point     1 :       0.2300    0.2700    0.0000
  band No.  band energies     occupation
    330      -0.4555      1.00000
    331      -0.4278      1.00000
    332      -0.2897      1.00000
    333      -0.2166      1.00000
    334      -0.1368      1.00000
    335      -0.0943      0.99994
    336       0.0065      0.00048
    337       1.8274      0.00000
    338       1.9928      0.00000
    339       3.5475      0.00000
    340       3.6634      0.00000
    341       3.8218      0.00000
```

The mean potential at the atoms differs from the perfect cell's so that +0.143 eV is added to each, and the perfect cell's highest filled level, −0.026 eV, is taken away. The shares are from VASP's projections on the atoms.

| Spin | Band | Level (eV) | Filling | Atoms spanned | Largest shares |
|---|---|---|---|---|---|
| up | 335 | 0.08 | 1.00 | 23.3 | Br14 11%, Pb74 9%, Br40 8% |
| up | 336 | 0.18 | 0.00 | 21.5 | Mn3 10%, Br10 9%, Pb77 9% |
| down | 335 | 0.07 | 1.00 | 27.9 | Br40 8%, Pb76 8%, Br44 6% |
| down | 336 | 0.17 | 0.00 | 24.6 | Mn2 10%, Br15 7%, Br44 6% |

The orbital that holds the hole, or part of it, spans 24.6 atoms and lies near the valence band's edge, so the hole has gone to the band. From this start the defect doesn't localise that carrier, so this isn't counted as a charge state of its own. The carrier is taken as free, which leaves out any weaker binding.

##### Charge −1

VASP printed this energy after each step of the relaxation, in eV, and then these last iterations.

```
   1 F= -.16785152E+04 E0= -.16785134E+04  d E =-.365564E-02  mag=     0.8496
   1 F= -.16791591E+04 E0= -.16791564E+04  d E =-.167916E+04  mag=    -0.8302
   2 F= -.16793428E+04 E0= -.16793397E+04  d E =-.167934E+04  mag=    -0.7821
   3 F= -.16794472E+04 E0= -.16794436E+04  d E =-.167945E+04  mag=    -0.7999
   4 F= -.16794869E+04 E0= -.16794833E+04  d E =-.167949E+04  mag=    -0.6738
   5 F= -.16795179E+04 E0= -.16795143E+04  d E =-.167952E+04  mag=    -0.6941
   6 F= -.16795251E+04 E0= -.16795216E+04  d E =-.167953E+04  mag=    -0.6974
   7 F= -.16795267E+04 E0= -.16795233E+04  d E =-.167953E+04  mag=    -0.6999
   8 F= -.16795267E+04 E0= -.16795233E+04  d E =-.167953E+04  mag=    -0.6995
   9 F= -.16795279E+04 E0= -.16795246E+04  d E =-.167953E+04  mag=    -0.6989
  10 F= -.16795286E+04 E0= -.16795253E+04  d E =-.167953E+04  mag=    -0.6962
  11 F= -.16795295E+04 E0= -.16795262E+04  d E =-.167953E+04  mag=    -0.7069
   1 F= -.16795297E+04 E0= -.16795266E+04  d E =-.624632E-02  mag=    -0.7342

       N       E                     dE             d eps       ncg     rms          rms(c)
...
DAV:   5    -0.167953298870E+04    0.62117E-02   -0.48143E-02  1995   0.456E-01    0.535E-01
DAV:   6    -0.167953197489E+04    0.10138E-02   -0.87511E-03  1695   0.178E-01    0.380E-01
DAV:   7    -0.167953125257E+04    0.72233E-03   -0.19222E-03  1770   0.114E-01    0.287E-01
DAV:   8    -0.167953018331E+04    0.10693E-02   -0.23033E-03  1680   0.113E-01    0.170E-01
DAV:   9    -0.167952979167E+04    0.39165E-03   -0.12282E-03  1515   0.904E-02    0.901E-02
DAV:  10    -0.167952969878E+04    0.92886E-04   -0.64118E-04  1185   0.454E-02
   1 F= -.16795297E+04 E0= -.16795266E+04  d E =-.624632E-02  mag=    -0.7342

  free  energy   TOTEN  =     -1679.52969878 eV
  energy  without entropy=    -1679.52345246  energy(sigma->0) =    -1679.52657562
```

It started from the perfect crystal's positions, with the bonds round one or two ions bent to hold the extra charge, slightly shaken. In 13 steps F fell by 1.01 eV, E0 ended at −1679.5266 eV, and the largest force ended at 0.028 eV/Å. The cell's moment is −0.73 μB, against 0.00 without the defect. The relaxation and the second sampling of k took 35 min of wall time on 60 CPU cores.

Its atoms are Mn 1 to 4, Br 5 to 52, Sr 53 to 55, Cs 56 to 71, Hg 72 to 73 and Pb 74 to 79. These are the relaxed atoms nearest to the defect, and any others that moved far, with the moments that VASP found in their spheres.

| Atom | From the defect (Å) | Offset x, y, z (Å) | Moved (Å) | Moment (μB) |
|---|---|---|---|---|
| Br40 | 2.78 | −1.52 −1.38 1.87 | 0.35 | −0.02 |
| Br44 | 2.80 | 2.36 −0.83 1.25 | 0.31 | −0.02 |
| Br14 | 2.80 | −2.37 0.85 −1.23 | 0.30 | −0.03 |
| Br10 | 2.82 | 1.51 1.44 −1.90 | 0.29 | −0.05 |
| Br15 | 3.16 | 0.01 −2.60 −1.80 | 0.12 | −0.01 |
| Br36 | 3.19 | 0.01 2.63 1.82 | 0.16 | −0.03 |
| Cs67 | 4.78 | 0.03 0.26 4.77 | 0.28 | 0.00 |
| Cs58 | 4.79 | −0.03 −0.29 −4.79 | 0.27 | 0.00 |
| Cs60 | 4.84 | −3.77 −2.51 −1.69 | 0.25 | 0.00 |
| Cs68 | 4.86 | 3.79 −2.51 −1.72 | 0.24 | 0.00 |
| Cs57 | 4.87 | −3.81 2.49 1.73 | 0.22 | 0.00 |
| Cs65 | 4.88 | 3.81 2.51 1.72 | 0.20 | 0.00 |
| Cs70 | 4.90 | −0.01 −4.72 1.33 | 0.22 | 0.00 |
| Cs63 | 4.96 | 0.01 4.77 −1.35 | 0.16 | 0.00 |

VASP's levels round the last filled one were these, in eV.

```
 spin component 1
 k-point     1 :       0.2300    0.2700    0.0000
  band No.  band energies     occupation
    330      -0.4355      1.00000
    331      -0.3920      1.00000
    332      -0.2162      1.00000
    333      -0.1810      1.00000
    334      -0.1198      1.00000
    335      -0.0311      0.99751
    336       0.0242      0.13612
    337       1.8697      0.00000
    338       2.0380      0.00000
    339       3.5822      0.00000
    340       3.7157      0.00000
    341       3.8889      0.00000
 spin component 2
 k-point     1 :       0.2300    0.2700    0.0000
  band No.  band energies     occupation
    331      -0.4063      1.00000
    332      -0.2566      1.00000
    333      -0.2094      1.00000
    334      -0.1335      1.00000
    335      -0.0777      1.00000
    336      -0.0071      0.86636
    337       1.8649      0.00000
    338       2.0347      0.00000
    339       3.5524      0.00000
    340       3.6703      0.00000
    341       3.8500      0.00000
    342       3.9050      0.00000
```

The mean potential at the atoms differs from the perfect cell's so that +0.110 eV is added to each, and the perfect cell's highest filled level, −0.026 eV, is taken away. The shares are from VASP's projections on the atoms.

| Spin | Band | Level (eV) | Filling | Atoms spanned | Largest shares |
|---|---|---|---|---|---|
| up | 335 | 0.10 | 1.00 | 26.5 | Br40 9%, Br14 9%, Pb74 7% |
| up | 336 | 0.16 | 0.14 | 27.5 | Mn3 9%, Br36 7%, Br10 7% |
| down | 336 | 0.13 | 0.87 | 23.1 | Mn2 12%, Br15 10%, Br40 7% |
| down | 337 | 2.00 | 0.00 | 10.4 | Hg73 22%, Hg72 18%, Br30 5% |

The orbital that holds the hole, or part of it, spans 27.5 atoms and lies near the valence band's edge, so the hole has gone to the band. From this start the defect doesn't localise that carrier, so this isn't counted as a charge state of its own. The carrier is taken as free, which leaves out any weaker binding.

##### Charge −2

VASP printed this energy after each step of the relaxation, in eV, and then these last iterations.

```
   1 F= -.16786689E+04 E0= -.16786689E+04  d E =-.644491E-55  mag=    -0.0000
   1 F= -.16792880E+04 E0= -.16792880E+04  d E =-.167929E+04  mag=    -0.0000
   2 F= -.16794419E+04 E0= -.16794419E+04  d E =-.167944E+04  mag=    -0.0000
   3 F= -.16794776E+04 E0= -.16794776E+04  d E =-.167948E+04  mag=    -0.0000
   4 F= -.16794935E+04 E0= -.16794935E+04  d E =-.167949E+04  mag=    -0.0000
   5 F= -.16794965E+04 E0= -.16794965E+04  d E =-.167950E+04  mag=    -0.0000
   6 F= -.16794971E+04 E0= -.16794971E+04  d E =-.167950E+04  mag=    -0.0000
   7 F= -.16794988E+04 E0= -.16794988E+04  d E =-.167950E+04  mag=    -0.0000
   8 F= -.16794972E+04 E0= -.16794972E+04  d E =-.167950E+04  mag=     0.0000
   9 F= -.16794995E+04 E0= -.16794995E+04  d E =-.167950E+04  mag=    -0.0000
   1 F= -.16795005E+04 E0= -.16795005E+04  d E =-.657541E-15  mag=    -0.0000
   1 F= -.16792943E+04 E0= -.16792943E+04  d E =-.296543E-22  mag=     0.0000
   1 F= -.16794988E+04 E0= -.16794988E+04  d E =-.265435E-22  mag=    -0.0000

       N       E                     dE             d eps       ncg     rms          rms(c)
...
DAV:  16    -0.167950146927E+04    0.15414E-01   -0.12260E-01  1935   0.726E-01    0.530E-01
DAV:  17    -0.167949772018E+04    0.37491E-02   -0.42626E-02  1935   0.430E-01    0.361E-01
DAV:  18    -0.167949925457E+04   -0.15344E-02   -0.12215E-02  1530   0.187E-01    0.311E-01
DAV:  19    -0.167949878298E+04    0.47158E-03   -0.16430E-03  1590   0.965E-02    0.234E-01
DAV:  20    -0.167949870749E+04    0.75493E-04   -0.28377E-03  1545   0.117E-01    0.133E-01
DAV:  21    -0.167949882624E+04   -0.11875E-03   -0.94376E-04  1470   0.723E-02
   1 F= -.16794988E+04 E0= -.16794988E+04  d E =-.265435E-22  mag=    -0.0000

  free  energy   TOTEN  =     -1679.49882624 eV
  energy  without entropy=    -1679.49882624  energy(sigma->0) =    -1679.49882624
```

At this charge every ion could keep its nominal one. It started from the perfect crystal's positions, slightly shaken. In 13 steps F fell by 0.83 eV, E0 ended at −1679.4988 eV, and the largest force ended at 0.061 eV/Å. The cell's moment is 0.00 μB, against 0.00 without the defect. The relaxation and the second sampling of k took 44 min of wall time on 60 CPU cores.

Its atoms are Mn 1 to 4, Br 5 to 52, Sr 53 to 55, Cs 56 to 71, Hg 72 to 73 and Pb 74 to 79. These are the relaxed atoms nearest to the defect, and any others that moved far, with the moments that VASP found in their spheres.

| Atom | From the defect (Å) | Offset x, y, z (Å) | Moved (Å) | Moment (μB) |
|---|---|---|---|---|
| Br40 | 2.78 | −1.51 −1.41 1.86 | 0.34 | 0.00 |
| Br10 | 2.78 | 1.51 1.41 −1.86 | 0.34 | 0.00 |
| Br14 | 2.78 | −2.34 0.85 −1.24 | 0.33 | 0.00 |
| Br44 | 2.79 | 2.34 −0.85 1.25 | 0.33 | 0.00 |
| Br36 | 3.13 | −0.01 2.59 1.77 | 0.11 | 0.02 |
| Br15 | 3.14 | 0.01 −2.59 −1.77 | 0.11 | −0.02 |
| Cs58 | 4.70 | −0.04 −0.28 −4.69 | 0.36 | 0.00 |
| Cs67 | 4.70 | 0.04 0.27 4.70 | 0.36 | 0.00 |
| Cs60 | 4.80 | −3.74 −2.48 −1.68 | 0.29 | 0.00 |
| Cs65 | 4.80 | 3.74 2.48 1.68 | 0.28 | 0.00 |
| Cs68 | 4.82 | 3.75 −2.49 −1.71 | 0.29 | 0.00 |
| Cs57 | 4.82 | −3.75 2.49 1.71 | 0.28 | 0.00 |
| Cs70 | 4.89 | −0.01 −4.71 1.33 | 0.23 | 0.00 |
| Cs63 | 4.89 | 0.01 4.71 −1.33 | 0.22 | 0.00 |

VASP's levels round the last filled one were these, in eV.

```
 spin component 1
 k-point     1 :       0.2300    0.2700    0.0000
  band No.  band energies     occupation
    331      -0.3751      1.00000
    332      -0.2000      1.00000
    333      -0.1590      1.00000
    334      -0.1001      1.00000
    335      -0.0201      1.00000
    336       0.0247      1.00000
    337       1.9009      0.00000
    338       2.0733      0.00000
    339       3.5846      0.00000
    340       3.7061      0.00000
    341       3.9012      0.00000
    342       3.9725      0.00000
 spin component 2
 k-point     1 :       0.2300    0.2700    0.0000
  band No.  band energies     occupation
    331      -0.3730      1.00000
    332      -0.1997      1.00000
    333      -0.1579      1.00000
    334      -0.1002      1.00000
    335      -0.0194      1.00000
    336       0.0259      1.00000
    337       1.9008      0.00000
    338       2.0730      0.00000
    339       3.5830      0.00000
    340       3.7045      0.00000
    341       3.8977      0.00000
    342       3.9681      0.00000
```

The mean potential at the atoms differs from the perfect cell's so that +0.078 eV is added to each, and the perfect cell's highest filled level, −0.026 eV, is taken away. The shares are from VASP's projections on the atoms.

| Spin | Band | Level (eV) | Filling | Atoms spanned | Largest shares |
|---|---|---|---|---|---|
| up | 336 | 0.13 | 1.00 | 26.3 | Br10 8%, Mn3 8%, Br36 7% |
| up | 337 | 2.00 | 0.00 | 10.4 | Hg72 20%, Hg73 20%, Br30 4% |
| down | 336 | 0.13 | 1.00 | 26.5 | Br40 8%, Mn2 8%, Br15 7% |
| down | 337 | 2.00 | 0.00 | 10.5 | Hg72 20%, Hg73 20%, Br45 4% |

VASP's potentials at the atoms were these, in eV.

```
       1 -79.1796       2 -79.0388       3 -79.0393       4 -79.1432       5 -68.9487
       6 -69.4518       7 -68.8940       8 -68.7371       9 -69.1981      10 -68.2566
      11 -68.8967      12 -68.8142      13 -69.0160      14 -68.2576      15 -68.3791
      16 -68.7361      17 -69.0163      18 -69.1956      19 -69.0519      20 -68.7307
      21 -69.4495      22 -68.4200      23 -69.0675      24 -68.8042      25 -68.9558
      26 -68.4211      27 -68.8058      28 -68.7351      29 -68.8863      30 -69.4506
      31 -68.9561      32 -68.4195      33 -69.1970      34 -68.7367      35 -68.9507
      36 -68.3808      37 -69.0502      38 -68.7335      39 -68.8044      40 -68.2545
      41 -69.0672      42 -69.1973      43 -69.0081      44 -68.2595      45 -69.4517
      46 -68.7331      47 -69.0099      48 -68.8001      49 -68.8843      50 -68.7347
      51 -68.7999      52 -68.4221      53 -44.0555      54 -43.9063      55 -44.0514
      56 -55.2254      57 -55.1787      58 -55.2069      59 -55.2811      60 -55.1634
      61 -55.2146      62 -55.1693      63 -55.1228      64 -55.2136      65 -55.1666
      66 -55.2819      67 -55.2075      68 -55.1775      69 -55.2239      70 -55.1197
      71 -55.1701      72 -47.7100      73 -47.7161      74-102.2124      75-102.6260
      76-102.2037      77-102.2048      78-102.6187      79-102.2087
```

The point-charge model gives +0.510 eV for the images. Beyond 7.99 Å the 34 far atoms' potentials differ from the model's by +0.015 V, with a scatter of 0.112 V. So E_corr = 0.510 − (−2)(0.015) = +0.540 eV.

E_defect − E_perfect = −1679.4988 − (−1702.6288) = 23.130 eV.

With the second sampling of k the same atoms gave this.

```
   1 F= -.16795093E+04 E0= -.16795093E+04  d E =-.135312E-11  mag=    -0.0000
```

There the difference is −1679.5093 − (−1702.6527) = 23.143 eV. The error bar is √(0.014² + 0.224² + 0.004²), which is rounded to 0.23 eV.

Against the pure elements, with E_F = 0, E_f = 23.130 + (0.540) + (−14.832) + (−2)(0.128) = 8.58 ± 0.23 eV. It becomes 8.58 + (−7.10) = 1.48 eV when Br-rich and 8.58 + (−5.74) = 2.84 eV when Br-poor.

##### Its transition levels

Only charge −2 counts as a state of its own, so no level is found.

#### The Sr interstitial, from void 48

##### Charge +2

VASP printed this energy after each step of the relaxation, in eV, and then these last iterations.

```
   1 F= -.17225499E+04 E0= -.17225499E+04  d E =-.107263E-12  mag=    -0.0000
   1 F= -.17233606E+04 E0= -.17233606E+04  d E =-.172336E+04  mag=     0.0000
   2 F= -.17236085E+04 E0= -.17236085E+04  d E =-.172361E+04  mag=     0.0000
   3 F= -.17236785E+04 E0= -.17236785E+04  d E =-.172368E+04  mag=     0.0000
   4 F= -.17237339E+04 E0= -.17237339E+04  d E =-.172373E+04  mag=     0.0000
   5 F= -.17237690E+04 E0= -.17237690E+04  d E =-.172377E+04  mag=    -0.0000
   6 F= -.17237792E+04 E0= -.17237792E+04  d E =-.172378E+04  mag=     0.0000
   7 F= -.17237749E+04 E0= -.17237749E+04  d E =-.172377E+04  mag=     0.0000
   8 F= -.17238060E+04 E0= -.17238060E+04  d E =-.172381E+04  mag=     0.0000
   9 F= -.17238172E+04 E0= -.17238172E+04  d E =-.172382E+04  mag=     0.0000
  10 F= -.17238371E+04 E0= -.17238371E+04  d E =-.172384E+04  mag=     0.0000
  11 F= -.17238629E+04 E0= -.17238629E+04  d E =-.172386E+04  mag=     0.0000
  12 F= -.17238744E+04 E0= -.17238744E+04  d E =-.172387E+04  mag=    -0.0000
  13 F= -.17238822E+04 E0= -.17238822E+04  d E =-.172388E+04  mag=    -0.0000
  14 F= -.17238885E+04 E0= -.17238885E+04  d E =-.172389E+04  mag=     0.0000
  15 F= -.17238936E+04 E0= -.17238936E+04  d E =-.172389E+04  mag=     0.0000
  16 F= -.17238971E+04 E0= -.17238971E+04  d E =-.172390E+04  mag=    -0.0000
  17 F= -.17238960E+04 E0= -.17238960E+04  d E =-.172390E+04  mag=    -0.0000
  18 F= -.17239005E+04 E0= -.17239005E+04  d E =-.172390E+04  mag=    -0.0000
  19 F= -.17239023E+04 E0= -.17239023E+04  d E =-.172390E+04  mag=    -0.0000
   1 F= -.17239041E+04 E0= -.17239041E+04  d E =-.112217E-15  mag=    -0.0000
   1 F= -.17237735E+04 E0= -.17237735E+04  d E =-.897788E-14  mag=     0.0000
   1 F= -.17239063E+04 E0= -.17239063E+04  d E =-.148912E-15  mag=    -0.0000

       N       E                     dE             d eps       ncg     rms          rms(c)
...
DAV:  14    -0.172391131815E+04    0.23837E-02   -0.11076E-02  1500   0.207E-01    0.768E-01
DAV:  15    -0.172390862602E+04    0.26921E-02   -0.66684E-03  1440   0.127E-01    0.614E-01
DAV:  16    -0.172390650628E+04    0.21197E-02   -0.71719E-03  1575   0.182E-01    0.280E-01
DAV:  17    -0.172390646528E+04    0.41000E-04   -0.96710E-03  1605   0.169E-01    0.171E-01
DAV:  18    -0.172390624253E+04    0.22275E-03   -0.24389E-03  1380   0.991E-02    0.135E-01
DAV:  19    -0.172390628490E+04   -0.42369E-04   -0.51741E-04  1155   0.413E-02
   1 F= -.17239063E+04 E0= -.17239063E+04  d E =-.148912E-15  mag=    -0.0000

  free  energy   TOTEN  =     -1723.90628490 eV
  energy  without entropy=    -1723.90628490  energy(sigma->0) =    -1723.90628490
```

At this charge every ion could keep its nominal one. It started from PET-MAD's structure, slightly shaken. In 23 steps F fell by 1.36 eV, E0 ended at −1723.9063 eV, and the largest force ended at 0.057 eV/Å. The cell's moment is 0.00 μB, against 0.00 without the defect. The relaxation and the second sampling of k took 25 min of wall time on 60 CPU cores.

Its atoms are Mn 1 to 4, Br 5 to 52, Sr 53 to 57, Cs 58 to 73, Hg 74 to 75 and Pb 76 to 81. These are the relaxed atoms nearest to the defect, and any others that moved far, with the moments that VASP found in their spheres.

| Atom | From the defect (Å) | Offset x, y, z (Å) | Moved (Å) | Moment (μB) |
|---|---|---|---|---|
| Sr57 (the defect's) | 0.00 | 0.00 0.00 0.00 |  | 0.00 |
| Br48 | 3.05 | −0.63 1.79 −2.39 | 0.58 | −0.01 |
| Br29 | 3.08 | 1.07 2.77 0.84 | 0.34 | −0.01 |
| Br8 | 3.11 | 1.39 −1.40 −2.40 | 0.36 | 0.00 |
| Br28 | 3.16 | −2.46 −1.52 −1.29 | 0.83 | 0.00 |
| Br30 | 3.18 | 2.96 −0.46 1.07 | 0.26 | 0.00 |
| Br49 | 3.31 | −2.50 1.98 0.88 | 0.95 | −0.02 |
| Br10 | 3.39 | 0.22 −3.24 0.95 | 0.70 | 0.00 |
| Cs65 | 3.57 | −2.43 −1.36 2.23 | 1.81 | 0.00 |
| Mn4 | 3.99 | −1.06 3.81 −0.48 | 0.04 | −4.58 |
| Br31 | 4.01 | 0.45 0.14 3.98 | 0.67 | 0.01 |
| Sr56 | 4.22 | −1.17 −0.85 −3.96 | 0.18 | 0.00 |
| Cs63 | 4.30 | 3.20 1.88 −2.17 | 0.39 | 0.00 |
| Hg75 | 4.35 | 2.91 1.51 2.86 | 0.10 | 0.00 |
| Br6 | 5.91 | −5.68 −0.63 1.49 | 0.62 | 0.00 |
| Br35 | 5.94 | −3.33 0.45 4.90 | 0.52 | 0.01 |
| Br36 | 5.94 | −1.29 −3.15 4.87 | 0.45 | 0.01 |
| Br39 | 6.08 | −1.29 5.82 1.23 | 0.37 | −0.02 |
| Br46 | 6.22 | 0.30 0.35 −6.20 | 0.32 | 0.00 |
| Br27 | 6.48 | −1.35 −3.53 −5.26 | 0.38 | 0.01 |
| Cs58 | 6.88 | 2.67 −3.42 −5.35 | 0.32 | 0.00 |
| Br45 | 7.27 | −4.79 3.84 3.89 | 0.50 | 0.00 |
| Br9 | 7.50 | −4.81 −5.28 −2.26 | 0.36 | 0.00 |
| Cs59 | 7.70 | −5.29 −2.88 4.80 | 0.30 | 0.00 |

These pairs are much closer than any of their kind in the perfect crystal: Cs–Sr at 3.57 Å, Mn–Sr at 3.99 Å, Sr–Sr at 4.22 Å and Pb–Sr at 4.35 Å.

VASP's levels round the last filled one were these, in eV.

```
 spin component 1
 k-point     1 :       0.2300    0.2700    0.0000
  band No.  band energies     occupation
    339      -0.3688      1.00000
    340      -0.2737      1.00000
    341      -0.2231      1.00000
    342      -0.1904      1.00000
    343      -0.0519      1.00000
    344      -0.0089      1.00000
    345       2.0350      0.00000
    346       2.2159      0.00000
    347       3.7560      0.00000
    348       3.8580      0.00000
    349       3.9237      0.00000
    350       4.0225      0.00000
 spin component 2
 k-point     1 :       0.2300    0.2700    0.0000
  band No.  band energies     occupation
    339      -0.3489      1.00000
    340      -0.2793      1.00000
    341      -0.2640      1.00000
    342      -0.1644      1.00000
    343      -0.0466      1.00000
    344       0.0716      1.00000
    345       2.0359      0.00000
    346       2.1895      0.00000
    347       3.7460      0.00000
    348       3.8577      0.00000
    349       3.9119      0.00000
    350       3.9917      0.00000
```

The mean potential at the atoms differs from the perfect cell's so that −0.077 eV is added to each, and the perfect cell's highest filled level, −0.026 eV, is taken away. The shares are from VASP's projections on the atoms.

| Spin | Band | Level (eV) | Filling | Atoms spanned | Largest shares |
|---|---|---|---|---|---|
| up | 344 | −0.06 | 1.00 | 31.4 | Mn1 7%, Mn3 7%, Pb77 5% |
| up | 345 | 1.98 | 0.00 | 7.9 | Hg75 31%, Hg74 11%, Br21 7% |
| down | 344 | 0.02 | 1.00 | 21.2 | Mn2 14%, Br19 7%, Br5 6% |
| down | 345 | 1.98 | 0.00 | 7.4 | Hg75 32%, Hg74 10%, Br21 8% |

VASP's potentials at the atoms were these, in eV.

```
       1 -78.9832       2 -78.8554       3 -78.9933       4 -78.9699       5 -68.5925
       6 -69.4208       7 -68.6981       8 -68.9643       9 -68.9891      10 -68.8321
      11 -68.8464      12 -68.5313      13 -68.7634      14 -68.6069      15 -68.5606
      16 -68.3666      17 -68.7999      18 -68.9255      19 -68.7210      20 -68.4409
      21 -69.2874      22 -68.3511      23 -68.7735      24 -68.5096      25 -68.5929
      26 -68.4676      27 -68.6210      28 -68.8107      29 -68.9599      30 -69.5644
      31 -68.7730      32 -68.5515      33 -69.0848      34 -68.6630      35 -68.7169
      36 -68.6559      37 -68.7419      38 -68.6995      39 -68.5763      40 -68.3825
      41 -68.7872      42 -68.8876      43 -68.7512      44 -68.4456      45 -69.2696
      46 -68.4381      47 -68.8371      48 -68.9128      49 -68.7311      50 -68.4772
      51 -68.5744      52 -68.6649      53 -43.9083      54 -43.8154      55 -43.9735
      56 -43.9563      57 -44.8372      58 -54.8751      59 -54.9493      60 -54.9804
      61 -54.7455      62 -54.8195      63 -54.8084      64 -54.6735      65 -54.9721
      66 -54.7828      67 -54.8527      68 -54.8913      69 -54.8013      70 -54.7562
      71 -54.7924      72 -54.6939      73 -54.8204      74 -47.5947      75 -47.5842
      76-102.3345      77-102.3907      78-102.0742      79-102.3247      80-102.3773
      81-102.1166
```

The point-charge model gives +0.510 eV for the images. Beyond 7.99 Å the 20 far atoms' potentials differ from the model's by −0.061 V, with a scatter of 0.088 V. So E_corr = 0.510 − (+2)(−0.061) = +0.633 eV.

E_defect − E_perfect = −1723.9063 − (−1702.6288) = −21.277 eV.

With the second sampling of k the same atoms gave this.

```
   1 F= -.17239331E+04 E0= -.17239331E+04  d E =-.313986E-34  mag=     0.0000
```

There the difference is −1723.9331 − (−1702.6527) = −21.280 eV. The error bar is √(0.003² + 0.175² + 0.002²), which is rounded to 0.18 eV.

Against the pure elements, with E_F = 0, E_f = −21.277 + (0.633) − (−14.832) + (+2)(0.128) = −5.56 ± 0.18 eV. It becomes −5.56 − (−7.10) = 1.54 eV when Br-rich and −5.56 − (−5.74) = 0.19 eV when Br-poor.

##### Charge +1

VASP printed this energy after each step of the relaxation, in eV, and then these last iterations.

```
   1 F= -.17208333E+04 E0= -.17208333E+04  d E =-.353556E-12  mag=    -1.0020
   1 F= -.17215846E+04 E0= -.17215846E+04  d E =-.419886E-14  mag=     0.9991
   1 F= -.17217365E+04 E0= -.17217365E+04  d E =-.632829E-14  mag=     1.0000
   1 F= -.17218194E+04 E0= -.17218194E+04  d E =-.816199E-14  mag=     1.0000
   1 F= -.17218515E+04 E0= -.17218515E+04  d E =-.614436E-21  mag=     1.0000
   1 F= -.17219108E+04 E0= -.17219108E+04  d E =-.637321E-27  mag=     1.0000
   1 F= -.17219385E+04 E0= -.17219385E+04  d E =-.218166E-13  mag=     1.0000
   1 F= -.17219540E+04 E0= -.17219540E+04  d E =-.112558E-18  mag=     1.0000
   1 F= -.17219769E+04 E0= -.17219769E+04  d E =-.678691E-31  mag=     1.0000
   1 F= -.17219622E+04 E0= -.17219622E+04  d E =-.596860E-37  mag=     0.9997
   1 F= -.17220014E+04 E0= -.17220014E+04  d E =-.158390E-40  mag=     1.0000
   1 F= -.17219795E+04 E0= -.17219795E+04  d E =-.711020E-13  mag=     1.0003
   1 F= -.17220139E+04 E0= -.17220139E+04  d E =-.470686E-33  mag=     1.0000
   1 F= -.17220271E+04 E0= -.17220271E+04  d E =-.100770E-37  mag=     1.0000
   1 F= -.17220402E+04 E0= -.17220402E+04  d E =-.307411E-41  mag=     1.0000
   1 F= -.17220127E+04 E0= -.17220127E+04  d E =-.587353E-42  mag=    -1.0005
   1 F= -.17220556E+04 E0= -.17220556E+04  d E =-.561360E-47  mag=     1.0038
   1 F= -.17220663E+04 E0= -.17220663E+04  d E =-.130345E-44  mag=     1.0000
   1 F= -.17220772E+04 E0= -.17220772E+04  d E =-.361473E-44  mag=     1.0000
   1 F= -.17220193E+04 E0= -.17220193E+04  d E =-.401725E-11  mag=     1.0001
   1 F= -.17220830E+04 E0= -.17220830E+04  d E =-.211898E-11  mag=     1.0000
   1 F= -.17220881E+04 E0= -.17220881E+04  d E =-.264713E-12  mag=     1.0000
   1 F= -.17220902E+04 E0= -.17220902E+04  d E =-.323425E-13  mag=     1.0000

       N       E                     dE             d eps       ncg     rms          rms(c)
...
DAV:   9    -0.172209035685E+04   -0.43208E-02   -0.76509E-02  1545   0.382E-01    0.596E-01
DAV:  10    -0.172209102622E+04   -0.66937E-03   -0.61371E-03  1695   0.160E-01    0.445E-01
DAV:  11    -0.172209018966E+04    0.83656E-03   -0.56320E-03  1620   0.165E-01    0.294E-01
DAV:  12    -0.172209006938E+04    0.12028E-03   -0.34274E-03  1620   0.131E-01    0.208E-01
DAV:  13    -0.172209024849E+04   -0.17910E-03   -0.17520E-03  1440   0.671E-02    0.127E-01
DAV:  14    -0.172209023925E+04    0.92401E-05   -0.15235E-04   810   0.335E-02
   1 F= -.17220902E+04 E0= -.17220902E+04  d E =-.323425E-13  mag=     1.0000

  free  energy   TOTEN  =     -1722.09023925 eV
  energy  without entropy=    -1722.09023925  energy(sigma->0) =    -1722.09023925
```

It has 1 electron more than the nominal charges would give. It started from PET-MAD's structure, with the bonds round one or two ions bent to hold the extra charge, slightly shaken. In 23 steps F fell by 1.26 eV, E0 ended at −1722.0902 eV, and the largest force ended at 0.032 eV/Å. The cell's moment is 1.00 μB, against 0.00 without the defect. The relaxation and the second sampling of k took 83 min of wall time on 60 CPU cores.

Its atoms are Mn 1 to 4, Br 5 to 52, Sr 53 to 57, Cs 58 to 73, Hg 74 to 75 and Pb 76 to 81. These are the relaxed atoms nearest to the defect, and any others that moved far, with the moments that VASP found in their spheres.

| Atom | From the defect (Å) | Offset x, y, z (Å) | Moved (Å) | Moment (μB) |
|---|---|---|---|---|
| Sr57 (the defect's) | 0.00 | 0.00 0.00 0.00 |  | 0.00 |
| Br48 | 3.08 | −0.63 1.79 −2.42 | 0.61 | −0.01 |
| Br29 | 3.08 | 1.03 2.80 0.77 | 0.38 | 0.01 |
| Br8 | 3.12 | 1.35 −1.42 −2.43 | 0.34 | 0.00 |
| Br30 | 3.13 | 2.93 −0.56 0.96 | 0.34 | 0.05 |
| Br28 | 3.18 | −2.49 −1.50 −1.29 | 0.84 | 0.00 |
| Br49 | 3.29 | −2.50 1.96 0.86 | 0.98 | −0.02 |
| Br10 | 3.43 | 0.15 −3.30 0.93 | 0.65 | 0.00 |
| Cs65 | 3.60 | −2.48 −1.37 2.23 | 1.84 | 0.00 |
| Mn4 | 4.00 | −1.05 3.83 −0.47 | 0.05 | −4.57 |
| Br31 | 4.02 | 0.30 0.05 4.00 | 0.79 | 0.04 |
| Sr56 | 4.23 | −1.20 −0.84 −3.97 | 0.21 | 0.00 |
| Cs63 | 4.29 | 3.24 1.82 −2.14 | 0.39 | 0.00 |
| Pb79 | 4.29 | 2.92 −3.12 −0.42 | 0.07 | 0.02 |
| Hg75 | 4.36 | 2.88 1.52 2.90 | 0.12 | 0.34 |
| Br43 | 5.65 | 0.70 5.26 −1.95 | 0.35 | −0.01 |
| Br6 | 5.95 | −5.72 −0.64 1.50 | 0.66 | 0.00 |
| Br35 | 5.99 | −3.41 0.43 4.91 | 0.57 | 0.01 |
| Br36 | 6.02 | −1.41 −3.21 4.89 | 0.53 | 0.02 |
| Br39 | 6.13 | −1.33 5.85 1.23 | 0.37 | −0.02 |
| Br46 | 6.27 | 0.36 0.12 −6.26 | 0.56 | 0.00 |
| Hg74 | 6.31 | −5.35 1.52 2.99 | 0.32 | 0.01 |
| Br27 | 6.42 | −1.39 −3.57 −5.14 | 0.49 | 0.02 |
| Cs58 | 6.84 | 2.68 −3.41 −5.29 | 0.36 | 0.00 |
| Br42 | 6.97 | 2.61 3.62 −5.35 | 0.31 | 0.00 |

These pairs are much closer than any of their kind in the perfect crystal: Cs–Sr at 3.60 Å, Mn–Sr at 4.00 Å, Sr–Sr at 4.23 Å and Pb–Sr at 4.29 Å.

VASP's levels round the last filled one were these, in eV.

```
 spin component 1
 k-point     1 :       0.2300    0.2700    0.0000
  band No.  band energies     occupation
    340      -0.2726      1.00000
    341      -0.2241      1.00000
    342      -0.1656      1.00000
    343      -0.0184      1.00000
    344       0.0772      1.00000
    345       1.5592      1.00000
    346       2.1781      0.00000
    347       3.7591      0.00000
    348       3.8471      0.00000
    349       3.9189      0.00000
    350       4.1088      0.00000
    351       4.1800      0.00000
 spin component 2
 k-point     1 :       0.2300    0.2700    0.0000
  band No.  band energies     occupation
    339      -0.3418      1.00000
    340      -0.3026      1.00000
    341      -0.2308      1.00000
    342      -0.1043      1.00000
    343      -0.0150      1.00000
    344       0.1549      1.00000
    345       1.9700      0.00000
    346       2.1780      0.00000
    347       3.7749      0.00000
    348       3.8421      0.00000
    349       3.9194      0.00000
    350       4.0987      0.00000
```

The mean potential at the atoms differs from the perfect cell's so that −0.104 eV is added to each, and the perfect cell's highest filled level, −0.026 eV, is taken away. The shares are from VASP's projections on the atoms.

| Spin | Band | Level (eV) | Filling | Atoms spanned | Largest shares |
|---|---|---|---|---|---|
| up | 345 | 1.48 | 1.00 | 4.9 | Hg75 42%, Br21 10%, Br30 7% |
| up | 346 | 2.10 | 0.00 | 5.1 | Hg74 41%, Br45 10%, Br6 9% |
| down | 344 | 0.08 | 1.00 | 23.1 | Mn2 10%, Pb80 7%, Pb78 7% |
| down | 345 | 1.89 | 0.00 | 5.2 | Hg75 41%, Br21 8%, Br30 6% |

VASP's potentials at the atoms were these, in eV.

```
       1 -78.8721       2 -78.8280       3 -78.9404       4 -78.9075       5 -68.6476
       6 -69.3218       7 -68.7560       8 -68.9661       9 -68.9811      10 -68.8415
      11 -68.5723      12 -68.4865      13 -68.7534      14 -68.6631      15 -68.6172
      16 -68.4042      17 -68.8290      18 -68.8426      19 -68.7945      20 -68.4336
      21 -68.8626      22 -68.3668      23 -68.7986      24 -68.5672      25 -68.5051
      26 -68.5102      27 -68.5911      28 -68.8433      29 -68.8825      30 -69.1426
      31 -68.6490      32 -68.6217      33 -68.9801      34 -68.7262      35 -68.7427
      36 -68.6805      37 -68.7907      38 -68.6795      39 -68.6031      40 -68.3865
      41 -68.7871      42 -68.8790      43 -68.7607      44 -68.5025      45 -69.1956
      46 -68.4685      47 -68.8625      48 -68.8954      49 -68.6989      50 -68.4861
      51 -68.5793      52 -68.6492      53 -43.9086      54 -43.8442      55 -43.9902
      56 -43.9506      57 -44.8235      58 -54.8896      59 -54.9698      60 -55.0069
      61 -54.7917      62 -54.8856      63 -54.8449      64 -54.7337      65 -54.9854
      66 -54.8343      67 -54.8880      68 -54.9402      69 -54.8840      70 -54.8226
      71 -54.8533      72 -54.6738      73 -54.8614      74 -47.5234      75 -46.4827
      76-102.3919      77-102.3822      78-101.8737      79-102.1544      80-102.2781
      81-102.1531
```

The point-charge model gives +0.127 eV for the images. Beyond 7.99 Å the 20 far atoms' potentials differ from the model's by −0.113 V, with a scatter of 0.108 V. So E_corr = 0.127 − (+1)(−0.113) = +0.241 eV.

E_defect − E_perfect = −1722.0902 − (−1702.6288) = −19.461 eV.

With the second sampling of k the same atoms gave this.

```
   1 F= -.17220975E+04 E0= -.17220975E+04  d E =-.717625E-14  mag=     1.0000
```

There the difference is −1722.0975 − (−1702.6527) = −19.445 eV. The error bar is √(0.017² + 0.108² + 0.003²), which is rounded to 0.11 eV.

Against the pure elements, with E_F = 0, E_f = −19.461 + (0.241) − (−14.832) + (+1)(0.128) = −4.26 ± 0.11 eV. It becomes −4.26 − (−7.10) = 2.84 eV when Br-rich and −4.26 − (−5.74) = 1.48 eV when Br-poor.

##### Charge 0

VASP printed this energy after each step of the relaxation, in eV, and then these last iterations.

```
   1 F= -.17190103E+04 E0= -.17190103E+04  d E =-.186796E-11  mag=    -0.0003
   1 F= -.17197948E+04 E0= -.17197948E+04  d E =-.171979E+04  mag=    -0.0000
   2 F= -.17199651E+04 E0= -.17199651E+04  d E =-.171997E+04  mag=    -0.0000
   3 F= -.17200345E+04 E0= -.17200345E+04  d E =-.172003E+04  mag=     0.0000
   4 F= -.17200897E+04 E0= -.17200897E+04  d E =-.172009E+04  mag=     0.0000
   5 F= -.17201134E+04 E0= -.17201134E+04  d E =-.172011E+04  mag=     0.0000
   6 F= -.17201339E+04 E0= -.17201339E+04  d E =-.172013E+04  mag=    -0.0000
   7 F= -.17201427E+04 E0= -.17201427E+04  d E =-.172014E+04  mag=    -0.0000
   8 F= -.17201540E+04 E0= -.17201540E+04  d E =-.172015E+04  mag=     0.0000
   9 F= -.17201577E+04 E0= -.17201577E+04  d E =-.172016E+04  mag=    -0.0000
  10 F= -.17201615E+04 E0= -.17201615E+04  d E =-.172016E+04  mag=    -0.0000
  11 F= -.17201620E+04 E0= -.17201620E+04  d E =-.172016E+04  mag=     0.0000
  12 F= -.17201713E+04 E0= -.17201713E+04  d E =-.172017E+04  mag=    -0.0000
  13 F= -.17201735E+04 E0= -.17201735E+04  d E =-.172017E+04  mag=    -0.0000
  14 F= -.17201766E+04 E0= -.17201766E+04  d E =-.172018E+04  mag=    -0.0000
  15 F= -.17201826E+04 E0= -.17201826E+04  d E =-.172018E+04  mag=    -0.0000
  16 F= -.17201863E+04 E0= -.17201863E+04  d E =-.172019E+04  mag=    -0.0000
  17 F= -.17201896E+04 E0= -.17201896E+04  d E =-.172019E+04  mag=    -0.0000
  18 F= -.17201961E+04 E0= -.17201961E+04  d E =-.172020E+04  mag=    -0.0000
  19 F= -.17202056E+04 E0= -.17202056E+04  d E =-.172021E+04  mag=     0.0000
  20 F= -.17202120E+04 E0= -.17202120E+04  d E =-.172021E+04  mag=     0.0000
  21 F= -.17202276E+04 E0= -.17202276E+04  d E =-.172023E+04  mag=     0.0000
  22 F= -.17202430E+04 E0= -.17202430E+04  d E =-.172024E+04  mag=     0.0000
  23 F= -.17202677E+04 E0= -.17202677E+04  d E =-.172027E+04  mag=     0.0000
  24 F= -.17202868E+04 E0= -.17202868E+04  d E =-.172029E+04  mag=    -0.0000
  25 F= -.17202837E+04 E0= -.17202837E+04  d E =-.172028E+04  mag=     0.0000
  26 F= -.17203098E+04 E0= -.17203098E+04  d E =-.172031E+04  mag=    -0.0000
  27 F= -.17203196E+04 E0= -.17203196E+04  d E =-.172032E+04  mag=     0.0000
  28 F= -.17203293E+04 E0= -.17203293E+04  d E =-.172033E+04  mag=     0.0000
  29 F= -.17203326E+04 E0= -.17203326E+04  d E =-.172033E+04  mag=     0.0000
  30 F= -.17203361E+04 E0= -.17203361E+04  d E =-.172034E+04  mag=     0.0000
   1 F= -.17203378E+04 E0= -.17203378E+04  d E =-.934411E-20  mag=     0.0000
   1 F= -.17202439E+04 E0= -.17202439E+04  d E =-.110513E-18  mag=    -0.0000
   1 F= -.17203409E+04 E0= -.17203409E+04  d E =-.210158E-21  mag=    -0.0000

       N       E                     dE             d eps       ncg     rms          rms(c)
...
DAV:  15    -0.172034165094E+04   -0.91789E-03   -0.25869E-02  1815   0.352E-01    0.301E-01
DAV:  16    -0.172034206358E+04   -0.41264E-03   -0.11901E-02  1500   0.179E-01    0.291E-01
DAV:  17    -0.172034188904E+04    0.17454E-03   -0.60396E-04  1125   0.541E-02    0.264E-01
DAV:  18    -0.172034125443E+04    0.63461E-03   -0.44252E-04   990   0.571E-02    0.210E-01
DAV:  19    -0.172034078379E+04    0.47064E-03   -0.13391E-03  1320   0.716E-02    0.156E-01
DAV:  20    -0.172034087786E+04   -0.94072E-04   -0.55642E-04  1125   0.429E-02
   1 F= -.17203409E+04 E0= -.17203409E+04  d E =-.210158E-21  mag=    -0.0000

  free  energy   TOTEN  =     -1720.34087786 eV
  energy  without entropy=    -1720.34087786  energy(sigma->0) =    -1720.34087786
```

It has 2 electrons more than the nominal charges would give. It started from PET-MAD's structure, with the bonds round one or two ions bent to hold the extra charge, slightly shaken. In 34 steps F fell by 1.33 eV, E0 ended at −1720.3409 eV, and the largest force ended at 0.045 eV/Å. The cell's moment is 0.00 μB, against 0.00 without the defect. The relaxation and the second sampling of k took 83 min of wall time on 60 CPU cores.

Its atoms are Mn 1 to 4, Br 5 to 52, Sr 53 to 57, Cs 58 to 73, Hg 74 to 75 and Pb 76 to 81. These are the relaxed atoms nearest to the defect, and any others that moved far, with the moments that VASP found in their spheres.

| Atom | From the defect (Å) | Offset x, y, z (Å) | Moved (Å) | Moment (μB) |
|---|---|---|---|---|
| Sr57 (the defect's) | 0.00 | 0.00 0.00 0.00 |  | 0.00 |
| Br29 | 3.07 | 1.09 2.78 0.70 | 0.46 | −0.03 |
| Br48 | 3.11 | −0.63 1.80 −2.46 | 0.64 | −0.01 |
| Br8 | 3.13 | 1.33 −1.42 −2.45 | 0.39 | 0.00 |
| Br30 | 3.13 | 2.94 −0.56 0.93 | 0.34 | −0.04 |
| Br28 | 3.18 | −2.53 −1.45 −1.27 | 0.97 | 0.00 |
| Br49 | 3.24 | −2.44 1.97 0.82 | 0.98 | 0.01 |
| Br10 | 3.36 | 0.11 −3.23 0.91 | 0.77 | 0.00 |
| Cs65 | 3.67 | −2.61 −1.32 2.22 | 1.89 | 0.00 |
| Br31 | 3.97 | 0.26 0.08 3.96 | 0.76 | −0.02 |
| Mn4 | 4.00 | −1.02 3.84 −0.52 | 0.14 | −4.57 |
| Sr56 | 4.23 | −1.25 −0.86 −3.95 | 0.18 | 0.00 |
| Cs63 | 4.29 | 3.21 1.85 −2.16 | 0.41 | 0.00 |
| Pb79 | 4.29 | 2.91 −3.12 −0.46 | 0.06 | −0.02 |
| Hg75 | 4.33 | 2.79 1.47 2.97 | 0.25 | −0.31 |
| Br43 | 5.75 | 0.66 5.37 −1.95 | 0.53 | −0.01 |
| Br36 | 5.95 | −1.38 −3.19 4.83 | 0.46 | 0.01 |
| Br39 | 6.03 | −1.35 5.72 1.32 | 0.48 | −0.02 |
| Br35 | 6.04 | −3.36 0.40 5.01 | 0.64 | 0.05 |
| Br6 | 6.14 | −5.91 −1.00 1.33 | 0.87 | 0.06 |
| Br46 | 6.20 | 0.29 0.23 −6.19 | 0.36 | 0.00 |
| Br21 | 6.37 | 2.67 3.90 4.27 | 0.32 | −0.06 |
| Br27 | 6.47 | −1.39 −3.57 −5.21 | 0.43 | 0.01 |
| Cs58 | 6.89 | 2.46 −3.28 −5.53 | 0.42 | 0.00 |
| Br42 | 6.92 | 2.57 3.68 −5.27 | 0.36 | 0.01 |

These pairs are much closer than any of their kind in the perfect crystal: Cs–Sr at 3.67 Å, Cs–Hg at 3.82 Å, Mn–Sr at 4.00 Å and Sr–Sr at 4.23 Å.

VASP's levels round the last filled one were these, in eV.

```
 spin component 1
 k-point     1 :       0.2300    0.2700    0.0000
  band No.  band energies     occupation
    340      -0.2285      1.00000
    341      -0.1460      1.00000
    342      -0.0944      1.00000
    343       0.0432      1.00000
    344       0.0960      1.00000
    345       1.3249      1.00000
    346       2.0157      0.00000
    347       3.7708      0.00000
    348       3.9186      0.00000
    349       4.1043      0.00000
    350       4.1333      0.00000
    351       4.1601      0.00000
 spin component 2
 k-point     1 :       0.2300    0.2700    0.0000
  band No.  band energies     occupation
    340      -0.2752      1.00000
    341      -0.2273      1.00000
    342      -0.0737      1.00000
    343       0.0412      1.00000
    344       0.1780      1.00000
    345       1.5322      1.00000
    346       1.8022      0.00000
    347       3.7677      0.00000
    348       3.9130      0.00000
    349       4.0576      0.00000
    350       4.1136      0.00000
    351       4.2093      0.00000
```

The mean potential at the atoms differs from the perfect cell's so that −0.129 eV is added to each, and the perfect cell's highest filled level, −0.026 eV, is taken away. The shares are from VASP's projections on the atoms.

| Spin | Band | Level (eV) | Filling | Atoms spanned | Largest shares |
|---|---|---|---|---|---|
| up | 345 | 1.22 | 1.00 | 4.7 | Hg74 43%, Br6 9%, Br45 9% |
| up | 346 | 1.91 | 0.00 | 4.4 | Hg75 45%, Br21 8%, Br11 7% |
| down | 345 | 1.43 | 1.00 | 5.2 | Hg75 41%, Br21 9%, Br30 7% |
| down | 346 | 1.70 | 0.00 | 4.7 | Hg74 43%, Br6 8%, Br45 8% |

E_defect − E_perfect = −1720.3409 − (−1702.6288) = −17.712 eV.

With the second sampling of k the same atoms gave this.

```
   1 F= -.17203482E+04 E0= -.17203482E+04  d E =-.201011E-16  mag=     0.0000
```

There the difference is −1720.3482 − (−1702.6527) = −17.695 eV. The error bar is √(0.017² + 0.002²), which is rounded to 0.02 eV.

Against the pure elements, with E_F = 0, E_f = −17.712 − (−14.832) = −2.88 ± 0.02 eV. It becomes −2.88 − (−7.10) = 4.22 eV when Br-rich and −2.88 − (−5.74) = 2.86 eV when Br-poor.

##### Charge −1

VASP printed this energy after each step of the relaxation, in eV, and then these last iterations.

```
   1 F= -.17170992E+04 E0= -.17170992E+04  d E =-.418959E-11  mag=     0.9980
   1 F= -.17179528E+04 E0= -.17179528E+04  d E =-.171795E+04  mag=    -0.9874
   2 F= -.17181337E+04 E0= -.17181337E+04  d E =-.171813E+04  mag=    -1.0102
   3 F= -.17182026E+04 E0= -.17182026E+04  d E =-.171820E+04  mag=    -1.0021
   4 F= -.17182634E+04 E0= -.17182634E+04  d E =-.171826E+04  mag=    -1.0008
   5 F= -.17182987E+04 E0= -.17182987E+04  d E =-.171830E+04  mag=    -1.0143
   6 F= -.17183221E+04 E0= -.17183221E+04  d E =-.171832E+04  mag=    -0.9993
   7 F= -.17183582E+04 E0= -.17183582E+04  d E =-.171836E+04  mag=    -1.0010
   8 F= -.17183759E+04 E0= -.17183759E+04  d E =-.171838E+04  mag=    -0.9980
   9 F= -.17184022E+04 E0= -.17184022E+04  d E =-.171840E+04  mag=    -1.0013
  10 F= -.17184289E+04 E0= -.17184289E+04  d E =-.171843E+04  mag=    -0.9991
  11 F= -.17184662E+04 E0= -.17184662E+04  d E =-.171847E+04  mag=    -1.0002
  12 F= -.17184786E+04 E0= -.17184786E+04  d E =-.171848E+04  mag=    -1.0035
  13 F= -.17185070E+04 E0= -.17185070E+04  d E =-.171851E+04  mag=    -1.0011
  14 F= -.17185222E+04 E0= -.17185222E+04  d E =-.171852E+04  mag=    -1.0031
  15 F= -.17185314E+04 E0= -.17185314E+04  d E =-.171853E+04  mag=    -1.0001
  16 F= -.17184683E+04 E0= -.17184683E+04  d E =-.171847E+04  mag=    -1.0001
  17 F= -.17185472E+04 E0= -.17185472E+04  d E =-.171855E+04  mag=    -1.0029
  18 F= -.17185303E+04 E0= -.17185303E+04  d E =-.171853E+04  mag=    -0.9963
  19 F= -.17185606E+04 E0= -.17185606E+04  d E =-.171856E+04  mag=    -1.0006
  20 F= -.17185699E+04 E0= -.17185699E+04  d E =-.171857E+04  mag=    -1.0013
  21 F= -.17185861E+04 E0= -.17185861E+04  d E =-.171859E+04  mag=    -0.9987
  22 F= -.17186139E+04 E0= -.17186139E+04  d E =-.171861E+04  mag=    -1.0007
  23 F= -.17186341E+04 E0= -.17186341E+04  d E =-.171863E+04  mag=    -1.0007
  24 F= -.17186598E+04 E0= -.17186598E+04  d E =-.171866E+04  mag=    -0.9994
  25 F= -.17186882E+04 E0= -.17186882E+04  d E =-.171869E+04  mag=    -1.0006
  26 F= -.17187222E+04 E0= -.17187222E+04  d E =-.171872E+04  mag=    -1.0005
  27 F= -.17187507E+04 E0= -.17187507E+04  d E =-.171875E+04  mag=    -0.9999
  28 F= -.17187756E+04 E0= -.17187756E+04  d E =-.171878E+04  mag=    -0.9998
  29 F= -.17187984E+04 E0= -.17187984E+04  d E =-.171880E+04  mag=    -1.0013
  30 F= -.17188146E+04 E0= -.17188146E+04  d E =-.171881E+04  mag=    -0.9999
  31 F= -.17188254E+04 E0= -.17188254E+04  d E =-.171883E+04  mag=    -0.9989
  32 F= -.17188319E+04 E0= -.17188319E+04  d E =-.171883E+04  mag=    -1.0000
  33 F= -.17188363E+04 E0= -.17188363E+04  d E =-.171884E+04  mag=    -0.9996
  34 F= -.17188408E+04 E0= -.17188408E+04  d E =-.171884E+04  mag=    -0.9999
  35 F= -.17188446E+04 E0= -.17188446E+04  d E =-.171884E+04  mag=    -0.9997
   1 F= -.17188465E+04 E0= -.17188465E+04  d E =-.681599E-50  mag=    -1.0000
   1 F= -.17188423E+04 E0= -.17188423E+04  d E =-.334339E-55  mag=    -1.0000
   1 F= -.17188521E+04 E0= -.17188521E+04  d E =-.517287E-52  mag=    -1.0000
   1 F= -.17188474E+04 E0= -.17188474E+04  d E =-.137822E-52  mag=    -1.0000
   1 F= -.17188476E+04 E0= -.17188476E+04  d E =-.488161E-54  mag=    -1.0000
   1 F= -.17188267E+04 E0= -.17188267E+04  d E =-.278184E-65  mag=    -0.9905
   1 F= -.17188662E+04 E0= -.17188662E+04  d E =-.111024E-52  mag=    -1.0000
   1 F= -.17188713E+04 E0= -.17188713E+04  d E =-.175063E-58  mag=    -1.0000
   1 F= -.17188744E+04 E0= -.17188744E+04  d E =-.102425E-59  mag=    -1.0000
   1 F= -.17188388E+04 E0= -.17188388E+04  d E =-.207063E-51  mag=    -1.0000
   1 F= -.17188934E+04 E0= -.17188934E+04  d E =-.181985E-51  mag=    -1.0000
   1 F= -.17189043E+04 E0= -.17189043E+04  d E =-.189987E-53  mag=    -1.0000
   1 F= -.17189043E+04 E0= -.17189043E+04  d E =-.180687E-60  mag=    -0.9997
   1 F= -.17189270E+04 E0= -.17189270E+04  d E =-.106611E-53  mag=    -1.0000
   1 F= -.17189268E+04 E0= -.17189268E+04  d E =-.775519E-50  mag=    -0.9834
   1 F= -.17189656E+04 E0= -.17189656E+04  d E =-.907525E-15  mag=    -1.0000
   1 F= -.17188255E+04 E0= -.17188255E+04  d E =-.202775E-17  mag=    -1.0007
   1 F= -.17188937E+04 E0= -.17188937E+04  d E =-.552284E-32  mag=     1.0001
   1 F= -.17189159E+04 E0= -.17189159E+04  d E =-.885539E-27  mag=     1.0000
   1 F= -.17189290E+04 E0= -.17189290E+04  d E =-.152301E-21  mag=     1.0000
   1 F= -.17189325E+04 E0= -.17189325E+04  d E =-.137680E-17  mag=     1.0000
   1 F= -.17189438E+04 E0= -.17189438E+04  d E =-.484963E-16  mag=     1.0000
   1 F= -.17189545E+04 E0= -.17189545E+04  d E =-.480684E-45  mag=     1.0000

       N       E                     dE             d eps       ncg     rms          rms(c)
...
DAV:  11    -0.171895570884E+04    0.33246E-01   -0.57465E-02  1650   0.768E-01    0.619E-01
DAV:  12    -0.171895210806E+04    0.36008E-02   -0.73597E-02  1860   0.520E-01    0.643E-01
DAV:  13    -0.171895448754E+04   -0.23795E-02   -0.27287E-02  1515   0.264E-01    0.371E-01
DAV:  14    -0.171895431743E+04    0.17011E-03   -0.38251E-03  1575   0.172E-01    0.403E-01
DAV:  15    -0.171895461915E+04   -0.30172E-03   -0.42160E-03  1590   0.976E-02    0.297E-01
DAV:  16    -0.171895445847E+04    0.16068E-03   -0.64512E-04  1170   0.601E-02
   1 F= -.17189545E+04 E0= -.17189545E+04  d E =-.480684E-45  mag=     1.0000

  free  energy   TOTEN  =     -1718.95445847 eV
  energy  without entropy=    -1718.95445847  energy(sigma->0) =    -1718.95445847
```

It has 3 electrons more than the nominal charges would give. It started from PET-MAD's structure, with the bonds round one or two ions bent to hold the extra charge, slightly shaken. In 59 steps F fell by 1.86 eV, E0 ended at −1718.9545 eV, and the largest force ended at 0.097 eV/Å. The cell's moment is 1.00 μB, against 0.00 without the defect. The relaxation and the second sampling of k took 121 min of wall time on 60 CPU cores.

Its atoms are Mn 1 to 4, Br 5 to 52, Sr 53 to 57, Cs 58 to 73, Hg 74 to 75 and Pb 76 to 81. These are the relaxed atoms nearest to the defect, and any others that moved far, with the moments that VASP found in their spheres.

| Atom | From the defect (Å) | Offset x, y, z (Å) | Moved (Å) | Moment (μB) |
|---|---|---|---|---|
| Sr57 (the defect's) | 0.00 | 0.00 0.00 0.00 |  | 0.00 |
| Br29 | 3.10 | 1.14 2.84 0.48 | 0.46 | 0.01 |
| Br28 | 3.19 | −2.42 −1.48 −1.47 | 0.94 | 0.00 |
| Br30 | 3.20 | 3.08 −0.46 0.73 | 0.38 | 0.05 |
| Br49 | 3.20 | −2.40 2.03 0.63 | 0.92 | −0.02 |
| Br8 | 3.22 | 1.41 −1.35 −2.56 | 0.50 | 0.00 |
| Br48 | 3.23 | −0.63 1.82 −2.59 | 0.55 | −0.01 |
| Br10 | 3.33 | 0.29 −3.20 0.85 | 0.87 | 0.00 |
| Br31 | 3.38 | 0.09 −0.09 3.37 | 1.21 | 0.07 |
| Cs65 | 3.89 | −2.97 −1.61 1.92 | 2.33 | 0.00 |
| Mn4 | 4.07 | −1.01 3.88 −0.70 | 0.13 | −4.56 |
| Hg75 | 4.15 | 2.67 1.48 2.82 | 0.40 | 0.35 |
| Pb79 | 4.34 | 3.04 −3.04 −0.62 | 0.18 | 0.02 |
| Sr56 | 4.34 | −1.13 −0.77 −4.12 | 0.15 | 0.00 |
| Cs63 | 4.45 | 3.14 2.00 −2.45 | 0.44 | 0.00 |
| Hg74 | 5.76 | −5.40 0.79 1.84 | 1.04 | 0.00 |
| Br35 | 5.77 | −3.33 0.38 4.70 | 0.59 | 0.02 |
| Br43 | 5.80 | 0.56 5.27 −2.36 | 0.48 | −0.01 |
| Br36 | 5.87 | −1.64 −3.27 4.59 | 0.70 | 0.02 |
| Br14 | 5.98 | −3.31 −4.92 0.73 | 0.79 | 0.00 |
| Br39 | 6.04 | −1.21 5.82 1.06 | 0.38 | −0.02 |
| Cs60 | 6.09 | −1.12 −5.54 −2.26 | 0.34 | 0.00 |
| Br47 | 6.10 | −3.13 4.79 −2.11 | 0.31 | −0.01 |
| Br21 | 6.28 | 2.61 3.96 4.12 | 0.45 | 0.07 |

These pairs are much closer than any of their kind in the perfect crystal: Cs–Hg at 3.42 Å, Cs–Sr at 3.89 Å, Cs–Pb at 3.93 Å and Hg–Cs at 3.94 Å.

VASP's levels round the last filled one were these, in eV.

```
 spin component 1
 k-point     1 :       0.2300    0.2700    0.0000
  band No.  band energies     occupation
    341      -0.1309      1.00000
    342      -0.0893      1.00000
    343       0.0251      1.00000
    344       0.1005      1.00000
    345       0.6742      1.00000
    346       1.4316      1.00000
    347       3.7194      0.00000
    348       3.8446      0.00000
    349       3.9500      0.00000
    350       3.9744      0.00000
    351       4.0203      0.00000
    352       4.1202      0.00000
 spin component 2
 k-point     1 :       0.2300    0.2700    0.0000
  band No.  band energies     occupation
    340      -0.2032      1.00000
    341      -0.1338      1.00000
    342      -0.0675      1.00000
    343       0.0369      1.00000
    344       0.1285      1.00000
    345       0.7726      1.00000
    346       1.8384      0.00000
    347       3.7239      0.00000
    348       3.8537      0.00000
    349       3.9424      0.00000
    350       3.9911      0.00000
    351       4.0365      0.00000
```

The mean potential at the atoms differs from the perfect cell's so that −0.148 eV is added to each, and the perfect cell's highest filled level, −0.026 eV, is taken away. The shares are from VASP's projections on the atoms.

| Spin | Band | Level (eV) | Filling | Atoms spanned | Largest shares |
|---|---|---|---|---|---|
| up | 345 | 0.55 | 1.00 | 4.5 | Hg74 44%, Br5 10%, Br7 9% |
| up | 346 | 1.31 | 1.00 | 4.9 | Hg75 41%, Br21 9%, Br11 9% |
| up | 347 | 3.60 | 0.00 | 8.6 | Pb80 26%, Pb77 17%, Mn4 9% |
| down | 345 | 0.65 | 1.00 | 4.9 | Hg74 40%, Br5 18%, Mn2 8% |
| down | 346 | 1.72 | 0.00 | 4.1 | Hg75 47%, Br21 9%, Br31 6% |

VASP's potentials at the atoms were these, in eV.

```
       1 -78.6617       2 -78.6643       3 -78.8924       4 -78.8122       5 -68.3438
       6 -68.4521       7 -68.2772       8 -69.0077       9 -68.6679      10 -68.8775
      11 -68.5831      12 -68.4181      13 -68.6677      14 -68.6675      15 -68.5347
      16 -68.2750      17 -68.8501      18 -68.9648      19 -68.7888      20 -68.5983
      21 -68.9184      22 -68.4810      23 -68.8509      24 -68.5905      25 -68.4057
      26 -68.6280      27 -68.5629      28 -68.6761      29 -68.8497      30 -69.1356
      31 -68.7912      32 -68.5989      33 -69.0858      34 -68.7351      35 -68.3289
      36 -68.7246      37 -68.8039      38 -68.8232      39 -68.5000      40 -68.5186
      41 -68.8082      42 -68.6425      43 -68.7080      44 -68.6476      45 -68.2843
      46 -68.4824      47 -68.9415      48 -68.8466      49 -68.6106      50 -68.6174
      51 -68.6097      52 -68.8189      53 -44.1361      54 -43.9772      55 -44.0273
      56 -44.0217      57 -44.7648      58 -54.9808      59 -54.8351      60 -54.9300
      61 -54.8577      62 -54.6963      63 -54.9101      64 -54.8075      65 -55.0948
      66 -54.9299      67 -54.9861      68 -54.9784      69 -55.0650      70 -54.9275
      71 -54.9653      72 -54.8090      73 -54.8753      74 -45.6315      75 -46.5653
      76-102.1904      77-102.3648      78-102.0570      79-102.3377      80-102.3494
      81-102.0615
```

Hg74, 5.8 Å away, lies 1.8 V from the far atoms' median. So the alignment leaves out Br7.

The point-charge model gives +0.127 eV for the images. Beyond 7.99 Å the 21 remaining far atoms' potentials differ from the model's by −0.165 V, with a scatter of 0.138 V. So E_corr = 0.127 − (−1)(−0.165) = −0.038 eV.

E_defect − E_perfect = −1718.9545 − (−1702.6288) = −16.326 eV.

With the second sampling of k the same atoms gave this.

```
   1 F= -.17189662E+04 E0= -.17189662E+04  d E =-.855400E-12  mag=     1.0000
```

There the difference is −1718.9662 − (−1702.6527) = −16.313 eV. The error bar is √(0.012² + 0.138² + 0.017²), which is rounded to 0.14 eV.

Against the pure elements, with E_F = 0, E_f = −16.326 + (−0.038) − (−14.832) + (−1)(0.128) = −1.66 ± 0.14 eV. It becomes −1.66 − (−7.10) = 5.44 eV when Br-rich and −1.66 − (−5.74) = 4.08 eV when Br-poor.

##### Its transition levels

Its lowest states cross where E_F = (−4.26 − (−5.56))/1 = 1.30 eV, from +2 to +1 and E_F = (−1.66 − (−4.26))/2 = 1.30 eV, from +1 to −1.

#### The Sr-on-Cs antisite, on site Cs4

##### Charge +1

VASP printed this energy after each step of the relaxation, in eV, and then these last iterations.

```
   1 F= -.16943507E+04 E0= -.16943507E+04  d E =-.206839E-44  mag=     0.0000
   1 F= -.16950018E+04 E0= -.16950018E+04  d E =-.169500E+04  mag=     0.0000
   2 F= -.16951604E+04 E0= -.16951604E+04  d E =-.169516E+04  mag=    -0.0000
   3 F= -.16952215E+04 E0= -.16952215E+04  d E =-.169522E+04  mag=    -0.0000
   4 F= -.16952984E+04 E0= -.16952984E+04  d E =-.169530E+04  mag=    -0.0000
   5 F= -.16953557E+04 E0= -.16953557E+04  d E =-.169536E+04  mag=     0.0000
   6 F= -.16953913E+04 E0= -.16953913E+04  d E =-.169539E+04  mag=    -0.0000
   7 F= -.16954316E+04 E0= -.16954316E+04  d E =-.169543E+04  mag=    -0.0000
   8 F= -.16954563E+04 E0= -.16954563E+04  d E =-.169546E+04  mag=     0.0000
   9 F= -.16954745E+04 E0= -.16954745E+04  d E =-.169547E+04  mag=    -0.0000
  10 F= -.16954845E+04 E0= -.16954845E+04  d E =-.169548E+04  mag=     0.0000
  11 F= -.16954896E+04 E0= -.16954896E+04  d E =-.169549E+04  mag=     0.0000
  12 F= -.16954930E+04 E0= -.16954930E+04  d E =-.169549E+04  mag=     0.0000
  13 F= -.16954935E+04 E0= -.16954935E+04  d E =-.169549E+04  mag=     0.0000
  14 F= -.16954952E+04 E0= -.16954952E+04  d E =-.169550E+04  mag=    -0.0000
  15 F= -.16954970E+04 E0= -.16954970E+04  d E =-.169550E+04  mag=    -0.0000
  16 F= -.16954970E+04 E0= -.16954970E+04  d E =-.169550E+04  mag=    -0.0000
   1 F= -.16954929E+04 E0= -.16954929E+04  d E =-.976399E-26  mag=    -0.0000

       N       E                     dE             d eps       ncg     rms          rms(c)
DAV:   1    -0.169549287567E+04   -0.16955E+04   -0.10532E-03   915   0.398E-02    0.139E-02
DAV:   2    -0.169549288264E+04   -0.69684E-05   -0.71873E-05   900   0.194E-02    0.125E-02
DAV:   3    -0.169549288513E+04   -0.24937E-05   -0.25339E-05   900   0.124E-02
   1 F= -.16954929E+04 E0= -.16954929E+04  d E =-.976399E-26  mag=    -0.0000

  free  energy   TOTEN  =     -1695.49288513 eV
  energy  without entropy=    -1695.49288513  energy(sigma->0) =    -1695.49288513
```

At this charge every ion could keep its nominal one. It started from the perfect crystal's positions, slightly shaken. In 18 steps F fell by 1.14 eV, E0 ended at −1695.4929 eV, and the largest force ended at 0.035 eV/Å. The cell's moment is 0.00 μB, against 0.00 without the defect. The relaxation and the second sampling of k took 53 min of wall time on 60 CPU cores.

Its atoms are Mn 1 to 4, Br 5 to 52, Sr 53 to 57, Cs 58 to 72, Hg 73 to 74 and Pb 75 to 80. These are the relaxed atoms nearest to the defect, and any others that moved far, with the moments that VASP found in their spheres.

| Atom | From the defect (Å) | Offset x, y, z (Å) | Moved (Å) | Moment (μB) |
|---|---|---|---|---|
| Sr57 (the defect's) | 0.00 | 0.00 0.00 0.00 | 0.41 | 0.00 |
| Br46 | 3.15 | 1.26 1.22 2.62 | 1.02 | 0.00 |
| Br40 | 3.17 | −1.41 2.80 0.45 | 0.99 | 0.00 |
| Br5 | 3.18 | 1.73 −0.53 −2.62 | 0.28 | −0.01 |
| Br11 | 3.20 | −1.85 −2.54 0.62 | 0.46 | 0.01 |
| Br25 | 3.21 | −1.91 −0.35 −2.56 | 0.41 | −0.01 |
| Br7 | 3.22 | 1.77 −2.60 0.68 | 0.42 | 0.01 |
| Br15 | 4.18 | 0.16 2.82 −3.08 | 0.31 | −0.02 |
| Br45 | 4.18 | 4.15 0.47 0.14 | 0.33 | 0.00 |
| Mn2 | 4.41 | −0.06 0.50 −4.38 | 0.04 | −4.57 |
| Br21 | 4.48 | −4.45 0.28 0.43 | 0.38 | 0.00 |
| Br27 | 4.51 | −0.23 −2.11 3.97 | 0.37 | 0.02 |
| Mn1 | 4.53 | −0.11 −4.01 2.11 | 0.06 | 4.58 |
| Hg73 | 4.58 | 4.06 −1.80 −1.15 | 0.15 | 0.00 |
| Br12 | 6.07 | −0.10 −6.06 0.39 | 0.30 | 0.01 |
| Br42 | 7.34 | 3.64 5.01 3.93 | 0.38 | 0.00 |
| Br18 | 7.39 | −3.75 5.29 3.55 | 0.39 | 0.00 |

VASP's levels round the last filled one were these, in eV.

```
 spin component 1
 k-point     1 :       0.2300    0.2700    0.0000
  band No.  band energies     occupation
    335      -0.4029      1.00000
    336      -0.3552      1.00000
    337      -0.3270      1.00000
    338      -0.2903      1.00000
    339      -0.1555      1.00000
    340      -0.0812      1.00000
    341       1.9938      0.00000
    342       2.1841      0.00000
    343       3.6728      0.00000
    344       3.7292      0.00000
    345       3.9100      0.00000
    346       3.9640      0.00000
 spin component 2
 k-point     1 :       0.2300    0.2700    0.0000
  band No.  band energies     occupation
    335      -0.4026      1.00000
    336      -0.3619      1.00000
    337      -0.3121      1.00000
    338      -0.2774      1.00000
    339      -0.1554      1.00000
    340      -0.0731      1.00000
    341       1.9909      0.00000
    342       2.1866      0.00000
    343       3.6719      0.00000
    344       3.7299      0.00000
    345       3.9159      0.00000
    346       3.9609      0.00000
```

The mean potential at the atoms differs from the perfect cell's so that +0.010 eV is added to each, and the perfect cell's highest filled level, −0.026 eV, is taken away. The shares are from VASP's projections on the atoms.

| Spin | Band | Level (eV) | Filling | Atoms spanned | Largest shares |
|---|---|---|---|---|---|
| up | 340 | −0.04 | 1.00 | 29.8 | Mn3 10%, Mn1 5%, Br37 5% |
| up | 341 | 2.03 | 0.00 | 9.8 | Hg73 22%, Hg74 19%, Br6 5% |
| down | 340 | −0.04 | 1.00 | 27.9 | Mn4 11%, Br47 5%, Mn2 5% |
| down | 341 | 2.03 | 0.00 | 9.9 | Hg73 23%, Hg74 18%, Br6 6% |

VASP's potentials at the atoms were these, in eV.

```
       1 -79.0568       2 -79.0548       3 -79.0444       4 -79.0334       5 -69.0388
       6 -69.3954       7 -68.9872       8 -68.5673       9 -69.0243      10 -68.5253
      11 -69.0242      12 -68.7042      13 -68.8892      14 -68.5699      15 -68.6560
      16 -68.6592      17 -68.9033      18 -69.0313      19 -68.9143      20 -68.5607
      21 -69.3086      22 -68.6479      23 -68.9387      24 -68.7190      25 -68.9795
      26 -68.5793      27 -68.6007      28 -68.5138      29 -68.7960      30 -69.4072
      31 -68.7935      32 -68.5685      33 -69.0253      34 -68.5174      35 -68.8595
      36 -68.6553      37 -68.8858      38 -68.5649      39 -68.6113      40 -68.8124
      41 -68.9143      42 -69.0383      43 -68.8797      44 -68.6142      45 -69.3335
      46 -68.8165      47 -68.9017      48 -68.6139      49 -68.8003      50 -68.6200
      51 -68.6147      52 -68.5278      53 -43.9951      54 -43.9755      55 -44.0126
      56 -43.9999      57 -45.0452      58 -54.9590      59 -54.9534      60 -54.9465
      61 -55.0891      62 -54.9644      63 -54.9461      64 -54.9184      65 -54.9194
      66 -54.9200      67 -55.0012      68 -54.9391      69 -55.1602      70 -54.9147
      71 -55.0032      72 -54.9295      73 -47.6425      74 -47.6357      75-102.2484
      76-102.5147      77-102.3137      78-102.2590      79-102.5151      80-102.3208
```

The point-charge model gives +0.127 eV for the images. Beyond 7.99 Å the 23 far atoms' potentials differ from the model's by +0.026 V, with a scatter of 0.042 V. So E_corr = 0.127 − (+1)(0.026) = +0.102 eV.

E_defect − E_perfect = −1695.4929 − (−1702.6288) = 7.136 eV.

With the second sampling of k the same atoms gave this.

```
   1 F= -.16955141E+04 E0= -.16955141E+04  d E =-.517863E-44  mag=    -0.0000
```

There the difference is −1695.5141 − (−1702.6527) = 7.139 eV. The error bar is √(0.003² + 0.042² + 0.007²), which is rounded to 0.04 eV.

Against the pure elements, with E_F = 0, E_f = 7.136 + (0.102) + (−24.561) − (−14.832) + (+1)(0.128) = −2.36 ± 0.04 eV. It becomes −2.36 + (−4.00) − (−7.10) = 0.73 eV when Br-rich and −2.36 + (−3.30) − (−5.74) = 0.08 eV when Br-poor.

##### Charge 0

VASP printed this energy after each step of the relaxation, in eV, and then these last iterations.

```
   1 F= -.16931028E+04 E0= -.16931028E+04  d E =-.286838E-12  mag=     1.0009
   1 F= -.16934133E+04 E0= -.16934133E+04  d E =-.169341E+04  mag=    -0.9995
   2 F= -.16935222E+04 E0= -.16935222E+04  d E =-.169352E+04  mag=    -1.0013
   3 F= -.16935599E+04 E0= -.16935599E+04  d E =-.169356E+04  mag=    -1.0011
   4 F= -.16936070E+04 E0= -.16936070E+04  d E =-.169361E+04  mag=    -0.9987
   5 F= -.16936505E+04 E0= -.16936505E+04  d E =-.169365E+04  mag=    -1.0013
   6 F= -.16936793E+04 E0= -.16936793E+04  d E =-.169368E+04  mag=    -1.0008
   7 F= -.16936939E+04 E0= -.16936939E+04  d E =-.169369E+04  mag=    -1.0005
   8 F= -.16936997E+04 E0= -.16936997E+04  d E =-.169370E+04  mag=    -0.9995
   9 F= -.16937001E+04 E0= -.16937001E+04  d E =-.169370E+04  mag=    -0.9998
  10 F= -.16937057E+04 E0= -.16937057E+04  d E =-.169371E+04  mag=    -1.0000
  11 F= -.16937061E+04 E0= -.16937061E+04  d E =-.169371E+04  mag=    -0.9997
  12 F= -.16937071E+04 E0= -.16937071E+04  d E =-.169371E+04  mag=    -0.9997
  13 F= -.16937090E+04 E0= -.16937090E+04  d E =-.169371E+04  mag=    -0.9999
  14 F= -.16937113E+04 E0= -.16937113E+04  d E =-.169371E+04  mag=    -1.0003
  15 F= -.16937121E+04 E0= -.16937121E+04  d E =-.169371E+04  mag=    -1.0001
  16 F= -.16937130E+04 E0= -.16937130E+04  d E =-.169371E+04  mag=    -1.0003
  17 F= -.16937129E+04 E0= -.16937129E+04  d E =-.169371E+04  mag=    -1.0001
  18 F= -.16937143E+04 E0= -.16937143E+04  d E =-.169371E+04  mag=    -1.0004
  19 F= -.16935803E+04 E0= -.16935803E+04  d E =-.169358E+04  mag=    -0.9997
  20 F= -.16937157E+04 E0= -.16937157E+04  d E =-.169372E+04  mag=    -1.0001
  21 F= -.16937110E+04 E0= -.16937110E+04  d E =-.169371E+04  mag=    -0.9994
   1 F= -.16937110E+04 E0= -.16937110E+04  d E =-.993174E-40  mag=    -1.0000

       N       E                     dE             d eps       ncg     rms          rms(c)
DAV:   1    -0.169371097317E+04   -0.16937E+04   -0.64125E-04  1260   0.834E-02    0.366E-02
DAV:   2    -0.169371100353E+04   -0.30354E-04   -0.42305E-04  1095   0.363E-02    0.303E-02
DAV:   3    -0.169371099585E+04    0.76730E-05   -0.32520E-05   810   0.167E-02    0.264E-02
DAV:   4    -0.169371096224E+04    0.33619E-04   -0.49931E-05   855   0.260E-02
   1 F= -.16937110E+04 E0= -.16937110E+04  d E =-.993174E-40  mag=    -1.0000

  free  energy   TOTEN  =     -1693.71096224 eV
  energy  without entropy=    -1693.71096224  energy(sigma->0) =    -1693.71096224
```

It has 1 electron more than the nominal charges would give. It started from PET-MAD's structure, with the bonds round one or two ions bent to hold the extra charge, slightly shaken. In 23 steps F fell by 0.61 eV, E0 ended at −1693.7110 eV, and the largest force ended at 0.073 eV/Å. The cell's moment is −1.00 μB, against 0.00 without the defect. The relaxation and the second sampling of k took 62 min of wall time on 60 CPU cores.

Its atoms are Mn 1 to 4, Br 5 to 52, Sr 53 to 57, Cs 58 to 72, Hg 73 to 74 and Pb 75 to 80. These are the relaxed atoms nearest to the defect, and any others that moved far, with the moments that VASP found in their spheres.

| Atom | From the defect (Å) | Offset x, y, z (Å) | Moved (Å) | Moment (μB) |
|---|---|---|---|---|
| Sr57 (the defect's) | 0.00 | 0.00 0.00 0.00 | 0.58 | 0.00 |
| Br11 | 3.16 | −1.45 −2.79 0.28 | 0.12 | −0.01 |
| Br40 | 3.19 | −0.78 3.08 0.31 | 0.88 | 0.00 |
| Br25 | 3.21 | −1.43 −0.20 −2.87 | 0.36 | −0.03 |
| Br46 | 3.21 | 1.80 1.23 2.35 | 1.18 | 0.00 |
| Br5 | 3.27 | 2.09 −0.15 −2.51 | 0.69 | −0.01 |
| Br7 | 3.27 | 2.16 −2.41 0.48 | 0.46 | 0.01 |
| Br21 | 3.47 | −3.42 0.41 0.42 | 0.40 | −0.06 |
| Br27 | 4.11 | 0.02 −1.90 3.64 | 0.41 | 0.02 |
| Mn1 | 4.34 | 0.35 −3.90 1.87 | 0.03 | 4.56 |
| Hg74 | 4.40 | −3.81 −1.71 −1.40 | 0.20 | −0.33 |
| Mn2 | 4.64 | 0.41 0.66 −4.57 | 0.06 | −4.58 |
| Br15 | 4.70 | 0.47 3.11 −3.49 | 0.45 | −0.02 |
| Cs72 | 4.78 | 0.27 −3.83 −2.85 | 0.17 | 0.00 |
| Br45 | 5.01 | 4.97 0.58 0.03 | 0.62 | 0.00 |
| Br24 | 6.15 | 0.46 −1.70 −5.89 | 0.39 | −0.02 |
| Br6 | 6.18 | 4.02 −3.72 −2.85 | 0.35 | 0.00 |
| Br13 | 6.36 | −1.59 −5.27 3.20 | 0.36 | 0.01 |
| Br19 | 6.80 | 2.41 1.42 −6.20 | 0.36 | −0.01 |
| Br18 | 7.26 | −3.40 5.52 3.26 | 0.38 | 0.00 |
| Br42 | 7.45 | 3.91 5.15 3.70 | 0.54 | 0.00 |
| Br48 | 7.48 | 0.56 3.35 6.66 | 0.30 | −0.02 |
| Br36 | 7.65 | 0.22 7.63 0.55 | 0.31 | 0.01 |

These pairs are much closer than any of their kind in the perfect crystal: Mn–Sr at 4.34 Å.

VASP's levels round the last filled one were these, in eV.

```
 spin component 1
 k-point     1 :       0.2300    0.2700    0.0000
  band No.  band energies     occupation
    335      -0.4175      1.00000
    336      -0.3316      1.00000
    337      -0.2855      1.00000
    338      -0.2307      1.00000
    339      -0.1415      1.00000
    340       0.0108      1.00000
    341       1.9128      0.00000
    342       2.1666      0.00000
    343       3.6708      0.00000
    344       3.7353      0.00000
    345       3.8683      0.00000
    346       4.0027      0.00000
 spin component 2
 k-point     1 :       0.2300    0.2700    0.0000
  band No.  band energies     occupation
    336      -0.3536      1.00000
    337      -0.3055      1.00000
    338      -0.2688      1.00000
    339      -0.1384      1.00000
    340      -0.0209      1.00000
    341       1.5246      1.00000
    342       2.1068      0.00000
    343       3.6580      0.00000
    344       3.7303      0.00000
    345       3.8588      0.00000
    346       4.0131      0.00000
    347       4.0678      0.00000
```

The mean potential at the atoms differs from the perfect cell's so that −0.015 eV is added to each, and the perfect cell's highest filled level, −0.026 eV, is taken away. The shares are from VASP's projections on the atoms.

| Spin | Band | Level (eV) | Filling | Atoms spanned | Largest shares |
|---|---|---|---|---|---|
| up | 340 | 0.02 | 1.00 | 24 | Pb78 8%, Br33 8%, Pb79 7% |
| up | 341 | 1.92 | 0.00 | 6.6 | Hg74 35%, Hg73 10%, Br30 7% |
| down | 341 | 1.54 | 1.00 | 5 | Hg74 42%, Br30 9%, Br21 8% |
| down | 342 | 2.12 | 0.00 | 5.3 | Hg73 40%, Br6 9%, Br45 8% |

E_defect − E_perfect = −1693.7110 − (−1702.6288) = 8.918 eV.

With the second sampling of k the same atoms gave this.

```
   1 F= -.16937184E+04 E0= -.16937184E+04  d E =-.602271E-33  mag=    -1.0000
```

There the difference is −1693.7184 − (−1702.6527) = 8.934 eV. The error bar is √(0.017² + 0.011²), which is rounded to 0.02 eV.

Against the pure elements, with E_F = 0, E_f = 8.918 + (−24.561) − (−14.832) = −0.81 ± 0.02 eV. It becomes −0.81 + (−4.00) − (−7.10) = 2.29 eV when Br-rich and −0.81 + (−3.30) − (−5.74) = 1.63 eV when Br-poor.

##### Charge −1

VASP printed this energy after each step of the relaxation, in eV, and then these last iterations.

```
   1 F= -.16897565E+04 E0= -.16897565E+04  d E =-.298401E-09  mag=    -0.0004
   1 F= -.16909483E+04 E0= -.16909483E+04  d E =-.169095E+04  mag=     0.0000
   2 F= -.16913990E+04 E0= -.16913990E+04  d E =-.169140E+04  mag=     0.0000
   3 F= -.16915236E+04 E0= -.16915236E+04  d E =-.169152E+04  mag=    -0.0000
   4 F= -.16915913E+04 E0= -.16915913E+04  d E =-.169159E+04  mag=     0.0000
   5 F= -.16916633E+04 E0= -.16916633E+04  d E =-.169166E+04  mag=    -0.0000
   6 F= -.16917201E+04 E0= -.16917201E+04  d E =-.169172E+04  mag=    -0.0000
   7 F= -.16917915E+04 E0= -.16917915E+04  d E =-.169179E+04  mag=    -0.0000
   8 F= -.16918307E+04 E0= -.16918307E+04  d E =-.169183E+04  mag=    -0.0000
   9 F= -.16918744E+04 E0= -.16918744E+04  d E =-.169187E+04  mag=     0.0000
  10 F= -.16918984E+04 E0= -.16918984E+04  d E =-.169190E+04  mag=     0.0000
  11 F= -.16919136E+04 E0= -.16919136E+04  d E =-.169191E+04  mag=    -0.0000
  12 F= -.16919228E+04 E0= -.16919228E+04  d E =-.169192E+04  mag=     0.0000
  13 F= -.16919257E+04 E0= -.16919257E+04  d E =-.169193E+04  mag=     0.0000
  14 F= -.16919319E+04 E0= -.16919319E+04  d E =-.169193E+04  mag=     0.0000
  15 F= -.16919351E+04 E0= -.16919351E+04  d E =-.169194E+04  mag=     0.0000
  16 F= -.16919363E+04 E0= -.16919363E+04  d E =-.169194E+04  mag=    -0.0000
  17 F= -.16919368E+04 E0= -.16919368E+04  d E =-.169194E+04  mag=    -0.0000
   1 F= -.16919371E+04 E0= -.16919371E+04  d E =-.229642E-34  mag=    -0.0000

       N       E                     dE             d eps       ncg     rms          rms(c)
...
DAV:   4    -0.169193799710E+04    0.41745E-01   -0.25132E-01  1620   0.850E-01    0.384E-01
DAV:   5    -0.169194129192E+04   -0.32948E-02   -0.56091E-02  1785   0.414E-01    0.507E-01
DAV:   6    -0.169193936571E+04    0.19262E-02   -0.60592E-03  1530   0.180E-01    0.243E-01
DAV:   7    -0.169193766186E+04    0.17038E-02   -0.42171E-03  1800   0.141E-01    0.127E-01
DAV:   8    -0.169193718784E+04    0.47402E-03   -0.18400E-03  1605   0.877E-02    0.799E-02
DAV:   9    -0.169193714411E+04    0.43725E-04   -0.62476E-04  1230   0.438E-02
   1 F= -.16919371E+04 E0= -.16919371E+04  d E =-.229642E-34  mag=    -0.0000

  free  energy   TOTEN  =     -1691.93714411 eV
  energy  without entropy=    -1691.93714411  energy(sigma->0) =    -1691.93714411
```

It has 2 electrons more than the nominal charges would give. It started from the perfect crystal's positions, with the bonds round one or two ions bent to hold the extra charge, slightly shaken. In 19 steps F fell by 2.18 eV, E0 ended at −1691.9371 eV, and the largest force ended at 0.024 eV/Å. The cell's moment is 0.00 μB, against 0.00 without the defect. The relaxation and the second sampling of k took 47 min of wall time on 60 CPU cores.

Its atoms are Mn 1 to 4, Br 5 to 52, Sr 53 to 57, Cs 58 to 72, Hg 73 to 74 and Pb 75 to 80. These are the relaxed atoms nearest to the defect, and any others that moved far, with the moments that VASP found in their spheres.

| Atom | From the defect (Å) | Offset x, y, z (Å) | Moved (Å) | Moment (μB) |
|---|---|---|---|---|
| Sr57 (the defect's) | 0.00 | 0.00 0.00 0.00 | 0.44 | 0.00 |
| Br5 | 3.14 | 1.75 −0.35 −2.58 | 0.41 | 0.01 |
| Br46 | 3.15 | 1.36 1.22 2.56 | 1.10 | 0.00 |
| Br11 | 3.15 | −1.77 −2.54 0.59 | 0.38 | −0.01 |
| Br40 | 3.16 | −1.28 2.86 0.37 | 1.03 | 0.00 |
| Br7 | 3.17 | 1.79 −2.51 0.71 | 0.46 | 0.03 |
| Br25 | 3.17 | −1.80 −0.20 −2.60 | 0.46 | −0.03 |
| Mn2 | 4.41 | 0.03 0.61 −4.37 | 0.08 | −4.57 |
| Br21 | 4.43 | −4.37 0.49 0.53 | 0.44 | −0.04 |
| Br15 | 4.43 | 0.28 3.02 −3.23 | 0.45 | −0.02 |
| Mn1 | 4.44 | −0.03 −3.92 2.08 | 0.07 | 4.57 |
| Br45 | 4.49 | 4.42 0.74 0.19 | 0.53 | 0.04 |
| Br27 | 4.49 | −0.25 −2.05 3.99 | 0.48 | 0.02 |
| Hg73 | 4.63 | 4.12 −1.70 −1.24 | 0.13 | 0.29 |
| Hg74 | 4.65 | −4.13 −1.77 −1.17 | 0.15 | −0.29 |
| Br12 | 5.98 | 0.06 −5.97 0.30 | 0.35 | 0.02 |
| Br24 | 6.01 | −0.06 −1.73 −5.76 | 0.32 | −0.02 |
| Br30 | 6.15 | −3.72 −3.99 −2.85 | 0.35 | −0.05 |
| Br6 | 6.20 | 3.79 −4.06 −2.76 | 0.30 | 0.05 |
| Br19 | 6.53 | 2.01 1.32 −6.07 | 0.36 | −0.01 |
| Br13 | 6.56 | −1.99 −5.30 3.33 | 0.37 | 0.01 |
| Br18 | 7.40 | −3.61 5.46 3.45 | 0.49 | 0.00 |
| Br42 | 7.42 | 3.64 5.03 4.06 | 0.56 | 0.00 |
| Br48 | 7.55 | 0.20 3.31 6.78 | 0.36 | −0.02 |
| Br36 | 7.58 | −0.21 7.54 0.75 | 0.36 | 0.02 |

VASP's levels round the last filled one were these, in eV.

```
 spin component 1
 k-point     1 :       0.2300    0.2700    0.0000
  band No.  band energies     occupation
    336      -0.3225      1.00000
    337      -0.2658      1.00000
    338      -0.1861      1.00000
    339      -0.0586      1.00000
    340       0.0288      1.00000
    341       1.5511      1.00000
    342       1.9980      0.00000
    343       3.6899      0.00000
    344       3.7478      0.00000
    345       4.0111      0.00000
    346       4.1076      0.00000
    347       4.1549      0.00000
 spin component 2
 k-point     1 :       0.2300    0.2700    0.0000
  band No.  band energies     occupation
    336      -0.3351      1.00000
    337      -0.2409      1.00000
    338      -0.1937      1.00000
    339      -0.0608      1.00000
    340       0.0357      1.00000
    341       1.5523      1.00000
    342       1.9972      0.00000
    343       3.6897      0.00000
    344       3.7478      0.00000
    345       4.0214      0.00000
    346       4.1177      0.00000
    347       4.1414      0.00000
```

The mean potential at the atoms differs from the perfect cell's so that −0.041 eV is added to each, and the perfect cell's highest filled level, −0.026 eV, is taken away. The shares are from VASP's projections on the atoms.

| Spin | Band | Level (eV) | Filling | Atoms spanned | Largest shares |
|---|---|---|---|---|---|
| up | 341 | 1.54 | 1.00 | 5.3 | Hg73 41%, Br6 8%, Br45 7% |
| up | 342 | 1.98 | 0.00 | 5 | Hg74 42%, Br30 7%, Br21 6% |
| down | 341 | 1.54 | 1.00 | 5.4 | Hg74 40%, Br30 8%, Br21 7% |
| down | 342 | 1.98 | 0.00 | 5.1 | Hg73 42%, Br6 7%, Br45 6% |

VASP's potentials at the atoms were these, in eV.

```
       1 -78.9933       2 -79.0051       3 -78.9061       4 -78.9034       5 -69.0339
       6 -68.8948       7 -68.9141       8 -68.6232       9 -68.9181      10 -68.5587
      11 -69.0166      12 -68.7446      13 -68.9542      14 -68.6266      15 -68.6959
      16 -68.6632      17 -68.9825      18 -68.9112      19 -68.9673      20 -68.6075
      21 -68.8223      22 -68.6795      23 -68.9974      24 -68.7576      25 -68.9302
      26 -68.5914      27 -68.6682      28 -68.5545      29 -68.6644      30 -68.9037
      31 -68.7193      32 -68.6158      33 -68.9180      34 -68.5736      35 -68.6623
      36 -68.6752      37 -68.9392      38 -68.6144      39 -68.6041      40 -68.8730
      41 -68.9789      42 -68.8810      43 -68.9230      44 -68.6546      45 -68.7887
      46 -68.8608      47 -68.9740      48 -68.6634      49 -68.6964      50 -68.6643
      51 -68.6268      52 -68.5760      53 -43.9933      54 -43.9924      55 -44.0308
      56 -44.0447      57 -44.9828      58 -55.0612      59 -55.0363      60 -55.0670
      61 -55.1729      62 -55.0780      63 -55.0116      64 -54.9843      65 -54.9689
      66 -54.9711      67 -55.1203      68 -55.0086      69 -55.1863      70 -54.9623
      71 -55.1290      72 -55.0209      73 -46.4656      74 -46.4894      75-102.0872
      76-102.4128      77-102.1463      78-102.0869      79-102.4115      80-102.1409
```

The point-charge model gives +0.127 eV for the images. Beyond 7.99 Å the 24 far atoms' potentials differ from the model's by −0.080 V, with a scatter of 0.083 V. So E_corr = 0.127 − (−1)(−0.080) = +0.048 eV.

E_defect − E_perfect = −1691.9371 − (−1702.6288) = 10.692 eV.

With the second sampling of k the same atoms gave this.

```
   1 F= -.16919140E+04 E0= -.16919140E+04  d E =-.532990E-32  mag=    -0.0000
```

There the difference is −1691.9140 − (−1702.6527) = 10.739 eV. The error bar is √(0.047² + 0.083² + 0.003²), which is rounded to 0.10 eV.

Against the pure elements, with E_F = 0, E_f = 10.692 + (0.048) + (−24.561) − (−14.832) + (−1)(0.128) = 0.88 ± 0.10 eV. It becomes 0.88 + (−4.00) − (−7.10) = 3.98 eV when Br-rich and 0.88 + (−3.30) − (−5.74) = 3.33 eV when Br-poor.

##### Its transition levels

Its lowest states cross where E_F = (−0.81 − (−2.36))/1 = 1.55 eV, from +1 to 0 and E_F = (0.88 − (−0.81))/1 = 1.69 eV, from 0 to −1.

#### The Sr-on-Mn antisite, on site Mn1

##### Charge +2, started with one Pb oxidised by two

VASP printed this energy after each step of the relaxation, in eV, and then these last iterations.

```
   1 F= -.17063020E+04 E0= -.17062969E+04  d E =-.102014E-01  mag=    -3.6542
   1 F= -.17064792E+04 E0= -.17064766E+04  d E =-.170648E+04  mag=    -3.2168
   2 F= -.17065198E+04 E0= -.17065197E+04  d E =-.170652E+04  mag=    -3.0085
   3 F= -.17065322E+04 E0= -.17065322E+04  d E =-.170653E+04  mag=    -2.9973
   4 F= -.17065348E+04 E0= -.17065348E+04  d E =-.170653E+04  mag=    -3.0012
   5 F= -.17065351E+04 E0= -.17065351E+04  d E =-.170654E+04  mag=    -3.0034
   6 F= -.17065367E+04 E0= -.17065367E+04  d E =-.170654E+04  mag=    -2.9977
   7 F= -.17065371E+04 E0= -.17065371E+04  d E =-.170654E+04  mag=    -2.9969
   8 F= -.17065373E+04 E0= -.17065373E+04  d E =-.170654E+04  mag=    -2.9987
   9 F= -.17065375E+04 E0= -.17065375E+04  d E =-.170654E+04  mag=    -3.0008
  10 F= -.17065372E+04 E0= -.17065372E+04  d E =-.170654E+04  mag=    -2.9992
  11 F= -.17065377E+04 E0= -.17065377E+04  d E =-.170654E+04  mag=    -2.9991
  12 F= -.17065375E+04 E0= -.17065375E+04  d E =-.170654E+04  mag=    -3.0004
   1 F= -.17065382E+04 E0= -.17065382E+04  d E =-.513451E-05  mag=    -3.0001

       N       E                     dE             d eps       ncg     rms          rms(c)
...
DAV:   5    -0.170654093684E+04   -0.24764E-02   -0.46283E-02  1728   0.417E-01    0.442E-01
DAV:   6    -0.170654024999E+04    0.68685E-03   -0.40873E-03  1608   0.137E-01    0.301E-01
DAV:   7    -0.170653950113E+04    0.74886E-03   -0.82666E-04  1136   0.736E-02    0.257E-01
DAV:   8    -0.170653823145E+04    0.12697E-02   -0.27973E-03  1400   0.139E-01    0.867E-02
DAV:   9    -0.170653823843E+04   -0.69863E-05   -0.16270E-03  1464   0.642E-02    0.767E-02
DAV:  10    -0.170653819077E+04    0.47664E-04   -0.13565E-04   784   0.290E-02
   1 F= -.17065382E+04 E0= -.17065382E+04  d E =-.513451E-05  mag=    -3.0001

  free  energy   TOTEN  =     -1706.53819077 eV
  energy  without entropy=    -1706.53818563  energy(sigma->0) =    -1706.53818820
```

It started from the atoms of charge 0, with that cation's neighbours drawn in. In 14 steps F fell by 0.24 eV, E0 ended at −1706.5382 eV, and the largest force ended at 0.025 eV/Å. The cell's moment is −3.00 μB, against 0.00 without the defect. The relaxation and the second sampling of k took 136 min of wall time on 16 CPU cores.

Its atoms are Mn 1 to 3, Br 4 to 51, Sr 52 to 56, Cs 57 to 72, Hg 73 to 74 and Pb 75 to 80. These are the relaxed atoms nearest to the defect, and any others that moved far, with the moments that VASP found in their spheres.

| Atom | From the defect (Å) | Offset x, y, z (Å) | Moved (Å) | Moment (μB) |
|---|---|---|---|---|
| Sr54 (the defect's) | 0.00 | 0.00 0.00 0.00 | 0.03 | 0.00 |
| Br50 | 2.91 | 0.00 2.28 1.81 | 0.23 | 0.00 |
| Br35 | 2.92 | −0.04 −2.45 −1.58 | 0.22 | 0.00 |
| Br30 | 2.94 | 2.12 1.18 −1.65 | 0.30 | 0.00 |
| Br34 | 2.94 | −2.08 1.25 −1.66 | 0.30 | 0.01 |
| Br36 | 2.96 | −2.09 −1.23 1.70 | 0.23 | 0.02 |
| Br40 | 2.97 | 2.04 −1.28 1.73 | 0.23 | 0.02 |
| Cs64 | 4.75 | 0.04 0.18 −4.75 | 0.11 | 0.00 |
| Cs63 | 4.77 | 0.04 4.40 −1.85 | 0.13 | 0.00 |
| Cs65 | 4.81 | 4.04 2.08 1.56 | 0.07 | 0.00 |
| Cs66 | 4.81 | 4.04 −2.15 −1.48 | 0.07 | 0.00 |
| Cs57 | 4.83 | −4.06 2.11 1.53 | 0.06 | 0.00 |
| Cs58 | 4.84 | −4.06 −2.14 −1.52 | 0.10 | 0.00 |
| Cs68 | 4.89 | −0.01 −4.53 1.83 | 0.03 | 0.00 |

VASP's levels round the last filled one were these, in eV.

```
 spin component 1
 k-point     1 :       0.2300    0.2700    0.0000
  band No.  band energies     occupation
    331      -0.4329      1.00000
    332      -0.3989      1.00000
    333      -0.3199      1.00000
    334      -0.2536      1.00000
    335      -0.1372      1.00000
    336      -0.1029      0.99996
    337       1.9836      0.00000
    338       2.1145      0.00000
    339       3.6105      0.00000
    340       3.8118      0.00000
    341       3.8231      0.00000
    342       3.8739      0.00000
 spin component 2
 k-point     1 :       0.2300    0.2700    0.0000
  band No.  band energies     occupation
    334      -0.4817      1.00000
    335      -0.4517      1.00000
    336      -0.3406      1.00000
    337      -0.2846      1.00000
    338      -0.2289      1.00000
    339      -0.1614      1.00000
    340       0.0080      0.00004
    341       0.0904      0.00000
    342       2.0159      0.00000
    343       2.2238      0.00000
    344       3.7627      0.00000
    345       4.0117      0.00000
```

The mean potential at the atoms differs from the perfect cell's so that +0.039 eV is added to each, and the perfect cell's highest filled level, −0.026 eV, is taken away. The shares are from VASP's projections on the atoms.

| Spin | Band | Level (eV) | Filling | Atoms spanned | Largest shares |
|---|---|---|---|---|---|
| up | 336 | −0.04 | 1.00 | 31.6 | Mn1 8%, Pb78 5%, Br16 4% |
| up | 337 | 2.05 | 0.00 | 9.8 | Hg73 22%, Hg74 20%, Br5 4% |
| down | 339 | −0.10 | 1.00 | 35.1 | Pb75 6%, Pb78 5%, Br31 5% |
| down | 340 | 0.07 | 0.00 | 37.6 | Pb77 5%, Pb80 5%, Mn2 5% |
| down | 341 | 0.16 | 0.00 | 33.6 | Mn2 6%, Pb76 5%, Pb80 5% |

The orbital that holds the hole, or part of it, spans 37.6 atoms and lies near the valence band's edge, so the hole has gone to the band. From this start the defect doesn't localise that carrier, so this isn't counted as a charge state of its own. The carrier is taken as free, which leaves out any weaker binding.

##### Charge +1

VASP printed this energy after each step of the relaxation, in eV, and then these last iterations.

```
   1 F= -.17024927E+04 E0= -.17024916E+04  d E =-.237857E-02  mag=    -4.0412
   1 F= -.17056735E+04 E0= -.17056733E+04  d E =-.170567E+04  mag=    -3.9966
   2 F= -.17063501E+04 E0= -.17063501E+04  d E =-.170635E+04  mag=    -3.9998
   3 F= -.17065115E+04 E0= -.17065115E+04  d E =-.170651E+04  mag=    -3.9969
   4 F= -.17065370E+04 E0= -.17065370E+04  d E =-.170654E+04  mag=    -3.9997
   5 F= -.17065457E+04 E0= -.17065457E+04  d E =-.170655E+04  mag=    -4.0015
   6 F= -.17065480E+04 E0= -.17065480E+04  d E =-.170655E+04  mag=    -3.9989
   7 F= -.17065490E+04 E0= -.17065490E+04  d E =-.170655E+04  mag=    -4.0002
   8 F= -.17065494E+04 E0= -.17065494E+04  d E =-.170655E+04  mag=    -3.9988
   9 F= -.17065496E+04 E0= -.17065496E+04  d E =-.170655E+04  mag=    -4.0016
  10 F= -.17065495E+04 E0= -.17065495E+04  d E =-.170655E+04  mag=    -4.0023
  11 F= -.17065511E+04 E0= -.17065511E+04  d E =-.170655E+04  mag=    -4.0002
  12 F= -.17065514E+04 E0= -.17065514E+04  d E =-.170655E+04  mag=    -3.9997
   1 F= -.17065517E+04 E0= -.17065517E+04  d E =-.213287E-05  mag=    -4.0000

       N       E                     dE             d eps       ncg     rms          rms(c)
...
DAV:   4    -0.170655133140E+04    0.12108E-01   -0.69197E-02  1560   0.483E-01    0.260E-01
DAV:   5    -0.170655231477E+04   -0.98337E-03   -0.13724E-02  1755   0.222E-01    0.263E-01
DAV:   6    -0.170655215238E+04    0.16239E-03   -0.12202E-03  1470   0.748E-02    0.165E-01
DAV:   7    -0.170655190830E+04    0.24408E-03   -0.42179E-04  1065   0.572E-02    0.125E-01
DAV:   8    -0.170655167608E+04    0.23222E-03   -0.59404E-04  1230   0.590E-02    0.348E-02
DAV:   9    -0.170655167795E+04   -0.18709E-05   -0.30850E-04   930   0.296E-02
   1 F= -.17065517E+04 E0= -.17065517E+04  d E =-.213287E-05  mag=    -4.0000

  free  energy   TOTEN  =     -1706.55167795 eV
  energy  without entropy=    -1706.55167582  energy(sigma->0) =    -1706.55167689
```

It started from the perfect crystal's positions, with the bonds round one or two ions bent to hold the extra charge, slightly shaken. In 14 steps F fell by 4.06 eV, E0 ended at −1706.5517 eV, and the largest force ended at 0.023 eV/Å. The cell's moment is −4.00 μB, against 0.00 without the defect. The relaxation and the second sampling of k took 33 min of wall time on 60 CPU cores.

Its atoms are Mn 1 to 3, Br 4 to 51, Sr 52 to 56, Cs 57 to 72, Hg 73 to 74 and Pb 75 to 80. These are the relaxed atoms nearest to the defect, and any others that moved far, with the moments that VASP found in their spheres.

| Atom | From the defect (Å) | Offset x, y, z (Å) | Moved (Å) | Moment (μB) |
|---|---|---|---|---|
| Sr54 (the defect's) | 0.00 | 0.00 0.00 0.00 | 0.01 | 0.00 |
| Br50 | 2.91 | −0.02 2.27 1.81 | 0.23 | 0.00 |
| Br35 | 2.91 | −0.06 −2.44 −1.58 | 0.22 | 0.00 |
| Br30 | 2.93 | 2.12 1.16 −1.64 | 0.27 | 0.00 |
| Br34 | 2.93 | −2.06 1.23 −1.67 | 0.27 | 0.01 |
| Br36 | 2.95 | −2.06 −1.22 1.72 | 0.23 | 0.01 |
| Br40 | 2.96 | 2.06 −1.25 1.72 | 0.23 | 0.01 |
| Cs64 | 4.77 | 0.02 0.20 −4.77 | 0.11 | 0.00 |
| Cs63 | 4.79 | 0.05 4.41 −1.85 | 0.12 | 0.00 |
| Cs65 | 4.83 | 4.06 2.09 1.55 | 0.08 | 0.00 |
| Cs57 | 4.83 | −4.06 2.12 1.53 | 0.06 | 0.00 |
| Cs58 | 4.83 | −4.06 −2.15 −1.50 | 0.08 | 0.00 |
| Cs66 | 4.83 | 4.06 −2.17 −1.47 | 0.08 | 0.00 |
| Cs67 | 4.89 | −0.01 −0.14 4.89 | 0.05 | 0.00 |

VASP's levels round the last filled one were these, in eV.

```
 spin component 1
 k-point     1 :       0.2300    0.2700    0.0000
  band No.  band energies     occupation
    331      -0.4134      1.00000
    332      -0.3810      1.00000
    333      -0.2913      1.00000
    334      -0.2133      1.00000
    335      -0.1091      1.00000
    336      -0.0767      1.00000
    337       2.0483      0.00000
    338       2.1691      0.00000
    339       3.6358      0.00000
    340       3.8834      0.00000
    341       3.9008      0.00000
    342       3.9294      0.00000
 spin component 2
 k-point     1 :       0.2300    0.2700    0.0000
  band No.  band energies     occupation
    335      -0.4315      1.00000
    336      -0.3369      1.00000
    337      -0.2695      1.00000
    338      -0.2304      1.00000
    339      -0.1536      1.00000
    340      -0.0309      0.99998
    341       0.0862      0.00002
    342       2.0734      0.00000
    343       2.2680      0.00000
    344       3.7409      0.00000
    345       3.9975      0.00000
    346       4.0645      0.00000
```

The mean potential at the atoms differs from the perfect cell's so that +0.009 eV is added to each, and the perfect cell's highest filled level, −0.026 eV, is taken away. The shares are from VASP's projections on the atoms.

| Spin | Band | Level (eV) | Filling | Atoms spanned | Largest shares |
|---|---|---|---|---|---|
| up | 336 | −0.04 | 1.00 | 30.9 | Mn1 9%, Pb78 5%, Br16 4% |
| up | 337 | 2.08 | 0.00 | 9.6 | Hg73 25%, Hg74 16%, Br5 5% |
| down | 340 | 0.00 | 1.00 | 39 | Mn2 5%, Pb77 5%, Pb80 4% |
| down | 341 | 0.12 | 0.00 | 30.1 | Mn2 9%, Br22 5%, Pb76 5% |

The orbital that holds the hole, or part of it, spans 30.1 atoms and lies near the valence band's edge, so the hole has gone to the band. From this start the defect doesn't localise that carrier, so this isn't counted as a charge state of its own. The carrier is taken as free, which leaves out any weaker binding.

##### Charge 0

VASP printed this energy after each step of the relaxation, in eV, and then these last iterations.

```
   1 F= -.17059865E+04 E0= -.17059865E+04  d E =-.229406E-38  mag=    -5.0000
   1 F= -.17063905E+04 E0= -.17063905E+04  d E =-.170639E+04  mag=    -4.9999
   2 F= -.17064698E+04 E0= -.17064698E+04  d E =-.170647E+04  mag=    -5.0001
   3 F= -.17064718E+04 E0= -.17064718E+04  d E =-.170647E+04  mag=    -5.0000
   4 F= -.17064732E+04 E0= -.17064732E+04  d E =-.170647E+04  mag=    -4.9999
   5 F= -.17064743E+04 E0= -.17064743E+04  d E =-.170647E+04  mag=    -5.0001
   6 F= -.17064738E+04 E0= -.17064738E+04  d E =-.170647E+04  mag=    -5.0000
   1 F= -.17064742E+04 E0= -.17064742E+04  d E =-.975155E-44  mag=    -5.0000

       N       E                     dE             d eps       ncg     rms          rms(c)
...
DAV:   4    -0.170647565525E+04    0.12712E-01   -0.74022E-02  1590   0.424E-01    0.231E-01
DAV:   5    -0.170647588874E+04   -0.23348E-03   -0.12894E-02  1710   0.189E-01    0.284E-01
DAV:   6    -0.170647501158E+04    0.87716E-03   -0.27528E-03  1500   0.116E-01    0.137E-01
DAV:   7    -0.170647444149E+04    0.57009E-03   -0.13524E-03  1710   0.841E-02    0.633E-02
DAV:   8    -0.170647419601E+04    0.24548E-03   -0.46374E-04  1155   0.590E-02    0.499E-02
DAV:   9    -0.170647419628E+04   -0.27604E-06   -0.47971E-04  1170   0.357E-02
   1 F= -.17064742E+04 E0= -.17064742E+04  d E =-.975155E-44  mag=    -5.0000

  free  energy   TOTEN  =     -1706.47419628 eV
  energy  without entropy=    -1706.47419628  energy(sigma->0) =    -1706.47419628
```

At this charge every ion could keep its nominal one. It started from PET-MAD's structure, slightly shaken. In 8 steps F fell by 0.49 eV, E0 ended at −1706.4742 eV, and the largest force ended at 0.021 eV/Å. The cell's moment is −5.00 μB, against 0.00 without the defect. The relaxation and the second sampling of k took 16 min of wall time on 60 CPU cores.

Its atoms are Mn 1 to 3, Br 4 to 51, Sr 52 to 56, Cs 57 to 72, Hg 73 to 74 and Pb 75 to 80. These are the relaxed atoms nearest to the defect, and any others that moved far, with the moments that VASP found in their spheres.

| Atom | From the defect (Å) | Offset x, y, z (Å) | Moved (Å) | Moment (μB) |
|---|---|---|---|---|
| Sr54 (the defect's) | 0.00 | 0.00 0.00 0.00 | 0.04 | 0.00 |
| Br50 | 2.91 | 0.01 2.28 1.81 | 0.22 | 0.00 |
| Br35 | 2.91 | −0.03 −2.45 −1.58 | 0.21 | 0.00 |
| Br30 | 2.92 | 2.13 1.15 −1.63 | 0.29 | 0.00 |
| Br34 | 2.92 | −2.07 1.20 −1.67 | 0.28 | 0.00 |
| Br36 | 2.93 | −2.07 −1.20 1.68 | 0.19 | 0.00 |
| Br40 | 2.93 | 2.00 −1.26 1.74 | 0.19 | 0.00 |
| Cs64 | 4.75 | 0.03 0.18 −4.75 | 0.12 | 0.00 |
| Cs63 | 4.76 | 0.03 4.40 −1.82 | 0.12 | 0.00 |
| Cs65 | 4.81 | 4.04 2.09 1.57 | 0.07 | 0.00 |
| Cs66 | 4.83 | 4.05 −2.20 −1.44 | 0.08 | 0.00 |
| Cs58 | 4.84 | −4.07 −2.17 −1.47 | 0.07 | 0.00 |
| Cs57 | 4.84 | −4.07 2.12 1.55 | 0.07 | 0.00 |
| Cs67 | 4.91 | −0.01 −0.17 4.91 | 0.04 | 0.00 |

VASP's levels round the last filled one were these, in eV.

```
 spin component 1
 k-point     1 :       0.2300    0.2700    0.0000
  band No.  band energies     occupation
    331      -0.3892      1.00000
    332      -0.3493      1.00000
    333      -0.2505      1.00000
    334      -0.1857      1.00000
    335      -0.0780      1.00000
    336      -0.0165      1.00000
    337       2.1152      0.00000
    338       2.2537      0.00000
    339       3.7346      0.00000
    340       4.0437      0.00000
    341       4.0821      0.00000
    342       4.1120      0.00000
 spin component 2
 k-point     1 :       0.2300    0.2700    0.0000
  band No.  band energies     occupation
    336      -0.3278      1.00000
    337      -0.2587      1.00000
    338      -0.2087      1.00000
    339      -0.1389      1.00000
    340      -0.0229      1.00000
    341       0.0747      1.00000
    342       2.1263      0.00000
    343       2.3362      0.00000
    344       3.7611      0.00000
    345       4.0422      0.00000
    346       4.1081      0.00000
    347       4.1571      0.00000
```

The mean potential at the atoms differs from the perfect cell's so that −0.026 eV is added to each, and the perfect cell's highest filled level, −0.026 eV, is taken away. The shares are from VASP's projections on the atoms.

| Spin | Band | Level (eV) | Filling | Atoms spanned | Largest shares |
|---|---|---|---|---|---|
| up | 336 | −0.02 | 1.00 | 26.9 | Mn1 11%, Br16 5%, Br10 5% |
| up | 337 | 2.11 | 0.00 | 9.9 | Hg73 22%, Hg74 20%, Br44 4% |
| down | 341 | 0.07 | 1.00 | 30.9 | Mn2 9%, Br22 5%, Pb76 5% |
| down | 342 | 2.13 | 0.00 | 10.2 | Hg74 21%, Hg73 20%, Br29 4% |

E_defect − E_perfect = −1706.4742 − (−1702.6288) = −3.845 eV.

With the second sampling of k the same atoms gave this.

```
   1 F= -.17064892E+04 E0= -.17064892E+04  d E =-.780887E-17  mag=    -5.0000
```

There the difference is −1706.4892 − (−1702.6527) = −3.836 eV. The error bar is √(0.009² + 0.001²), which is rounded to 0.01 eV.

Against the pure elements, with E_F = 0, E_f = −3.845 − (−14.832) + (−13.122) = −2.14 ± 0.01 eV. It becomes −2.14 − (−7.10) + (−4.63) = 0.33 eV when Br-rich and −2.14 − (−5.74) + (−3.29) = 0.32 eV when Br-poor.

##### Charge −1

VASP printed this energy after each step of the relaxation, in eV, and then these last iterations.

```
   1 F= -.17038626E+04 E0= -.17038626E+04  d E =-.774508E-06  mag=    -3.9999
   1 F= -.17043940E+04 E0= -.17043940E+04  d E =-.170439E+04  mag=    -4.0001
   2 F= -.17044568E+04 E0= -.17044568E+04  d E =-.170446E+04  mag=    -3.9999
   3 F= -.17044692E+04 E0= -.17044692E+04  d E =-.170447E+04  mag=    -3.9996
   4 F= -.17044719E+04 E0= -.17044719E+04  d E =-.170447E+04  mag=    -4.0004
   5 F= -.17044747E+04 E0= -.17044747E+04  d E =-.170447E+04  mag=    -3.9999
   6 F= -.17044779E+04 E0= -.17044779E+04  d E =-.170448E+04  mag=    -4.0000
   7 F= -.17044863E+04 E0= -.17044863E+04  d E =-.170449E+04  mag=    -4.0000
   8 F= -.17042540E+04 E0= -.17042540E+04  d E =-.170425E+04  mag=    -4.0000
   9 F= -.17044955E+04 E0= -.17044955E+04  d E =-.170450E+04  mag=    -4.0000
  10 F= -.17045089E+04 E0= -.17045089E+04  d E =-.170451E+04  mag=    -3.9998
  11 F= -.17045140E+04 E0= -.17045140E+04  d E =-.170451E+04  mag=    -3.9999
  12 F= -.17045153E+04 E0= -.17045153E+04  d E =-.170452E+04  mag=    -4.0000
  13 F= -.17045186E+04 E0= -.17045186E+04  d E =-.170452E+04  mag=    -4.0000
  14 F= -.17045196E+04 E0= -.17045196E+04  d E =-.170452E+04  mag=    -3.9999
  15 F= -.17045205E+04 E0= -.17045205E+04  d E =-.170452E+04  mag=    -3.9999
  16 F= -.17045208E+04 E0= -.17045208E+04  d E =-.170452E+04  mag=    -4.0001
  17 F= -.17045217E+04 E0= -.17045217E+04  d E =-.170452E+04  mag=    -4.0000
   1 F= -.17045225E+04 E0= -.17045225E+04  d E =-.144193E-27  mag=    -4.0000
   1 F= -.17044591E+04 E0= -.17044591E+04  d E =-.375576E-28  mag=    -4.0000
   1 F= -.17045224E+04 E0= -.17045224E+04  d E =-.316142E-26  mag=    -4.0000

       N       E                     dE             d eps       ncg     rms          rms(c)
...
DAV:   9    -0.170454344881E+04    0.21670E-01   -0.27728E-01  1875   0.926E-01    0.960E-01
DAV:  10    -0.170453763358E+04    0.58152E-02   -0.39316E-02  1830   0.368E-01    0.593E-01
DAV:  11    -0.170452228815E+04    0.15345E-01   -0.26073E-02  1740   0.522E-01    0.523E-01
DAV:  12    -0.170452118790E+04    0.11002E-02   -0.38548E-02  1755   0.379E-01    0.489E-01
DAV:  13    -0.170452252162E+04   -0.13337E-02   -0.12687E-02  1650   0.180E-01    0.357E-01
DAV:  14    -0.170452240685E+04    0.11477E-03   -0.87677E-04  1455   0.573E-02
   1 F= -.17045224E+04 E0= -.17045224E+04  d E =-.316142E-26  mag=    -4.0000

  free  energy   TOTEN  =     -1704.52240685 eV
  energy  without entropy=    -1704.52240685  energy(sigma->0) =    -1704.52240685
```

It started from the perfect crystal's positions, with the bonds round one or two ions bent to hold the extra charge, slightly shaken. In 21 steps F fell by 0.66 eV, E0 ended at −1704.5224 eV, and the largest force ended at 0.052 eV/Å. The cell's moment is −4.00 μB, against 0.00 without the defect. The relaxation and the second sampling of k took 44 min of wall time on 60 CPU cores.

Its atoms are Mn 1 to 3, Br 4 to 51, Sr 52 to 56, Cs 57 to 72, Hg 73 to 74 and Pb 75 to 80. These are the relaxed atoms nearest to the defect, and any others that moved far, with the moments that VASP found in their spheres.

| Atom | From the defect (Å) | Offset x, y, z (Å) | Moved (Å) | Moment (μB) |
|---|---|---|---|---|
| Sr54 (the defect's) | 0.00 | 0.00 0.00 0.00 | 0.04 | 0.01 |
| Br34 | 2.87 | −2.03 1.20 −1.63 | 0.21 | 0.04 |
| Br50 | 2.91 | 0.04 2.24 1.86 | 0.27 | 0.00 |
| Br35 | 2.92 | −0.06 −2.43 −1.61 | 0.21 | 0.00 |
| Br40 | 2.92 | 2.00 −1.30 1.68 | 0.22 | 0.00 |
| Br30 | 2.92 | 2.13 1.16 −1.64 | 0.29 | 0.00 |
| Br36 | 2.93 | −2.08 −1.21 1.66 | 0.18 | 0.00 |
| Cs64 | 4.74 | −0.05 0.19 −4.73 | 0.08 | 0.00 |
| Cs63 | 4.75 | −0.04 4.38 −1.85 | 0.10 | 0.00 |
| Cs65 | 4.80 | 4.02 2.10 1.57 | 0.09 | 0.00 |
| Cs66 | 4.83 | 4.04 −2.20 −1.47 | 0.10 | 0.00 |
| Cs58 | 4.83 | −4.08 −2.09 −1.54 | 0.12 | 0.00 |
| Cs57 | 4.84 | −4.10 2.13 1.44 | 0.11 | 0.00 |
| Cs67 | 4.89 | −0.02 −0.17 4.89 | 0.04 | 0.00 |
| Hg73 | 5.80 | −4.10 2.34 −3.36 | 0.19 | 0.33 |

VASP's levels round the last filled one were these, in eV.

```
 spin component 1
 k-point     1 :       0.2300    0.2700    0.0000
  band No.  band energies     occupation
    332      -0.2967      1.00000
    333      -0.2036      1.00000
    334      -0.1694      1.00000
    335      -0.0432      1.00000
    336       0.1138      1.00000
    337       1.7438      1.00000
    338       2.1834      0.00000
    339       3.7576      0.00000
    340       4.0873      0.00000
    341       4.1369      0.00000
    342       4.1604      0.00000
    343       4.2271      0.00000
 spin component 2
 k-point     1 :       0.2300    0.2700    0.0000
  band No.  band energies     occupation
    336      -0.3099      1.00000
    337      -0.2269      1.00000
    338      -0.1467      1.00000
    339      -0.0562      1.00000
    340       0.0368      1.00000
    341       0.2041      1.00000
    342       2.1254      0.00000
    343       2.3597      0.00000
    344       3.7964      0.00000
    345       4.1074      0.00000
    346       4.1384      0.00000
    347       4.2023      0.00000
```

The mean potential at the atoms differs from the perfect cell's so that −0.052 eV is added to each, and the perfect cell's highest filled level, −0.026 eV, is taken away. The shares are from VASP's projections on the atoms.

| Spin | Band | Level (eV) | Filling | Atoms spanned | Largest shares |
|---|---|---|---|---|---|
| up | 337 | 1.72 | 1.00 | 4.7 | Hg73 43%, Br5 8%, Br44 8% |
| up | 338 | 2.16 | 0.00 | 5.3 | Hg74 41%, Br20 6%, Br29 6% |
| down | 341 | 0.18 | 1.00 | 21.5 | Mn2 10%, Pb76 8%, Br41 8% |
| down | 342 | 2.10 | 0.00 | 9.4 | Hg74 23%, Hg73 20%, Br29 4% |

The orbital that holds the electron, or part of it, spans 4.7 atoms and lies near the conduction band's edge, so the electron has gone to the band. From this start the defect doesn't localise that carrier, so this isn't counted as a charge state of its own. The carrier is taken as free, which leaves out any weaker binding.

##### Its transition levels

Only charge 0 counts as a state of its own, so no level is found.

#### The Sr-on-Hg antisite, on site Hg1

##### Charge +1

VASP printed this energy after each step of the relaxation, in eV, and then these last iterations.

```
   1 F= -.16710155E+04 E0= -.16710137E+04  d E =-.361052E-02  mag=     0.9542
   1 F= -.16705330E+04 E0= -.16705330E+04  d E =-.689954E-08  mag=     3.0083
   1 F= -.16717792E+04 E0= -.16717792E+04  d E =-.516318E-11  mag=     3.0003
   1 F= -.16734783E+04 E0= -.16734783E+04  d E =-.284500E-09  mag=     0.9930
   1 F= -.16736611E+04 E0= -.16736611E+04  d E =-.369596E-07  mag=     1.0000
   1 F= -.16738101E+04 E0= -.16738101E+04  d E =-.141911E-06  mag=     0.9971
   1 F= -.16738422E+04 E0= -.16738422E+04  d E =-.214034E-06  mag=     1.0000
   1 F= -.16738491E+04 E0= -.16738491E+04  d E =-.233482E-06  mag=     1.0000
   1 F= -.16738523E+04 E0= -.16738523E+04  d E =-.253433E-06  mag=     1.0014

       N       E                     dE             d eps       ncg     rms          rms(c)
...
DAV:   9    -0.167385440722E+04    0.80524E-03   -0.37290E-02  1755   0.327E-01    0.287E-01
DAV:  10    -0.167385429662E+04    0.11061E-03   -0.53730E-03  1755   0.126E-01    0.236E-01
DAV:  11    -0.167385323231E+04    0.10643E-02   -0.18187E-03  1515   0.138E-01    0.133E-01
DAV:  12    -0.167385210982E+04    0.11225E-02   -0.58048E-03  1695   0.195E-01    0.114E-01
DAV:  13    -0.167385239290E+04   -0.28308E-03   -0.38116E-03  1515   0.870E-02    0.110E-01
DAV:  14    -0.167385231755E+04    0.75349E-04   -0.14660E-04   885   0.360E-02
   1 F= -.16738523E+04 E0= -.16738523E+04  d E =-.253433E-06  mag=     1.0014

  free  energy   TOTEN  =     -1673.85231755 eV
  energy  without entropy=    -1673.85231729  energy(sigma->0) =    -1673.85231742
```

It started from the perfect crystal's positions, with the bonds round one or two ions bent to hold the extra charge, slightly shaken. In 9 steps F fell by 2.84 eV, E0 ended at −1673.8523 eV, and the largest force ended at 0.046 eV/Å. The cell's moment is 1.00 μB, against 0.00 without the defect. The relaxation and the second sampling of k took 62 min of wall time on 60 CPU cores.

Its atoms are Mn 1 to 4, Br 5 to 52, Sr 53 to 57, Cs 58 to 73, Hg 74 and Pb 75 to 80. These are the relaxed atoms nearest to the defect, and any others that moved far, with the moments that VASP found in their spheres.

| Atom | From the defect (Å) | Offset x, y, z (Å) | Moved (Å) | Moment (μB) |
|---|---|---|---|---|
| Sr57 (the defect's) | 0.00 | 0.00 0.00 0.00 | 0.02 | 0.00 |
| Br21 | 2.89 | 0.10 2.32 1.72 | 0.31 | 0.04 |
| Br30 | 2.90 | 0.00 −2.40 −1.64 | 0.29 | 0.04 |
| Br29 | 2.97 | −2.10 1.23 −1.70 | 0.08 | −0.01 |
| Br11 | 2.98 | 2.11 −1.20 1.72 | 0.03 | 0.02 |
| Br31 | 2.98 | −2.09 −1.20 1.75 | 0.03 | 0.02 |
| Br25 | 2.98 | 2.09 1.21 −1.75 | 0.04 | −0.01 |
| Cs65 | 4.78 | −4.04 −2.11 −1.44 | 0.06 | 0.00 |
| Cs64 | 4.80 | −4.06 2.08 1.49 | 0.09 | 0.00 |
| Cs73 | 4.80 | 4.06 −2.10 −1.47 | 0.06 | 0.00 |
| Cs72 | 4.81 | 4.07 2.10 1.45 | 0.08 | 0.00 |
| Cs62 | 4.81 | 0.04 4.45 −1.81 | 0.09 | 0.00 |
| Cs67 | 4.81 | −0.01 −4.46 1.81 | 0.06 | 0.00 |
| Cs63 | 4.82 | 0.02 0.15 −4.81 | 0.08 | 0.00 |

VASP's levels round the last filled one were these, in eV.

```
 spin component 1
 k-point     1 :       0.2300    0.2700    0.0000
  band No.  band energies     occupation
    334      -0.3771      1.00000
    335      -0.3230      1.00000
    336      -0.2858      1.00000
    337      -0.2159      1.00000
    338      -0.0494      1.00000
    339       0.0537      1.00000
    340       2.1130      0.00000
    341       3.6685      0.00000
    342       3.7866      0.00000
    343       3.8316      0.00000
    344       4.0260      0.00000
    345       4.0827      0.00000
 spin component 2
 k-point     1 :       0.2300    0.2700    0.0000
  band No.  band energies     occupation
    333      -0.4481      1.00000
    334      -0.3449      1.00000
    335      -0.3060      1.00000
    336      -0.2527      1.00000
    337      -0.1876      1.00000
    338      -0.0413      1.00000
    339       0.1846      0.00000
    340       2.1151      0.00000
    341       3.7005      0.00000
    342       3.8190      0.00000
    343       3.8611      0.00000
    344       4.0523      0.00000
```

The mean potential at the atoms differs from the perfect cell's so that −0.011 eV is added to each, and the perfect cell's highest filled level, −0.026 eV, is taken away. The shares are from VASP's projections on the atoms.

| Spin | Band | Level (eV) | Filling | Atoms spanned | Largest shares |
|---|---|---|---|---|---|
| up | 339 | 0.07 | 1.00 | 22.3 | Pb79 8%, Pb78 8%, Br33 8% |
| up | 340 | 2.13 | 0.00 | 5.3 | Hg74 40%, Br6 9%, Br45 9% |
| down | 338 | −0.03 | 1.00 | 26.9 | Pb80 7%, Pb76 7%, Mn4 6% |
| down | 339 | 0.20 | 0.00 | 18.8 | Br18 9%, Br33 9%, Pb79 9% |

The orbital that holds the hole, or part of it, spans 18.8 atoms and lies near the valence band's edge, so the hole has gone to the band. From this start the defect doesn't localise that carrier, so this isn't counted as a charge state of its own. The carrier is taken as free, which leaves out any weaker binding.

##### Charge 0

VASP printed this energy after each step of the relaxation, in eV, and then these last iterations.

```
   1 F= -.16734201E+04 E0= -.16734201E+04  d E =-.199605E-11  mag=     0.0000
   1 F= -.16736195E+04 E0= -.16736195E+04  d E =-.167362E+04  mag=    -0.0000
   2 F= -.16736732E+04 E0= -.16736732E+04  d E =-.167367E+04  mag=     0.0000
   3 F= -.16736775E+04 E0= -.16736775E+04  d E =-.167368E+04  mag=     0.0000
   4 F= -.16736794E+04 E0= -.16736794E+04  d E =-.167368E+04  mag=     0.0000
   5 F= -.16736800E+04 E0= -.16736800E+04  d E =-.167368E+04  mag=     0.0000
   6 F= -.16736804E+04 E0= -.16736804E+04  d E =-.167368E+04  mag=     0.0000
   7 F= -.16736812E+04 E0= -.16736812E+04  d E =-.167368E+04  mag=     0.0000
   8 F= -.16736805E+04 E0= -.16736805E+04  d E =-.167368E+04  mag=    -0.0000
   9 F= -.16736813E+04 E0= -.16736813E+04  d E =-.167368E+04  mag=    -0.0000
   1 F= -.16736816E+04 E0= -.16736816E+04  d E =-.376181E-65  mag=    -0.0000

       N       E                     dE             d eps       ncg     rms          rms(c)
...
DAV:   4    -0.167368220443E+04    0.81434E-02   -0.45450E-02  1605   0.377E-01    0.182E-01
DAV:   5    -0.167368240302E+04   -0.19859E-03   -0.92998E-03  1845   0.180E-01    0.219E-01
DAV:   6    -0.167368201520E+04    0.38782E-03   -0.13615E-03  1410   0.865E-02    0.109E-01
DAV:   7    -0.167368180260E+04    0.21260E-03   -0.59214E-04  1185   0.523E-02    0.895E-02
DAV:   8    -0.167368156582E+04    0.23678E-03   -0.37612E-04  1035   0.618E-02    0.211E-02
DAV:   9    -0.167368155045E+04    0.15369E-04   -0.39455E-04   975   0.343E-02
   1 F= -.16736816E+04 E0= -.16736816E+04  d E =-.376181E-65  mag=    -0.0000

  free  energy   TOTEN  =     -1673.68155045 eV
  energy  without entropy=    -1673.68155045  energy(sigma->0) =    -1673.68155045
```

At this charge every ion could keep its nominal one. It started from PET-MAD's structure, slightly shaken. In 11 steps F fell by 0.26 eV, E0 ended at −1673.6816 eV, and the largest force ended at 0.015 eV/Å. The cell's moment is 0.00 μB, against 0.00 without the defect. The relaxation and the second sampling of k took 28 min of wall time on 60 CPU cores.

Its atoms are Mn 1 to 4, Br 5 to 52, Sr 53 to 57, Cs 58 to 73, Hg 74 and Pb 75 to 80. These are the relaxed atoms nearest to the defect, and any others that moved far, with the moments that VASP found in their spheres.

| Atom | From the defect (Å) | Offset x, y, z (Å) | Moved (Å) | Moment (μB) |
|---|---|---|---|---|
| Sr57 (the defect's) | 0.00 | 0.00 0.00 0.00 | 0.00 | 0.00 |
| Br21 | 2.85 | −0.02 2.37 1.59 | 0.25 | 0.00 |
| Br30 | 2.85 | −0.01 −2.37 −1.59 | 0.25 | 0.00 |
| Br11 | 2.98 | 2.12 −1.18 1.73 | 0.04 | 0.02 |
| Br29 | 2.98 | −2.12 1.18 −1.73 | 0.04 | −0.02 |
| Br25 | 2.98 | 2.09 1.20 −1.75 | 0.03 | −0.02 |
| Br31 | 2.98 | −2.09 −1.20 1.76 | 0.04 | 0.02 |
| Cs72 | 4.79 | 4.04 2.12 1.45 | 0.06 | 0.00 |
| Cs65 | 4.79 | −4.04 −2.12 −1.45 | 0.07 | 0.00 |
| Cs73 | 4.79 | 4.04 −2.11 −1.47 | 0.06 | 0.00 |
| Cs64 | 4.79 | −4.04 2.11 1.48 | 0.06 | 0.00 |
| Cs62 | 4.80 | 0.00 4.45 −1.78 | 0.06 | 0.00 |
| Cs67 | 4.80 | 0.00 −4.45 1.78 | 0.07 | 0.00 |
| Cs63 | 4.81 | 0.01 0.14 −4.80 | 0.07 | 0.00 |

VASP's levels round the last filled one were these, in eV.

```
 spin component 1
 k-point     1 :       0.2300    0.2700    0.0000
  band No.  band energies     occupation
    334      -0.3484      1.00000
    335      -0.3180      1.00000
    336      -0.2602      1.00000
    337      -0.1837      1.00000
    338      -0.0532      1.00000
    339       0.1811      1.00000
    340       2.0897      0.00000
    341       3.6873      0.00000
    342       3.8058      0.00000
    343       3.9687      0.00000
    344       4.0328      0.00000
    345       4.1014      0.00000
 spin component 2
 k-point     1 :       0.2300    0.2700    0.0000
  band No.  band energies     occupation
    334      -0.3488      1.00000
    335      -0.3179      1.00000
    336      -0.2599      1.00000
    337      -0.1836      1.00000
    338      -0.0531      1.00000
    339       0.1811      1.00000
    340       2.0896      0.00000
    341       3.6874      0.00000
    342       3.8058      0.00000
    343       3.9686      0.00000
    344       4.0325      0.00000
    345       4.1018      0.00000
```

The mean potential at the atoms differs from the perfect cell's so that −0.041 eV is added to each, and the perfect cell's highest filled level, −0.026 eV, is taken away. The shares are from VASP's projections on the atoms.

| Spin | Band | Level (eV) | Filling | Atoms spanned | Largest shares |
|---|---|---|---|---|---|
| up | 339 | 0.17 | 1.00 | 17.4 | Br33 10%, Br18 10%, Pb77 9% |
| up | 340 | 2.08 | 0.00 | 5.3 | Hg74 40%, Br45 8%, Br6 8% |
| down | 339 | 0.17 | 1.00 | 17.5 | Br18 10%, Br33 10%, Pb77 9% |
| down | 340 | 2.08 | 0.00 | 5.3 | Hg74 40%, Br6 8%, Br45 8% |

E_defect − E_perfect = −1673.6816 − (−1702.6288) = 28.947 eV.

With the second sampling of k the same atoms gave this.

```
   1 F= -.16737032E+04 E0= -.16737032E+04  d E =-.354336E-13  mag=    -0.0000
```

There the difference is −1673.7032 − (−1702.6527) = 28.950 eV. The error bar is √(0.002² + 0.002²), which is rounded to 0.01 eV.

Against the pure elements, with E_F = 0, E_f = 28.947 − (−14.832) + (−49.055) = −5.28 ± 0.01 eV. It becomes −5.28 − (−7.10) + (−1.46) = 0.36 eV when Br-rich and −5.28 − (−5.74) + (−0.14) = 0.33 eV when Br-poor.

##### Charge −1

VASP printed this energy after each step of the relaxation, in eV, and then these last iterations.

```
   1 F= -.16710242E+04 E0= -.16710242E+04  d E =-.860934E-29  mag=     1.0003
   1 F= -.16716934E+04 E0= -.16716934E+04  d E =-.167169E+04  mag=     0.9997
   2 F= -.16717942E+04 E0= -.16717942E+04  d E =-.167179E+04  mag=     0.9999
   3 F= -.16718081E+04 E0= -.16718081E+04  d E =-.167181E+04  mag=     0.9999
   4 F= -.16718146E+04 E0= -.16718146E+04  d E =-.167181E+04  mag=     1.0000
   5 F= -.16717936E+04 E0= -.16717936E+04  d E =-.167179E+04  mag=     1.0001
   6 F= -.16718160E+04 E0= -.16718160E+04  d E =-.167182E+04  mag=     1.0000
   7 F= -.16718169E+04 E0= -.16718169E+04  d E =-.167182E+04  mag=     1.0000
   8 F= -.16718174E+04 E0= -.16718174E+04  d E =-.167182E+04  mag=     1.0000
   1 F= -.16718178E+04 E0= -.16718178E+04  d E =-.622644E-14  mag=     1.0000

       N       E                     dE             d eps       ncg     rms          rms(c)
...
DAV:   5    -0.167182222054E+04   -0.10289E-02   -0.43163E-02  1740   0.365E-01    0.338E-01
DAV:   6    -0.167182108574E+04    0.11348E-02   -0.32422E-03  1635   0.128E-01    0.221E-01
DAV:   7    -0.167181947529E+04    0.16104E-02   -0.13416E-03  1545   0.960E-02    0.164E-01
DAV:   8    -0.167181780717E+04    0.16681E-02   -0.21409E-03  1650   0.146E-01    0.753E-02
DAV:   9    -0.167181774475E+04    0.62416E-04   -0.31250E-03  1665   0.935E-02    0.864E-02
DAV:  10    -0.167181782791E+04   -0.83159E-04   -0.70961E-04  1335   0.450E-02
   1 F= -.16718178E+04 E0= -.16718178E+04  d E =-.622644E-14  mag=     1.0000

  free  energy   TOTEN  =     -1671.81782791 eV
  energy  without entropy=    -1671.81782791  energy(sigma->0) =    -1671.81782791
```

It has 1 electron more than the nominal charges would give. It started from the perfect crystal's positions, with the bonds round one or two ions bent to hold the extra charge, slightly shaken. In 10 steps F fell by 0.79 eV, E0 ended at −1671.8178 eV, and the largest force ended at 0.023 eV/Å. The cell's moment is 1.00 μB, against 0.00 without the defect. The relaxation and the second sampling of k took 23 min of wall time on 60 CPU cores.

Its atoms are Mn 1 to 4, Br 5 to 52, Sr 53 to 57, Cs 58 to 73, Hg 74 and Pb 75 to 80. These are the relaxed atoms nearest to the defect, and any others that moved far, with the moments that VASP found in their spheres.

| Atom | From the defect (Å) | Offset x, y, z (Å) | Moved (Å) | Moment (μB) |
|---|---|---|---|---|
| Sr57 (the defect's) | 0.00 | 0.00 0.00 0.00 | 0.00 | 0.00 |
| Br21 | 2.85 | 0.02 2.36 1.60 | 0.25 | 0.00 |
| Br30 | 2.85 | 0.02 −2.36 −1.60 | 0.25 | 0.00 |
| Br11 | 2.97 | 2.08 −1.20 1.74 | 0.03 | 0.02 |
| Br29 | 2.97 | −2.08 1.19 −1.74 | 0.04 | −0.02 |
| Br31 | 2.97 | −2.06 −1.21 1.77 | 0.04 | 0.02 |
| Br25 | 2.97 | 2.06 1.21 −1.77 | 0.05 | −0.02 |
| Cs62 | 4.81 | 0.00 4.47 −1.79 | 0.08 | 0.00 |
| Cs67 | 4.82 | 0.00 −4.47 1.79 | 0.08 | 0.00 |
| Cs63 | 4.83 | 0.01 0.15 −4.82 | 0.09 | 0.00 |
| Cs65 | 4.83 | −4.10 −2.10 −1.43 | 0.11 | 0.00 |
| Cs72 | 4.83 | 4.10 2.09 1.44 | 0.11 | 0.00 |
| Cs66 | 4.83 | 0.00 −0.15 4.83 | 0.08 | 0.00 |
| Cs73 | 4.83 | 4.11 −2.09 −1.46 | 0.11 | 0.00 |
| Hg74 | 7.99 | −7.99 0.04 −0.05 | 0.07 | 0.34 |

VASP's levels round the last filled one were these, in eV.

```
 spin component 1
 k-point     1 :       0.2300    0.2700    0.0000
  band No.  band energies     occupation
    335      -0.2718      1.00000
    336      -0.2065      1.00000
    337      -0.1288      1.00000
    338       0.0914      1.00000
    339       0.1644      1.00000
    340       1.6470      1.00000
    341       3.7167      0.00000
    342       3.8541      0.00000
    343       3.9366      0.00000
    344       4.1319      0.00000
    345       4.2302      0.00000
    346       4.2712      0.00000
 spin component 2
 k-point     1 :       0.2300    0.2700    0.0000
  band No.  band energies     occupation
    334      -0.3378      1.00000
    335      -0.2646      1.00000
    336      -0.1921      1.00000
    337      -0.1019      1.00000
    338       0.0972      1.00000
    339       0.1717      1.00000
    340       2.0864      0.00000
    341       3.7312      0.00000
    342       3.8714      0.00000
    343       3.9383      0.00000
    344       4.1422      0.00000
    345       4.2623      0.00000
```

The mean potential at the atoms differs from the perfect cell's so that −0.070 eV is added to each, and the perfect cell's highest filled level, −0.026 eV, is taken away. The shares are from VASP's projections on the atoms.

| Spin | Band | Level (eV) | Filling | Atoms spanned | Largest shares |
|---|---|---|---|---|---|
| up | 339 | 0.12 | 1.00 | 24.2 | Br33 8%, Br18 8%, Pb79 8% |
| up | 340 | 1.60 | 1.00 | 4.9 | Hg74 42%, Br45 8%, Br6 8% |
| up | 341 | 3.67 | 0.00 | 8.4 | Pb76 21%, Pb79 20%, Mn4 14% |
| down | 339 | 0.13 | 1.00 | 25.7 | Pb79 8%, Br18 8%, Br33 8% |
| down | 340 | 2.04 | 0.00 | 4.4 | Hg74 45%, Br6 7%, Br45 7% |

VASP's potentials at the atoms were these, in eV.

```
       1 -78.9088       2 -78.8961       3 -78.9085       4 -78.8896       5 -68.6653
       6 -68.8808       7 -68.5723       8 -68.5361       9 -68.9526      10 -68.5360
      11 -68.8707      12 -68.6652      13 -68.9392      14 -68.5566      15 -68.6853
      16 -68.5541      17 -68.9224      18 -68.9970      19 -68.9242      20 -68.5363
      21 -68.8905      22 -68.5352      23 -68.9383      24 -68.6725      25 -68.8944
      26 -68.5524      27 -68.6655      28 -68.5507      29 -68.8804      30 -68.8882
      31 -68.8867      32 -68.5530      33 -68.9960      34 -68.5539      35 -68.5781
      36 -68.6615      37 -68.9126      38 -68.5364      39 -68.6809      40 -68.5339
      41 -68.9357      42 -68.9406      43 -68.9463      44 -68.5571      45 -68.8751
      46 -68.5517      47 -68.9345      48 -68.6709      49 -68.6534      50 -68.5376
      51 -68.6658      52 -68.5316      53 -43.8713      54 -43.8604      55 -43.8697
      56 -43.8597      57 -43.9755      58 -55.0121      59 -55.0172      60 -55.0906
      61 -55.0855      62 -55.0970      63 -55.0927      64 -55.0384      65 -55.0389
      66 -55.0990      67 -55.0942      68 -55.0867      69 -55.0835      70 -55.0415
      71 -55.0369      72 -55.0394      73 -55.0352      74 -46.4295      75-101.9814
      76-102.3342      77-102.0515      78-102.0523      79-102.3381      80-101.9837
```

The point-charge model gives +0.127 eV for the images. Beyond 7.99 Å the 27 far atoms' potentials differ from the model's by −0.125 V, with a scatter of 0.132 V. So E_corr = 0.127 − (−1)(−0.125) = +0.003 eV.

E_defect − E_perfect = −1671.8178 − (−1702.6288) = 30.811 eV.

With the second sampling of k the same atoms gave this.

```
   1 F= -.16718189E+04 E0= -.16718189E+04  d E =-.763345E-15  mag=     1.0000
```

There the difference is −1671.8189 − (−1702.6527) = 30.834 eV. The error bar is √(0.023² + 0.132² + 0.001²), which is rounded to 0.14 eV.

Against the pure elements, with E_F = 0, E_f = 30.811 + (0.003) − (−14.832) + (−49.055) + (−1)(0.128) = −3.54 ± 0.14 eV. It becomes −3.54 − (−7.10) + (−1.46) = 2.10 eV when Br-rich and −3.54 − (−5.74) + (−0.14) = 2.07 eV when Br-poor.

##### Its transition levels

Its lowest states cross where E_F = (−3.54 − (−5.28))/1 = 1.74 eV, from 0 to −1.

#### The Sr-on-Pb antisite, on site Pb2

##### Charge +2, started with one Pb oxidised by two

VASP printed this energy after each step of the relaxation, in eV, and then these last iterations.

```
   1 F= -.16650833E+04 E0= -.16650826E+04  d E =-.144979E-02  mag=     0.0429
   1 F= -.16674778E+04 E0= -.16674778E+04  d E =-.166748E+04  mag=     0.0285
   2 F= -.16651211E+04 E0= -.16651208E+04  d E =-.166512E+04  mag=    -0.0072
   3 F= -.16652504E+04 E0= -.16652503E+04  d E =-.166525E+04  mag=     0.0023
   4 F= -.16652633E+04 E0= -.16652633E+04  d E =-.166526E+04  mag=     0.0032
   5 F= -.16652853E+04 E0= -.16652852E+04  d E =-.166529E+04  mag=    -0.0004
   6 F= -.16652919E+04 E0= -.16652919E+04  d E =-.166529E+04  mag=    -0.0007
   7 F= -.16652954E+04 E0= -.16652954E+04  d E =-.166530E+04  mag=     0.0016
   8 F= -.16652971E+04 E0= -.16652971E+04  d E =-.166530E+04  mag=     0.0010
   9 F= -.16652927E+04 E0= -.16652926E+04  d E =-.166529E+04  mag=     0.0012
  10 F= -.16652993E+04 E0= -.16652993E+04  d E =-.166530E+04  mag=    -0.0004
  11 F= -.16652998E+04 E0= -.16652998E+04  d E =-.166530E+04  mag=    -0.0013
   1 F= -.16652999E+04 E0= -.16652999E+04  d E =-.304869E-04  mag=     0.0001
   1 F= -.16652294E+04 E0= -.16652294E+04  d E =-.102080E-03  mag=     0.0027
   1 F= -.16652288E+04 E0= -.16652287E+04  d E =-.103564E-03  mag=     0.0022
   1 F= -.16652646E+04 E0= -.16652645E+04  d E =-.166526E+04  mag=     0.0007
   2 F= -.16652846E+04 E0= -.16652845E+04  d E =-.166528E+04  mag=    -0.0004
   3 F= -.16652912E+04 E0= -.16652911E+04  d E =-.166529E+04  mag=    -0.0002
   4 F= -.16652940E+04 E0= -.16652939E+04  d E =-.166529E+04  mag=    -0.0003
   5 F= -.16652961E+04 E0= -.16652960E+04  d E =-.166530E+04  mag=     0.0000
   6 F= -.16652974E+04 E0= -.16652973E+04  d E =-.166530E+04  mag=    -0.0001
   7 F= -.16652977E+04 E0= -.16652976E+04  d E =-.166530E+04  mag=    -0.0001
   8 F= -.16652984E+04 E0= -.16652984E+04  d E =-.166530E+04  mag=    -0.0002
   9 F= -.16652991E+04 E0= -.16652991E+04  d E =-.166530E+04  mag=     0.0001
  10 F= -.16653000E+04 E0= -.16653000E+04  d E =-.166530E+04  mag=     0.0000
  11 F= -.16652995E+04 E0= -.16652995E+04  d E =-.166530E+04  mag=    -0.0001
  12 F= -.16653001E+04 E0= -.16653001E+04  d E =-.166530E+04  mag=    -0.0000
   1 F= -.16653004E+04 E0= -.16653004E+04  d E =-.244108E-04  mag=     0.0001

       N       E                     dE             d eps       ncg     rms          rms(c)
...
DAV:   5    -0.166530594854E+04   -0.28257E-02   -0.11334E-01  1848   0.623E-01    0.798E-01
DAV:   6    -0.166530487077E+04    0.10778E-02   -0.79329E-03  1688   0.192E-01    0.533E-01
DAV:   7    -0.166530230787E+04    0.25629E-02   -0.36435E-03  1696   0.161E-01    0.338E-01
DAV:   8    -0.166530074281E+04    0.15651E-02   -0.34258E-03  1608   0.138E-01    0.126E-01
DAV:   9    -0.166530049787E+04    0.24494E-03   -0.22359E-03  1672   0.933E-02    0.879E-02
DAV:  10    -0.166530038357E+04    0.11430E-03   -0.28310E-04   856   0.415E-02
   1 F= -.16653004E+04 E0= -.16653004E+04  d E =-.244108E-04  mag=     0.0001

  free  energy   TOTEN  =     -1665.30038357 eV
  energy  without entropy=    -1665.30035916  energy(sigma->0) =    -1665.30037136
```

It started from the atoms of charge 0, with that cation's neighbours drawn in. In 28 steps F fell by 0.22 eV, E0 ended at −1665.3004 eV, and the largest force ended at 0.029 eV/Å. The cell's moment is 0.00 μB, against 0.00 without the defect. The last 14 of those steps, a run of their own, and the second sampling of k took 65 min of wall time on 16 CPU cores.

Its atoms are Mn 1 to 4, Br 5 to 52, Sr 53 to 57, Cs 58 to 73, Hg 74 to 75 and Pb 76 to 80. These are the relaxed atoms nearest to the defect, and any others that moved far, with the moments that VASP found in their spheres.

| Atom | From the defect (Å) | Offset x, y, z (Å) | Moved (Å) | Moment (μB) |
|---|---|---|---|---|
| Sr57 (the defect's) | 0.00 | 0.00 0.00 0.00 | 0.00 | 0.00 |
| Br18 | 2.94 | −0.01 −2.42 −1.68 | 0.03 | 0.00 |
| Br33 | 2.95 | 0.01 2.42 1.69 | 0.04 | 0.00 |
| Br37 | 2.99 | 2.12 1.21 −1.74 | 0.03 | 0.01 |
| Br19 | 3.00 | −2.12 −1.21 1.74 | 0.03 | −0.01 |
| Br17 | 3.00 | −2.15 1.19 −1.71 | 0.02 | 0.01 |
| Br47 | 3.00 | 2.15 −1.18 1.72 | 0.02 | −0.01 |
| Cs71 | 4.78 | 0.04 −4.41 1.83 | 0.02 | 0.00 |
| Cs59 | 4.78 | −0.02 0.20 −4.77 | 0.01 | 0.00 |
| Cs58 | 4.78 | −0.03 4.42 −1.82 | 0.02 | 0.00 |
| Cs69 | 4.78 | 3.98 −2.17 −1.52 | 0.02 | 0.00 |
| Cs61 | 4.78 | −3.99 −2.17 −1.52 | 0.02 | 0.00 |
| Cs60 | 4.79 | −3.98 2.19 1.52 | 0.02 | 0.00 |
| Cs70 | 4.79 | 0.03 −0.18 4.79 | 0.01 | 0.00 |

VASP's levels round the last filled one were these, in eV.

```
 spin component 1
 k-point     1 :       0.2300    0.2700    0.0000
  band No.  band energies     occupation
    332      -0.5526      1.00000
    333      -0.4528      1.00000
    334      -0.4083      1.00000
    335      -0.3798      1.00000
    336      -0.3323      1.00000
    337      -0.2308      0.99993
    338      -0.1249      0.00013
    339       1.8325      0.00000
    340       2.1447      0.00000
    341       3.7768      0.00000
    342       3.7927      0.00000
    343       3.8910      0.00000
 spin component 2
 k-point     1 :       0.2300    0.2700    0.0000
  band No.  band energies     occupation
    332      -0.5533      1.00000
    333      -0.4552      1.00000
    334      -0.4068      1.00000
    335      -0.3749      1.00000
    336      -0.3303      1.00000
    337      -0.2277      0.99985
    338      -0.1238      0.00009
    339       1.8329      0.00000
    340       2.1452      0.00000
    341       3.7795      0.00000
    342       3.7955      0.00000
    343       3.8903      0.00000
```

The mean potential at the atoms differs from the perfect cell's so that +0.100 eV is added to each, and the perfect cell's highest filled level, −0.026 eV, is taken away. The shares are from VASP's projections on the atoms.

| Spin | Band | Level (eV) | Filling | Atoms spanned | Largest shares |
|---|---|---|---|---|---|
| up | 337 | −0.11 | 1.00 | 31.7 | Pb79 6%, Pb78 6%, Br8 4% |
| up | 338 | 0.00 | 0.00 | 30.1 | Pb77 7%, Pb76 7%, Mn3 5% |
| down | 337 | −0.10 | 1.00 | 33.3 | Pb78 6%, Pb79 5%, Br40 4% |
| down | 338 | 0.00 | 0.00 | 31.6 | Pb77 6%, Pb80 6%, Mn2 5% |

The orbital that holds the hole, or part of it, spans 30.1 atoms and lies near the valence band's edge, so the hole has gone to the band. From this start the defect doesn't localise that carrier, so this isn't counted as a charge state of its own. The carrier is taken as free, which leaves out any weaker binding.

##### Charge +1

VASP printed this energy after each step of the relaxation, in eV, and then these last iterations.

```
   1 F= -.16639463E+04 E0= -.16639413E+04  d E =-.100115E-01  mag=     0.3710
   1 F= -.16651210E+04 E0= -.16651162E+04  d E =-.958461E-02  mag=     0.4390
   1 F= -.16653550E+04 E0= -.16653510E+04  d E =-.814670E-02  mag=     0.5970
   1 F= -.16654137E+04 E0= -.16654113E+04  d E =-.479720E-02  mag=     0.8038
   1 F= -.16654323E+04 E0= -.16654318E+04  d E =-.100995E-02  mag=     0.9802
   1 F= -.16654388E+04 E0= -.16654387E+04  d E =-.701562E-04  mag=     1.0013
   1 F= -.16654406E+04 E0= -.16654406E+04  d E =-.171843E-04  mag=     1.0045
   1 F= -.16654431E+04 E0= -.16654431E+04  d E =-.264567E-04  mag=     0.9996
   1 F= -.16654214E+04 E0= -.16654214E+04  d E =-.260821E-04  mag=     1.0047
   1 F= -.16654436E+04 E0= -.16654435E+04  d E =-.223010E-04  mag=     0.9993

       N       E                     dE             d eps       ncg     rms          rms(c)
...
DAV:  10    -0.166544521330E+04    0.35422E-02   -0.53708E-02  1770   0.417E-01    0.484E-01
DAV:  11    -0.166544574743E+04   -0.53413E-03   -0.93700E-03  1665   0.158E-01    0.378E-01
DAV:  12    -0.166544382617E+04    0.19213E-02   -0.47398E-03  1530   0.137E-01    0.246E-01
DAV:  13    -0.166544340822E+04    0.41795E-03   -0.58991E-03  1590   0.151E-01    0.134E-01
DAV:  14    -0.166544353909E+04   -0.13087E-03   -0.27704E-03  1710   0.801E-02    0.625E-02
DAV:  15    -0.166544356074E+04   -0.21653E-04   -0.15553E-04   825   0.246E-02
   1 F= -.16654436E+04 E0= -.16654435E+04  d E =-.223010E-04  mag=     0.9993

  free  energy   TOTEN  =     -1665.44356074 eV
  energy  without entropy=    -1665.44353844  energy(sigma->0) =    -1665.44354959
```

It started from the perfect crystal's positions, with the bonds round one or two ions bent to hold the extra charge, slightly shaken. In 10 steps F fell by 1.50 eV, E0 ended at −1665.4435 eV, and the largest force ended at 0.044 eV/Å. The cell's moment is 1.00 μB, against 0.00 without the defect. The relaxation and the second sampling of k took 84 min of wall time on 60 CPU cores.

Its atoms are Mn 1 to 4, Br 5 to 52, Sr 53 to 57, Cs 58 to 73, Hg 74 to 75 and Pb 76 to 80. These are the relaxed atoms nearest to the defect, and any others that moved far, with the moments that VASP found in their spheres.

| Atom | From the defect (Å) | Offset x, y, z (Å) | Moved (Å) | Moment (μB) |
|---|---|---|---|---|
| Sr57 (the defect's) | 0.00 | 0.00 0.00 0.00 | 0.01 | 0.00 |
| Br18 | 2.94 | 0.00 −2.43 −1.65 | 0.02 | 0.00 |
| Br33 | 2.94 | 0.02 2.42 1.67 | 0.03 | 0.01 |
| Br37 | 2.98 | 2.10 1.20 −1.74 | 0.02 | 0.02 |
| Br17 | 2.98 | −2.13 1.19 −1.71 | 0.01 | 0.02 |
| Br19 | 2.98 | −2.10 −1.20 1.74 | 0.02 | −0.01 |
| Br47 | 2.99 | 2.14 −1.17 1.72 | 0.02 | −0.01 |
| Cs70 | 4.76 | 0.02 −0.16 4.76 | 0.03 | 0.00 |
| Cs58 | 4.77 | −0.03 4.42 −1.81 | 0.01 | 0.00 |
| Cs71 | 4.78 | 0.03 −4.42 1.81 | 0.01 | 0.00 |
| Cs69 | 4.78 | 3.98 −2.18 −1.51 | 0.02 | 0.00 |
| Cs61 | 4.78 | −3.98 −2.16 −1.53 | 0.02 | 0.00 |
| Cs60 | 4.79 | −3.99 2.18 1.52 | 0.02 | 0.00 |
| Cs68 | 4.80 | 3.98 2.18 1.53 | 0.03 | 0.00 |

VASP's levels round the last filled one were these, in eV.

```
 spin component 1
 k-point     1 :       0.2300    0.2700    0.0000
  band No.  band energies     occupation
    333      -0.4493      1.00000
    334      -0.3959      1.00000
    335      -0.3655      1.00000
    336      -0.3253      1.00000
    337      -0.2300      1.00000
    338      -0.1611      0.99979
    339       1.9095      0.00000
    340       2.1613      0.00000
    341       3.7639      0.00000
    342       3.7780      0.00000
    343       3.8900      0.00000
    344       3.9937      0.00000
 spin component 2
 k-point     1 :       0.2300    0.2700    0.0000
  band No.  band energies     occupation
    332      -0.5152      1.00000
    333      -0.4293      1.00000
    334      -0.3880      1.00000
    335      -0.3481      1.00000
    336      -0.2774      1.00000
    337      -0.2111      1.00000
    338      -0.0613      0.00021
    339       1.9160      0.00000
    340       2.1751      0.00000
    341       3.8411      0.00000
    342       3.8569      0.00000
    343       3.9791      0.00000
```

The mean potential at the atoms differs from the perfect cell's so that +0.068 eV is added to each, and the perfect cell's highest filled level, −0.026 eV, is taken away. The shares are from VASP's projections on the atoms.

| Spin | Band | Level (eV) | Filling | Atoms spanned | Largest shares |
|---|---|---|---|---|---|
| up | 338 | −0.07 | 1.00 | 35.5 | Pb76 5%, Pb77 5%, Mn3 5% |
| up | 339 | 2.00 | 0.00 | 6.7 | Hg74 35%, Br6 7%, Br45 7% |
| down | 337 | −0.12 | 1.00 | 31.8 | Pb78 7%, Br50 5%, Br40 5% |
| down | 338 | 0.03 | 0.00 | 28.1 | Pb77 7%, Mn2 7%, Pb80 6% |

The orbital that holds the hole, or part of it, spans 28.1 atoms and lies near the valence band's edge, so the hole has gone to the band. From this start the defect doesn't localise that carrier, so this isn't counted as a charge state of its own. The carrier is taken as free, which leaves out any weaker binding.

##### Charge 0

VASP printed this energy after each step of the relaxation, in eV, and then these last iterations.

```
   1 F= -.16655070E+04 E0= -.16655070E+04  d E =-.436282E-19  mag=     0.0000
   1 F= -.16655209E+04 E0= -.16655209E+04  d E =-.166552E+04  mag=     0.0000
   2 F= -.16655230E+04 E0= -.16655230E+04  d E =-.166552E+04  mag=     0.0000
   3 F= -.16655235E+04 E0= -.16655235E+04  d E =-.166552E+04  mag=    -0.0000
   4 F= -.16655109E+04 E0= -.16655109E+04  d E =-.166551E+04  mag=     0.0000
   5 F= -.16655240E+04 E0= -.16655240E+04  d E =-.166552E+04  mag=    -0.0000
   1 F= -.16655243E+04 E0= -.16655243E+04  d E =-.832434E-14  mag=    -0.0000

       N       E                     dE             d eps       ncg     rms          rms(c)
...
DAV:   4    -0.166552476638E+04    0.25157E-01   -0.12909E-01  1680   0.773E-01    0.361E-01
DAV:   5    -0.166552638700E+04   -0.16206E-02   -0.32481E-02  1740   0.341E-01    0.368E-01
DAV:   6    -0.166552589536E+04    0.49164E-03   -0.27456E-03  1710   0.122E-01    0.238E-01
DAV:   7    -0.166552511732E+04    0.77805E-03   -0.77511E-04  1320   0.776E-02    0.171E-01
DAV:   8    -0.166552430456E+04    0.81276E-03   -0.11002E-03  1560   0.108E-01    0.479E-02
DAV:   9    -0.166552433250E+04   -0.27939E-04   -0.11506E-03  1515   0.495E-02
   1 F= -.16655243E+04 E0= -.16655243E+04  d E =-.832434E-14  mag=    -0.0000

  free  energy   TOTEN  =     -1665.52433250 eV
  energy  without entropy=    -1665.52433250  energy(sigma->0) =    -1665.52433250
```

At this charge every ion could keep its nominal one. It started from PET-MAD's structure, slightly shaken. In 7 steps F fell by 0.02 eV, E0 ended at −1665.5243 eV, and the largest force ended at 0.032 eV/Å. The cell's moment is 0.00 μB, against 0.00 without the defect. The relaxation and the second sampling of k took 12 min of wall time on 60 CPU cores.

Its atoms are Mn 1 to 4, Br 5 to 52, Sr 53 to 57, Cs 58 to 73, Hg 74 to 75 and Pb 76 to 80. These are the relaxed atoms nearest to the defect, and any others that moved far, with the moments that VASP found in their spheres.

| Atom | From the defect (Å) | Offset x, y, z (Å) | Moved (Å) | Moment (μB) |
|---|---|---|---|---|
| Sr57 (the defect's) | 0.00 | 0.00 0.00 0.00 | 0.00 | 0.00 |
| Br33 | 2.93 | −0.01 2.42 1.66 | 0.01 | 0.00 |
| Br18 | 2.94 | 0.00 −2.43 −1.66 | 0.01 | 0.00 |
| Br19 | 2.98 | −2.09 −1.21 1.75 | 0.01 | −0.01 |
| Br37 | 2.98 | 2.09 1.20 −1.75 | 0.01 | 0.01 |
| Br17 | 2.98 | −2.13 1.18 −1.72 | 0.01 | 0.01 |
| Br47 | 2.98 | 2.13 −1.18 1.72 | 0.01 | −0.01 |
| Cs58 | 4.79 | −0.03 4.43 −1.83 | 0.02 | 0.00 |
| Cs71 | 4.80 | 0.02 −4.43 1.83 | 0.02 | 0.00 |
| Cs70 | 4.80 | 0.02 −0.20 4.80 | 0.02 | 0.00 |
| Cs59 | 4.81 | −0.02 0.20 −4.81 | 0.03 | 0.00 |
| Cs68 | 4.81 | 4.02 2.17 1.51 | 0.02 | 0.00 |
| Cs61 | 4.81 | −4.02 −2.18 −1.51 | 0.03 | 0.00 |
| Cs60 | 4.82 | −4.02 2.17 1.52 | 0.03 | 0.00 |

VASP's levels round the last filled one were these, in eV.

```
 spin component 1
 k-point     1 :       0.2300    0.2700    0.0000
  band No.  band energies     occupation
    333      -0.4121      1.00000
    334      -0.3838      1.00000
    335      -0.3412      1.00000
    336      -0.2684      1.00000
    337      -0.2085      1.00000
    338      -0.0912      1.00000
    339       1.9976      0.00000
    340       2.2061      0.00000
    341       3.8559      0.00000
    342       3.8627      0.00000
    343       4.0142      0.00000
    344       4.1768      0.00000
 spin component 2
 k-point     1 :       0.2300    0.2700    0.0000
  band No.  band energies     occupation
    333      -0.4117      1.00000
    334      -0.3856      1.00000
    335      -0.3422      1.00000
    336      -0.2684      1.00000
    337      -0.2086      1.00000
    338      -0.0917      1.00000
    339       1.9977      0.00000
    340       2.2062      0.00000
    341       3.8557      0.00000
    342       3.8623      0.00000
    343       4.0146      0.00000
    344       4.1774      0.00000
```

The mean potential at the atoms differs from the perfect cell's so that +0.033 eV is added to each, and the perfect cell's highest filled level, −0.026 eV, is taken away. The shares are from VASP's projections on the atoms.

| Spin | Band | Level (eV) | Filling | Atoms spanned | Largest shares |
|---|---|---|---|---|---|
| up | 338 | −0.03 | 1.00 | 30.9 | Mn3 6%, Pb77 6%, Mn1 6% |
| up | 339 | 2.06 | 0.00 | 8 | Hg74 31%, Hg75 10%, Br45 7% |
| down | 338 | −0.03 | 1.00 | 30.8 | Mn2 6%, Pb77 6%, Mn4 6% |
| down | 339 | 2.06 | 0.00 | 8 | Hg74 31%, Hg75 10%, Br45 7% |

E_defect − E_perfect = −1665.5243 − (−1702.6288) = 37.104 eV.

With the second sampling of k the same atoms gave this.

```
   1 F= -.16655271E+04 E0= -.16655271E+04  d E =-.304077E-81  mag=     0.0000
```

There the difference is −1665.5271 − (−1702.6527) = 37.126 eV. The error bar is √(0.021² + 0.001²), which is rounded to 0.02 eV.

Against the pure elements, with E_F = 0, E_f = 37.104 − (−14.832) + (−55.900) = −3.96 ± 0.02 eV. It becomes −3.96 − (−7.10) + (−3.05) = 0.08 eV when Br-rich and −3.96 − (−5.74) + (−1.71) = 0.07 eV when Br-poor.

##### Charge −1

VASP printed this energy after each step of the relaxation, in eV, and then these last iterations.

```
   1 F= -.16630784E+04 E0= -.16630784E+04  d E =-.794305E-11  mag=     1.0005
   1 F= -.16635305E+04 E0= -.16635305E+04  d E =-.166353E+04  mag=     0.9999
   2 F= -.16636714E+04 E0= -.16636714E+04  d E =-.166367E+04  mag=     1.0002
   3 F= -.16637033E+04 E0= -.16637033E+04  d E =-.166370E+04  mag=     0.9994
   4 F= -.16637154E+04 E0= -.16637154E+04  d E =-.166372E+04  mag=     0.9995
   5 F= -.16637251E+04 E0= -.16637251E+04  d E =-.166373E+04  mag=     1.0003
   6 F= -.16637259E+04 E0= -.16637259E+04  d E =-.166373E+04  mag=     0.9999
   7 F= -.16637265E+04 E0= -.16637265E+04  d E =-.166373E+04  mag=     0.9999
   1 F= -.16637272E+04 E0= -.16637272E+04  d E =-.583923E-15  mag=     1.0000
   1 F= -.16637121E+04 E0= -.16637121E+04  d E =-.694340E-21  mag=     1.0003
   1 F= -.16637272E+04 E0= -.16637272E+04  d E =-.508470E-12  mag=     1.0000
   1 F= -.16637245E+04 E0= -.16637245E+04  d E =-.478919E-15  mag=     1.0000

       N       E                     dE             d eps       ncg     rms          rms(c)
...
DAV:   8    -0.166371986402E+04    0.16717E-01   -0.11132E-01  1650   0.710E-01    0.499E-01
DAV:   9    -0.166372523897E+04   -0.53750E-02   -0.47101E-02  1605   0.346E-01    0.523E-01
DAV:  10    -0.166372459270E+04    0.64628E-03   -0.43904E-03  1695   0.111E-01    0.355E-01
DAV:  11    -0.166372412363E+04    0.46907E-03   -0.60196E-03  1575   0.156E-01    0.127E-01
DAV:  12    -0.166372443155E+04   -0.30792E-03   -0.22166E-03  1635   0.710E-02    0.880E-02
DAV:  13    -0.166372445188E+04   -0.20327E-04   -0.16444E-04   870   0.361E-02
   1 F= -.16637245E+04 E0= -.16637245E+04  d E =-.478919E-15  mag=     1.0000

  free  energy   TOTEN  =     -1663.72445188 eV
  energy  without entropy=    -1663.72445188  energy(sigma->0) =    -1663.72445188
```

It has 1 electron more than the nominal charges would give. It started from the perfect crystal's positions, with the bonds round one or two ions bent to hold the extra charge, slightly shaken. In 12 steps F fell by 0.65 eV, E0 ended at −1663.7244 eV, and the largest force ended at 0.035 eV/Å. The cell's moment is 1.00 μB, against 0.00 without the defect. The relaxation and the second sampling of k took 18 min of wall time on 60 CPU cores.

Its atoms are Mn 1 to 4, Br 5 to 52, Sr 53 to 57, Cs 58 to 73, Hg 74 to 75 and Pb 76 to 80. These are the relaxed atoms nearest to the defect, and any others that moved far, with the moments that VASP found in their spheres.

| Atom | From the defect (Å) | Offset x, y, z (Å) | Moved (Å) | Moment (μB) |
|---|---|---|---|---|
| Sr57 (the defect's) | 0.00 | 0.00 0.00 0.00 | 0.00 | 0.00 |
| Br33 | 2.92 | −0.01 2.42 1.64 | 0.01 | 0.00 |
| Br18 | 2.92 | 0.01 −2.42 −1.65 | 0.01 | 0.00 |
| Br37 | 2.96 | 2.10 1.19 −1.72 | 0.03 | 0.02 |
| Br19 | 2.96 | −2.10 −1.19 1.72 | 0.03 | −0.01 |
| Br17 | 2.98 | −2.15 1.17 −1.69 | 0.03 | 0.02 |
| Br47 | 2.98 | 2.15 −1.17 1.70 | 0.03 | −0.01 |
| Cs68 | 4.83 | 4.04 2.18 1.51 | 0.04 | 0.00 |
| Cs61 | 4.84 | −4.04 −2.18 −1.52 | 0.05 | 0.00 |
| Cs69 | 4.84 | 4.04 −2.18 −1.53 | 0.05 | 0.00 |
| Cs60 | 4.84 | −4.05 2.18 1.52 | 0.05 | 0.00 |
| Cs71 | 4.85 | 0.03 −4.46 1.90 | 0.10 | 0.00 |
| Cs58 | 4.85 | −0.03 4.46 −1.90 | 0.10 | 0.00 |
| Cs70 | 4.86 | 0.02 −0.26 4.85 | 0.10 | 0.00 |
| Hg74 | 7.95 | 0.00 −4.55 6.52 | 0.04 | 0.33 |

VASP's levels round the last filled one were these, in eV.

```
 spin component 1
 k-point     1 :       0.2300    0.2700    0.0000
  band No.  band energies     occupation
    334      -0.3994      1.00000
    335      -0.2852      1.00000
    336      -0.2002      1.00000
    337      -0.1709      1.00000
    338       0.0354      1.00000
    339       1.5769      1.00000
    340       2.1566      0.00000
    341       3.8759      0.00000
    342       3.8963      0.00000
    343       4.1721      0.00000
    344       4.1924      0.00000
    345       4.2340      0.00000
 spin component 2
 k-point     1 :       0.2300    0.2700    0.0000
  band No.  band energies     occupation
    333      -0.4056      1.00000
    334      -0.3903      1.00000
    335      -0.2711      1.00000
    336      -0.1871      1.00000
    337      -0.1482      1.00000
    338       0.0451      1.00000
    339       1.9672      0.00000
    340       2.2053      0.00000
    341       3.8974      0.00000
    342       3.9150      0.00000
    343       4.1906      0.00000
    344       4.2095      0.00000
```

The mean potential at the atoms differs from the perfect cell's so that +0.005 eV is added to each, and the perfect cell's highest filled level, −0.026 eV, is taken away. The shares are from VASP's projections on the atoms.

| Spin | Band | Level (eV) | Filling | Atoms spanned | Largest shares |
|---|---|---|---|---|---|
| up | 339 | 1.61 | 1.00 | 5.1 | Hg74 41%, Br45 8%, Br6 8% |
| up | 340 | 2.19 | 0.00 | 5.2 | Hg75 41%, Br30 9%, Br21 9% |
| down | 338 | 0.08 | 1.00 | 24.1 | Pb77 8%, Br42 8%, Pb80 7% |
| down | 339 | 2.00 | 0.00 | 6.6 | Hg74 35%, Hg75 9%, Br45 6% |

VASP's potentials at the atoms were these, in eV.

```
       1 -78.9767       2 -78.9600       3 -78.9741       4 -78.9584       5 -68.7130
       6 -68.9520       7 -68.6515       8 -68.6610       9 -69.0174      10 -68.6609
      11 -68.8066      12 -68.7112      13 -69.0009      14 -68.6270      15 -68.7401
      16 -68.6224      17 -68.9002      18 -69.0515      19 -68.9084      20 -68.6577
      21 -69.3443      22 -68.6608      23 -69.0100      24 -68.7370      25 -68.8033
      26 -68.6184      27 -68.7264      28 -68.6228      29 -68.8092      30 -69.3477
      31 -68.8084      32 -68.6196      33 -69.0499      34 -68.6224      35 -68.6473
      36 -68.7137      37 -68.8983      38 -68.6588      39 -68.7340      40 -68.6588
      41 -69.0032      42 -69.0094      43 -69.0001      44 -68.6259      45 -68.9460
      46 -68.6216      47 -68.9082      48 -68.7416      49 -68.7219      50 -68.6596
      51 -68.7203      52 -68.6612      53 -43.9714      54 -43.9600      55 -43.9682
      56 -43.9580      57 -44.1892      58 -55.0990      59 -55.1183      60 -55.1708
      61 -55.1723      62 -55.1186      63 -55.0968      64 -55.0476      65 -55.0471
      66 -55.0985      67 -55.1196      68 -55.1704      69 -55.1679      70 -55.1262
      71 -55.1125      72 -55.0429      73 -55.0477      74 -46.5239      75 -47.5578
      76-102.0607      77-102.4003      78-102.3316      79-102.3309      80-102.0618
```

The point-charge model gives +0.127 eV for the images. Beyond 7.99 Å the 29 far atoms' potentials differ from the model's by −0.050 V, with a scatter of 0.123 V. So E_corr = 0.127 − (−1)(−0.050) = +0.078 eV.

E_defect − E_perfect = −1663.7244 − (−1702.6288) = 38.904 eV.

With the second sampling of k the same atoms gave this.

```
   1 F= -.16637042E+04 E0= -.16637042E+04  d E =-.613298E-13  mag=     1.0000
```

There the difference is −1663.7042 − (−1702.6527) = 38.949 eV. The error bar is √(0.044² + 0.123² + 0.005²), which is rounded to 0.13 eV.

Against the pure elements, with E_F = 0, E_f = 38.904 + (0.078) − (−14.832) + (−55.900) + (−1)(0.128) = −2.21 ± 0.13 eV. It becomes −2.21 − (−7.10) + (−3.05) = 1.83 eV when Br-rich and −2.21 − (−5.74) + (−1.71) = 1.82 eV when Br-poor.

##### Its transition levels

Its lowest states cross where E_F = (−2.21 − (−3.96))/1 = 1.75 eV, from 0 to −1.

#### The Mn vacancy, on site Mn1

##### Charge 0

VASP printed this energy after each step of the relaxation, in eV, and then these last iterations.

```
   1 F= -.16811615E+04 E0= -.16811588E+04  d E =-.533496E-02  mag=    -3.2175
   1 F= -.16832911E+04 E0= -.16832865E+04  d E =-.168329E+04  mag=    -3.5208
   2 F= -.16838088E+04 E0= -.16838070E+04  d E =-.168381E+04  mag=    -3.1495
   3 F= -.16839547E+04 E0= -.16839547E+04  d E =-.168395E+04  mag=    -3.0057
   4 F= -.16839897E+04 E0= -.16839897E+04  d E =-.168399E+04  mag=    -3.0028
   5 F= -.16840010E+04 E0= -.16840010E+04  d E =-.168400E+04  mag=    -2.9961
   6 F= -.16840066E+04 E0= -.16840066E+04  d E =-.168401E+04  mag=    -2.9980
   7 F= -.16840092E+04 E0= -.16840092E+04  d E =-.168401E+04  mag=    -3.0003
   8 F= -.16840116E+04 E0= -.16840116E+04  d E =-.168401E+04  mag=    -3.0005
   9 F= -.16840118E+04 E0= -.16840118E+04  d E =-.168401E+04  mag=    -3.0020
  10 F= -.16840127E+04 E0= -.16840127E+04  d E =-.168401E+04  mag=    -3.0009
  11 F= -.16840105E+04 E0= -.16840105E+04  d E =-.168401E+04  mag=    -2.9971
  12 F= -.16840133E+04 E0= -.16840133E+04  d E =-.168401E+04  mag=    -2.9989
   1 F= -.16840139E+04 E0= -.16840139E+04  d E =-.200524E-05  mag=    -3.0000

       N       E                     dE             d eps       ncg     rms          rms(c)
...
DAV:   4    -0.168401246146E+04    0.39591E-01   -0.21783E-01  1665   0.822E-01    0.439E-01
DAV:   5    -0.168401577924E+04   -0.33178E-02   -0.41833E-02  1710   0.371E-01    0.510E-01
DAV:   6    -0.168401547172E+04    0.30752E-03   -0.30812E-03  1680   0.107E-01    0.354E-01
DAV:   7    -0.168401470018E+04    0.77154E-03   -0.12900E-03  1440   0.860E-02    0.285E-01
DAV:   8    -0.168401389251E+04    0.80767E-03   -0.18726E-03  1485   0.111E-01    0.765E-02
DAV:   9    -0.168401393577E+04   -0.43264E-04   -0.88919E-04  1305   0.476E-02
   1 F= -.16840139E+04 E0= -.16840139E+04  d E =-.200524E-05  mag=    -3.0000

  free  energy   TOTEN  =     -1684.01393577 eV
  energy  without entropy=    -1684.01393377  energy(sigma->0) =    -1684.01393477
```

It started from PET-MAD's structure, with the bonds round one or two ions bent to hold the extra charge, slightly shaken. In 14 steps F fell by 2.85 eV, E0 ended at −1684.0139 eV, and the largest force ended at 0.033 eV/Å. The cell's moment is −3.00 μB, against 0.00 without the defect. The relaxation and the second sampling of k took 43 min of wall time on 60 CPU cores.

Its atoms are Mn 1 to 3, Br 4 to 51, Sr 52 to 55, Cs 56 to 71, Hg 72 to 73 and Pb 74 to 79. These are the relaxed atoms nearest to the defect, and any others that moved far, with the moments that VASP found in their spheres.

| Atom | From the defect (Å) | Offset x, y, z (Å) | Moved (Å) | Moment (μB) |
|---|---|---|---|---|
| Br34 | 2.72 | −1.95 1.12 −1.54 | 0.05 | 0.00 |
| Br35 | 2.78 | 0.00 −2.34 −1.49 | 0.12 | 0.02 |
| Br30 | 2.79 | 2.01 1.11 −1.58 | 0.13 | 0.01 |
| Br50 | 2.79 | 0.00 2.21 1.70 | 0.09 | 0.01 |
| Br36 | 2.89 | −2.01 −1.20 1.70 | 0.17 | 0.08 |
| Br40 | 2.91 | 2.02 −1.22 1.70 | 0.20 | 0.08 |
| Cs63 | 4.53 | 0.01 0.12 −4.53 | 0.15 | 0.00 |
| Cs62 | 4.55 | 0.01 4.23 −1.68 | 0.15 | 0.00 |
| Cs64 | 4.60 | 3.83 2.07 1.49 | 0.15 | 0.00 |
| Cs57 | 4.62 | −3.86 −2.10 −1.44 | 0.16 | 0.00 |
| Cs65 | 4.62 | 3.85 −2.09 −1.47 | 0.13 | 0.00 |
| Cs56 | 4.64 | −3.86 2.07 1.51 | 0.16 | 0.00 |
| Cs66 | 4.70 | 0.03 −0.07 4.70 | 0.16 | 0.00 |
| Cs67 | 4.71 | 0.02 −4.39 1.70 | 0.15 | 0.00 |

VASP's levels round the last filled one were these, in eV.

```
 spin component 1
 k-point     1 :       0.2300    0.2700    0.0000
  band No.  band energies     occupation
    327      -0.4959      1.00000
    328      -0.4662      1.00000
    329      -0.4186      1.00000
    330      -0.3461      1.00000
    331      -0.2255      1.00000
    332      -0.1787      0.99998
    333       1.9742      0.00000
    334       2.1145      0.00000
    335       3.5359      0.00000
    336       3.6982      0.00000
    337       3.7100      0.00000
    338       3.7469      0.00000
 spin component 2
 k-point     1 :       0.2300    0.2700    0.0000
  band No.  band energies     occupation
    330      -0.4953      1.00000
    331      -0.4671      1.00000
    332      -0.4395      1.00000
    333      -0.3643      1.00000
    334      -0.3039      1.00000
    335      -0.2718      1.00000
    336      -0.0612      0.00002
    337       0.0711      0.00000
    338       1.9902      0.00000
    339       2.1863      0.00000
    340       3.6843      0.00000
    341       3.9120      0.00000
```

The mean potential at the atoms differs from the perfect cell's so that +0.114 eV is added to each, and the perfect cell's highest filled level, −0.026 eV, is taken away. The shares are from VASP's projections on the atoms.

| Spin | Band | Level (eV) | Filling | Atoms spanned | Largest shares |
|---|---|---|---|---|---|
| up | 332 | −0.04 | 1.00 | 31 | Mn1 7%, Pb78 7%, Pb77 5% |
| up | 333 | 2.11 | 0.00 | 9.7 | Hg73 22%, Hg72 19%, Br30 6% |
| down | 335 | −0.13 | 1.00 | 37.3 | Mn2 5%, Br4 5%, Pb74 5% |
| down | 336 | 0.08 | 0.00 | 35.4 | Mn2 7%, Pb75 6%, Pb78 5% |
| down | 337 | 0.21 | 0.00 | 23.7 | Mn2 9%, Pb78 7%, Br18 7% |

The orbital that holds the hole, or part of it, spans 35.4 atoms and lies near the valence band's edge, so the hole has gone to the band. From this start the defect doesn't localise that carrier, so this isn't counted as a charge state of its own. The carrier is taken as free, which leaves out any weaker binding.

##### Charge −1

VASP printed this energy after each step of the relaxation, in eV, and then these last iterations.

```
   1 F= -.16827181E+04 E0= -.16827181E+04  d E =-.112820E-04  mag=    -3.9997
   1 F= -.16833923E+04 E0= -.16833923E+04  d E =-.168339E+04  mag=    -4.0311
   2 F= -.16836549E+04 E0= -.16836549E+04  d E =-.168365E+04  mag=    -4.0020
   3 F= -.16837678E+04 E0= -.16837678E+04  d E =-.168377E+04  mag=    -4.0046
   4 F= -.16839243E+04 E0= -.16839243E+04  d E =-.168392E+04  mag=    -4.0008
   5 F= -.16840078E+04 E0= -.16840078E+04  d E =-.168401E+04  mag=    -3.9977
   6 F= -.16840438E+04 E0= -.16840438E+04  d E =-.168404E+04  mag=    -3.9998
   7 F= -.16840671E+04 E0= -.16840671E+04  d E =-.168407E+04  mag=    -3.9972
   8 F= -.16840810E+04 E0= -.16840810E+04  d E =-.168408E+04  mag=    -4.0003
   9 F= -.16840878E+04 E0= -.16840878E+04  d E =-.168409E+04  mag=    -3.9998
  10 F= -.16840940E+04 E0= -.16840940E+04  d E =-.168409E+04  mag=    -3.9984
  11 F= -.16840968E+04 E0= -.16840968E+04  d E =-.168410E+04  mag=    -4.0002
  12 F= -.16841000E+04 E0= -.16841000E+04  d E =-.168410E+04  mag=    -4.0027
  13 F= -.16841024E+04 E0= -.16841024E+04  d E =-.168410E+04  mag=    -4.0017
  14 F= -.16841060E+04 E0= -.16841060E+04  d E =-.168411E+04  mag=    -3.9996
  15 F= -.16841072E+04 E0= -.16841072E+04  d E =-.168411E+04  mag=    -3.9975
  16 F= -.16841096E+04 E0= -.16841096E+04  d E =-.168411E+04  mag=    -4.0005
  17 F= -.16841122E+04 E0= -.16841122E+04  d E =-.168411E+04  mag=    -4.0000
  18 F= -.16841148E+04 E0= -.16841148E+04  d E =-.168411E+04  mag=    -4.0002
  19 F= -.16841176E+04 E0= -.16841176E+04  d E =-.168412E+04  mag=    -4.0003
   1 F= -.16841193E+04 E0= -.16841193E+04  d E =-.687145E-18  mag=    -4.0000
   1 F= -.16841113E+04 E0= -.16841113E+04  d E =-.333853E-25  mag=    -4.0000
   1 F= -.16841213E+04 E0= -.16841213E+04  d E =-.760594E-21  mag=    -4.0000
   1 F= -.16841186E+04 E0= -.16841186E+04  d E =-.373984E-12  mag=    -4.0000

       N       E                     dE             d eps       ncg     rms          rms(c)
...
DAV:   8    -0.168413173168E+04    0.44632E-01   -0.87556E-02  1695   0.640E-01    0.545E-01
DAV:   9    -0.168412299626E+04    0.87354E-02   -0.54967E-02  1875   0.427E-01    0.529E-01
DAV:  10    -0.168411988843E+04    0.31078E-02   -0.12413E-02  1710   0.228E-01    0.413E-01
DAV:  11    -0.168411858127E+04    0.13072E-02   -0.37426E-03  1770   0.144E-01    0.319E-01
DAV:  12    -0.168411845446E+04    0.12681E-03   -0.33465E-03  1575   0.117E-01    0.186E-01
DAV:  13    -0.168411858247E+04   -0.12801E-03   -0.15117E-03  1425   0.627E-02
   1 F= -.16841186E+04 E0= -.16841186E+04  d E =-.373984E-12  mag=    -4.0000

  free  energy   TOTEN  =     -1684.11858247 eV
  energy  without entropy=    -1684.11858247  energy(sigma->0) =    -1684.11858247
```

It has 1 hole more than the nominal charges would give. It started from the perfect crystal's positions, with the bonds round one or two ions bent to hold the extra charge, slightly shaken. In 24 steps F fell by 1.40 eV, E0 ended at −1684.1186 eV, and the largest force ended at 0.027 eV/Å. The cell's moment is −4.00 μB, against 0.00 without the defect. The relaxation and the second sampling of k took 58 min of wall time on 60 CPU cores.

Its atoms are Mn 1 to 3, Br 4 to 51, Sr 52 to 55, Cs 56 to 71, Hg 72 to 73 and Pb 74 to 79. These are the relaxed atoms nearest to the defect, and any others that moved far, with the moments that VASP found in their spheres.

| Atom | From the defect (Å) | Offset x, y, z (Å) | Moved (Å) | Moment (μB) |
|---|---|---|---|---|
| Br30 | 2.68 | 1.93 1.06 −1.53 | 0.02 | 0.00 |
| Br34 | 2.71 | −1.96 1.11 −1.52 | 0.06 | 0.00 |
| Br35 | 2.75 | −0.02 −2.31 −1.49 | 0.08 | 0.00 |
| Br50 | 2.76 | 0.00 2.20 1.67 | 0.07 | 0.00 |
| Br36 | 2.90 | −2.00 −1.19 1.72 | 0.19 | 0.04 |
| Br40 | 2.91 | 2.02 −1.20 1.72 | 0.20 | 0.04 |
| Cs63 | 4.54 | −0.04 0.15 −4.53 | 0.15 | 0.00 |
| Cs62 | 4.55 | −0.01 4.22 −1.71 | 0.14 | 0.00 |
| Cs64 | 4.60 | 3.84 2.05 1.47 | 0.16 | 0.00 |
| Cs65 | 4.60 | 3.85 −2.08 −1.44 | 0.16 | 0.00 |
| Cs57 | 4.61 | −3.86 −2.11 −1.40 | 0.16 | 0.00 |
| Cs56 | 4.64 | −3.87 2.05 1.53 | 0.15 | 0.00 |
| Cs67 | 4.69 | 0.02 −4.37 1.72 | 0.15 | 0.00 |
| Cs66 | 4.70 | 0.03 −0.10 4.70 | 0.14 | 0.00 |
| Hg73 | 5.31 | 3.79 2.12 −3.05 | 0.32 | 0.00 |

VASP's levels round the last filled one were these, in eV.

```
 spin component 1
 k-point     1 :       0.2300    0.2700    0.0000
  band No.  band energies     occupation
    327      -0.4582      1.00000
    328      -0.4379      1.00000
    329      -0.3972      1.00000
    330      -0.3411      1.00000
    331      -0.2049      1.00000
    332      -0.1505      1.00000
    333       2.0551      0.00000
    334       2.1888      0.00000
    335       3.4868      0.00000
    336       3.6291      0.00000
    337       3.6367      0.00000
    338       3.7086      0.00000
 spin component 2
 k-point     1 :       0.2300    0.2700    0.0000
  band No.  band energies     occupation
    331      -0.4481      1.00000
    332      -0.4259      1.00000
    333      -0.3477      1.00000
    334      -0.3246      1.00000
    335      -0.2481      1.00000
    336      -0.1227      1.00000
    337       0.1331      0.00000
    338       2.0642      0.00000
    339       2.2483      0.00000
    340       3.6601      0.00000
    341       3.8877      0.00000
    342       3.9479      0.00000
```

The mean potential at the atoms differs from the perfect cell's so that +0.084 eV is added to each, and the perfect cell's highest filled level, −0.026 eV, is taken away. The shares are from VASP's projections on the atoms.

| Spin | Band | Level (eV) | Filling | Atoms spanned | Largest shares |
|---|---|---|---|---|---|
| up | 332 | −0.04 | 1.00 | 29.5 | Mn1 9%, Pb75 5%, Br16 5% |
| up | 333 | 2.17 | 0.00 | 9.8 | Hg72 23%, Hg73 18%, Br34 6% |
| down | 336 | −0.01 | 1.00 | 38.1 | Mn3 6%, Pb75 5%, Mn2 5% |
| down | 337 | 0.24 | 0.00 | 11.9 | Mn2 21%, Br18 9%, Br22 9% |

VASP's potentials at the atoms were these, in eV.

```
       1 -79.1523       2 -79.7694       3 -79.1874       4 -68.9912       5 -69.3347
       6 -68.8700       7 -68.7208       8 -69.1566       9 -68.6931      10 -68.8746
      11 -68.7915      12 -69.0254      13 -68.6798      14 -68.6658      15 -68.7306
      16 -69.0413      17 -69.1981      18 -69.2892      19 -68.7166      20 -69.3700
      21 -68.6921      22 -69.2888      23 -68.6846      24 -68.9950      25 -68.6981
      26 -68.7843      27 -68.7105      28 -68.8802      29 -69.3582      30 -68.8351
      31 -68.6605      32 -69.1849      33 -68.7068      34 -68.8045      35 -67.8631
      36 -68.8551      37 -68.7198      38 -68.7984      39 -68.6737      40 -68.8546
      41 -69.2148      42 -69.0699      43 -68.6756      44 -69.3856      45 -68.7231
      46 -69.0626      47 -68.7967      48 -68.8723      49 -68.7178      50 -67.8588
      51 -68.6669      52 -44.0950      53 -43.7558      54 -43.7640      55 -44.0844
      56 -55.1092      57 -55.1106      58 -55.2443      59 -55.2617      60 -55.1631
      61 -55.1692      62 -55.0775      63 -55.0789      64 -55.0655      65 -55.0872
      66 -55.1038      67 -55.1065      68 -55.1454      69 -55.1524      70 -55.0500
      71 -55.0506      72 -47.6098      73 -47.6161      74-102.3663      75-102.5612
      76-102.3823      77-102.3794      78-102.5740      79-102.3890
```

The point-charge model gives +0.127 eV for the images. Beyond 7.99 Å the 22 far atoms' potentials differ from the model's by +0.133 V, with a scatter of 0.150 V. So E_corr = 0.127 − (−1)(0.133) = +0.260 eV.

E_defect − E_perfect = −1684.1186 − (−1702.6288) = 18.510 eV.

With the second sampling of k the same atoms gave this.

```
   1 F= -.16841051E+04 E0= -.16841051E+04  d E =-.568190E-12  mag=    -4.0000
```

There the difference is −1684.1050 − (−1702.6527) = 18.548 eV. The error bar is √(0.037² + 0.150² + 0.004²), which is rounded to 0.16 eV.

Against the pure elements, with E_F = 0, E_f = 18.510 + (0.260) + (−13.122) + (−1)(0.128) = 5.52 ± 0.16 eV. It becomes 5.52 + (−4.63) = 0.89 eV when Br-rich and 5.52 + (−3.29) = 2.23 eV when Br-poor.

##### Charge −2

VASP printed this energy after each step of the relaxation, in eV, and then these last iterations.

```
   1 F= -.16830301E+04 E0= -.16830301E+04  d E =-.174307E-31  mag=    -5.0000
   1 F= -.16837821E+04 E0= -.16837821E+04  d E =-.168378E+04  mag=    -5.0000
   2 F= -.16839852E+04 E0= -.16839852E+04  d E =-.168399E+04  mag=    -5.0000
   3 F= -.16840273E+04 E0= -.16840273E+04  d E =-.168403E+04  mag=    -5.0000
   4 F= -.16840361E+04 E0= -.16840361E+04  d E =-.168404E+04  mag=    -5.0000
   5 F= -.16840387E+04 E0= -.16840387E+04  d E =-.168404E+04  mag=    -5.0000
   6 F= -.16840407E+04 E0= -.16840407E+04  d E =-.168404E+04  mag=    -5.0000
   7 F= -.16840399E+04 E0= -.16840399E+04  d E =-.168404E+04  mag=    -5.0000
   1 F= -.16840409E+04 E0= -.16840409E+04  d E =-.279923E-13  mag=    -5.0000
   1 F= -.16838591E+04 E0= -.16838591E+04  d E =-.555540E-67  mag=    -5.0000
   1 F= -.16840395E+04 E0= -.16840395E+04  d E =-.588668E-14  mag=    -5.0047
   1 F= -.16840418E+04 E0= -.16840418E+04  d E =-.148461E-14  mag=    -5.0000
   1 F= -.16838574E+04 E0= -.16838574E+04  d E =-.706222E-12  mag=    -5.0017
   1 F= -.16840421E+04 E0= -.16840421E+04  d E =-.102933E-14  mag=    -5.0014

       N       E                     dE             d eps       ncg     rms          rms(c)
...
DAV:  14    -0.168406221295E+04    0.73910E-02   -0.79247E-02  1785   0.607E-01    0.664E-01
DAV:  15    -0.168404313318E+04    0.19080E-01   -0.34819E-02  1710   0.621E-01    0.450E-01
DAV:  16    -0.168404051265E+04    0.26205E-02   -0.50970E-02  1680   0.467E-01    0.267E-01
DAV:  17    -0.168404200925E+04   -0.14966E-02   -0.18614E-02  1620   0.222E-01    0.239E-01
DAV:  18    -0.168404203784E+04   -0.28587E-04   -0.16478E-03  1560   0.849E-02    0.133E-01
DAV:  19    -0.168404209733E+04   -0.59494E-04   -0.69167E-04  1320   0.533E-02
   1 F= -.16840421E+04 E0= -.16840421E+04  d E =-.102933E-14  mag=    -5.0014

  free  energy   TOTEN  =     -1684.04209733 eV
  energy  without entropy=    -1684.04209733  energy(sigma->0) =    -1684.04209733
```

At this charge every ion could keep its nominal one. It started from the perfect crystal's positions, slightly shaken. In 14 steps F fell by 1.01 eV, E0 ended at −1684.0421 eV, and the largest force ended at 0.026 eV/Å. The cell's moment is −5.00 μB, against 0.00 without the defect. The relaxation and the second sampling of k took 48 min of wall time on 60 CPU cores.

Its atoms are Mn 1 to 3, Br 4 to 51, Sr 52 to 55, Cs 56 to 71, Hg 72 to 73 and Pb 74 to 79. These are the relaxed atoms nearest to the defect, and any others that moved far, with the moments that VASP found in their spheres.

| Atom | From the defect (Å) | Offset x, y, z (Å) | Moved (Å) | Moment (μB) |
|---|---|---|---|---|
| Br35 | 2.80 | −0.02 −2.31 −1.58 | 0.13 | 0.00 |
| Br50 | 2.80 | 0.00 2.27 1.64 | 0.14 | 0.00 |
| Br36 | 2.80 | −1.96 −1.14 1.64 | 0.07 | 0.00 |
| Br40 | 2.82 | 1.97 −1.16 1.65 | 0.10 | 0.00 |
| Br30 | 2.83 | 2.03 1.14 −1.61 | 0.20 | 0.00 |
| Br34 | 2.84 | −2.03 1.16 −1.61 | 0.20 | 0.00 |
| Cs63 | 4.54 | −0.01 0.13 −4.54 | 0.10 | 0.00 |
| Cs62 | 4.56 | 0.00 4.24 −1.69 | 0.10 | 0.00 |
| Cs64 | 4.60 | 3.83 2.07 1.47 | 0.17 | 0.00 |
| Cs65 | 4.60 | 3.84 −2.08 −1.46 | 0.17 | 0.00 |
| Cs57 | 4.60 | −3.84 −2.09 −1.43 | 0.18 | 0.00 |
| Cs56 | 4.62 | −3.85 2.07 1.50 | 0.17 | 0.00 |
| Cs66 | 4.65 | 0.03 −0.10 4.65 | 0.24 | 0.00 |
| Cs67 | 4.65 | 0.03 −4.33 1.70 | 0.24 | 0.00 |

VASP's levels round the last filled one were these, in eV.

```
 spin component 1
 k-point     1 :       0.2300    0.2700    0.0000
  band No.  band energies     occupation
    327      -0.4630      1.00000
    328      -0.4058      1.00000
    329      -0.3147      1.00000
    330      -0.2776      1.00000
    331      -0.1571      1.00000
    332      -0.0681      1.00000
    333       2.0898      0.00000
    334       2.2547      0.00000
    335       3.6776      0.00000
    336       3.9905      0.00000
    337       4.0319      0.00000
    338       4.0631      0.00000
 spin component 2
 k-point     1 :       0.2300    0.2700    0.0000
  band No.  band energies     occupation
    332      -0.4202      1.00000
    333      -0.3448      1.00000
    334      -0.2562      1.00000
    335      -0.2139      1.00000
    336      -0.0787      1.00000
    337       0.0492      1.00000
    338       2.0910      0.00000
    339       2.3224      0.00000
    340       3.6915      0.00000
    341       3.9874      0.00000
    342       4.0453      0.00000
    343       4.0798      0.00000
```

The mean potential at the atoms differs from the perfect cell's so that +0.048 eV is added to each, and the perfect cell's highest filled level, −0.026 eV, is taken away. The shares are from VASP's projections on the atoms.

| Spin | Band | Level (eV) | Filling | Atoms spanned | Largest shares |
|---|---|---|---|---|---|
| up | 332 | 0.01 | 1.00 | 26.2 | Mn1 10%, Pb78 6%, Pb75 6% |
| up | 333 | 2.16 | 0.00 | 9.8 | Hg73 22%, Hg72 20%, Br30 5% |
| down | 337 | 0.12 | 1.00 | 23.4 | Mn2 10%, Br18 7%, Br22 7% |
| down | 338 | 2.16 | 0.00 | 10 | Hg73 22%, Hg72 20%, Br30 5% |

VASP's potentials at the atoms were these, in eV.

```
       1 -79.1120       2 -79.0462       3 -79.1133       4 -68.8616       5 -69.2230
       6 -68.8624       7 -68.7329       8 -69.1340       9 -68.7108      10 -68.8778
      11 -68.8146      12 -69.0260      13 -68.7069      14 -68.7858      15 -68.7352
      16 -69.0232      17 -69.1307      18 -68.8419      19 -68.7312      20 -69.2331
      21 -68.7102      22 -68.8419      23 -68.7953      24 -68.8424      25 -68.7093
      26 -68.8051      27 -68.7334      28 -68.8743      29 -69.2333      30 -68.7621
      31 -68.7013      32 -69.1292      33 -68.7282      34 -68.7669      35 -67.9114
      36 -68.6014      37 -68.7305      38 -68.8141      39 -68.6955      40 -68.6139
      41 -69.1326      42 -69.0177      43 -68.6970      44 -69.2206      45 -68.7246
      46 -69.0066      47 -68.8027      48 -68.8747      49 -68.7323      50 -67.9146
      51 -68.6952      52 -44.1058      53 -43.7941      54 -43.8001      55 -44.1034
      56 -55.1266      57 -55.1317      58 -55.3113      59 -55.3133      60 -55.1963
      61 -55.1931      62 -55.1013      63 -55.1001      64 -55.1090      65 -55.1207
      66 -55.1476      67 -55.1472      68 -55.2004      69 -55.1972      70 -55.0974
      71 -55.1009      72 -47.5103      73 -47.5140      74-102.3306      75-102.3705
      76-102.3326      77-102.3327      78-102.3690      79-102.3301
```

The point-charge model gives +0.510 eV for the images. Beyond 7.99 Å the 21 far atoms' potentials differ from the model's by +0.033 V, with a scatter of 0.087 V. So E_corr = 0.510 − (−2)(0.033) = +0.576 eV.

E_defect − E_perfect = −1684.0421 − (−1702.6288) = 18.587 eV.

With the second sampling of k the same atoms gave this.

```
   1 F= -.16840550E+04 E0= -.16840550E+04  d E =-.266062E-12  mag=    -5.0000
```

There the difference is −1684.0550 − (−1702.6527) = 18.598 eV. The error bar is √(0.011² + 0.174² + 0.002²), which is rounded to 0.18 eV.

Against the pure elements, with E_F = 0, E_f = 18.587 + (0.576) + (−13.122) + (−2)(0.128) = 5.78 ± 0.18 eV. It becomes 5.78 + (−4.63) = 1.15 eV when Br-rich and 5.78 + (−3.29) = 2.50 eV when Br-poor.

##### Its transition levels

Its lowest states cross where E_F = (5.78 − (5.52))/1 = 0.26 eV, from −1 to −2.

#### The Mn interstitial, from void 51

##### Charge +2

VASP printed this energy after each step of the relaxation, in eV, and then these last iterations.

```
   1 F= -.17081112E+04 E0= -.17081084E+04  d E =-.558504E-02  mag=     5.0000
   1 F= -.17135180E+04 E0= -.17135180E+04  d E =-.171352E+04  mag=     5.0000
   2 F= -.17166524E+04 E0= -.17166524E+04  d E =-.171665E+04  mag=     5.0000
   3 F= -.17176016E+04 E0= -.17176016E+04  d E =-.171760E+04  mag=     5.0000
   4 F= -.17180714E+04 E0= -.17180714E+04  d E =-.171807E+04  mag=     5.0000
   5 F= -.17183240E+04 E0= -.17183240E+04  d E =-.171832E+04  mag=     5.0000
   6 F= -.17184725E+04 E0= -.17184725E+04  d E =-.171847E+04  mag=     5.0000
   7 F= -.17185664E+04 E0= -.17185664E+04  d E =-.171857E+04  mag=     5.0000
   8 F= -.17186191E+04 E0= -.17186191E+04  d E =-.171862E+04  mag=     5.0000
   9 F= -.17186644E+04 E0= -.17186644E+04  d E =-.171866E+04  mag=     5.0000
  10 F= -.17187147E+04 E0= -.17187147E+04  d E =-.171871E+04  mag=     5.0000
  11 F= -.17187978E+04 E0= -.17187978E+04  d E =-.171880E+04  mag=     5.0000
  12 F= -.17188730E+04 E0= -.17188730E+04  d E =-.171887E+04  mag=     5.0000
  13 F= -.17189443E+04 E0= -.17189443E+04  d E =-.171894E+04  mag=     5.0000
  14 F= -.17190506E+04 E0= -.17190506E+04  d E =-.171905E+04  mag=     5.0000
  15 F= -.17191632E+04 E0= -.17191632E+04  d E =-.171916E+04  mag=     5.0000
  16 F= -.17192470E+04 E0= -.17192470E+04  d E =-.171925E+04  mag=     5.0000
  17 F= -.17191420E+04 E0= -.17191420E+04  d E =-.171914E+04  mag=     5.0000
  18 F= -.17193049E+04 E0= -.17193049E+04  d E =-.171930E+04  mag=     5.0000
  19 F= -.17193453E+04 E0= -.17193453E+04  d E =-.171935E+04  mag=     5.0000
  20 F= -.17193585E+04 E0= -.17193585E+04  d E =-.171936E+04  mag=     5.0000
  21 F= -.17193714E+04 E0= -.17193714E+04  d E =-.171937E+04  mag=     5.0000
  22 F= -.17193776E+04 E0= -.17193776E+04  d E =-.171938E+04  mag=     5.0000
  23 F= -.17193825E+04 E0= -.17193825E+04  d E =-.171938E+04  mag=     5.0000
  24 F= -.17193872E+04 E0= -.17193872E+04  d E =-.171939E+04  mag=     5.0000
  25 F= -.17193872E+04 E0= -.17193872E+04  d E =-.171939E+04  mag=     5.0000
  26 F= -.17193886E+04 E0= -.17193886E+04  d E =-.171939E+04  mag=     5.0000
  27 F= -.17193895E+04 E0= -.17193895E+04  d E =-.171939E+04  mag=     5.0000
   1 F= -.17193908E+04 E0= -.17193908E+04  d E =-.326258E-19  mag=     5.0000
   1 F= -.17193842E+04 E0= -.17193842E+04  d E =-.699661E-20  mag=     5.0000
   1 F= -.17193921E+04 E0= -.17193921E+04  d E =-.988330E-19  mag=     5.0000
   1 F= -.17189702E+04 E0= -.17189702E+04  d E =-.291059E-15  mag=     5.0000
   1 F= -.17193915E+04 E0= -.17193915E+04  d E =-.272290E-25  mag=     5.0000

       N       E                     dE             d eps       ncg     rms          rms(c)
...
DAV:  17    -0.171941453436E+04    0.97214E-02   -0.26446E-02  1965   0.431E-01    0.863E-01
DAV:  18    -0.171939764583E+04    0.16889E-01   -0.24779E-02  1665   0.448E-01    0.777E-01
DAV:  19    -0.171939292886E+04    0.47170E-02   -0.32169E-02  1845   0.508E-01    0.370E-01
DAV:  20    -0.171939091309E+04    0.20158E-02   -0.28516E-02  1920   0.410E-01    0.261E-01
DAV:  21    -0.171939135873E+04   -0.44564E-03   -0.12947E-02  1575   0.183E-01    0.256E-01
DAV:  22    -0.171939145306E+04   -0.94332E-04   -0.83107E-04  1455   0.681E-02
   1 F= -.17193915E+04 E0= -.17193915E+04  d E =-.272290E-25  mag=     5.0000

  free  energy   TOTEN  =     -1719.39145306 eV
  energy  without entropy=    -1719.39145306  energy(sigma->0) =    -1719.39145306
```

At this charge every ion could keep its nominal one. It started from PET-MAD's structure, slightly shaken. In 33 steps F fell by 11.28 eV, E0 ended at −1719.3915 eV, and the largest force ended at 0.039 eV/Å. The cell's moment is 5.00 μB, against 0.00 without the defect. The relaxation and the second sampling of k took 65 min of wall time on 60 CPU cores.

Its atoms are Mn 1 to 5, Br 6 to 53, Sr 54 to 57, Cs 58 to 73, Hg 74 to 75 and Pb 76 to 81. These are the relaxed atoms nearest to the defect, and any others that moved far, with the moments that VASP found in their spheres.

| Atom | From the defect (Å) | Offset x, y, z (Å) | Moved (Å) | Moment (μB) |
|---|---|---|---|---|
| Mn5 (the defect's) | 0.00 | 0.00 0.00 0.00 |  | 4.54 |
| Br37 | 2.51 | −1.57 −1.83 0.72 | 1.28 | 0.02 |
| Br32 | 2.55 | 1.54 2.02 −0.10 | 0.55 | 0.02 |
| Br11 | 2.60 | 0.88 −1.20 −2.13 | 1.68 | 0.02 |
| Br36 | 2.72 | −2.05 1.77 0.20 | 0.81 | 0.05 |
| Br42 | 2.88 | 0.94 −0.10 2.72 | 0.70 | 0.04 |
| Mn3 | 3.13 | −0.93 1.65 2.50 | 0.88 | 4.53 |
| Cs65 | 3.91 | −0.48 1.77 −3.46 | 0.65 | 0.00 |
| Cs67 | 3.97 | 3.78 −1.18 0.21 | 0.60 | 0.00 |
| Sr56 | 4.12 | −0.74 −3.77 −1.48 | 0.32 | 0.00 |
| Br45 | 4.86 | 1.98 −4.42 −0.44 | 0.19 | 0.00 |
| Br52 | 4.98 | −0.07 3.87 3.13 | 0.81 | 0.03 |
| Br38 | 4.98 | −2.71 0.95 4.07 | 1.11 | 0.03 |
| Cs59 | 5.05 | −4.95 −1.01 0.03 | 0.37 | 0.00 |
| Cs69 | 5.15 | −0.68 −3.59 3.62 | 0.38 | 0.00 |
| Br15 | 5.16 | −3.20 −2.86 −2.86 | 0.33 | 0.00 |
| Br31 | 5.27 | 3.72 1.61 −3.37 | 0.62 | 0.00 |
| Br7 | 5.37 | −4.30 1.32 −2.93 | 0.40 | 0.00 |
| Br41 | 5.93 | −2.03 −5.55 0.50 | 0.55 | 0.00 |
| Br39 | 6.30 | 4.87 −2.81 −2.84 | 0.33 | 0.00 |
| Br19 | 6.34 | −4.40 −3.27 3.19 | 0.41 | 0.00 |
| Br46 | 6.83 | −4.28 5.32 0.17 | 0.58 | 0.00 |
| Br16 | 6.86 | −0.34 −5.81 −3.63 | 0.54 | −0.01 |
| Cs58 | 7.08 | −5.10 3.55 3.39 | 0.45 | 0.00 |

These pairs are much closer than any of their kind in the perfect crystal: Mn–Mn at 3.13 Å, Cs–Mn at 3.91 Å, Cs–Mn at 3.97 Å and Sr–Mn at 4.12 Å.

VASP's levels round the last filled one were these, in eV.

```
 spin component 1
 k-point     1 :       0.2300    0.2700    0.0000
  band No.  band energies     occupation
    343      -0.3711      1.00000
    344      -0.3054      1.00000
    345      -0.2470      1.00000
    346      -0.1714      1.00000
    347      -0.0747      1.00000
    348      -0.0523      1.00000
    349       2.1093      0.00000
    350       2.3208      0.00000
    351       3.5508      0.00000
    352       3.7821      0.00000
    353       3.8298      0.00000
    354       3.8940      0.00000
 spin component 2
 k-point     1 :       0.2300    0.2700    0.0000
  band No.  band energies     occupation
    338      -0.3357      1.00000
    339      -0.3026      1.00000
    340      -0.2494      1.00000
    341      -0.1653      1.00000
    342      -0.0909      1.00000
    343       0.0140      1.00000
    344       2.1263      0.00000
    345       2.3284      0.00000
    346       3.1286      0.00000
    347       3.5410      0.00000
    348       3.7099      0.00000
    349       3.7571      0.00000
```

The mean potential at the atoms differs from the perfect cell's so that −0.054 eV is added to each, and the perfect cell's highest filled level, −0.026 eV, is taken away. The shares are from VASP's projections on the atoms.

| Spin | Band | Level (eV) | Filling | Atoms spanned | Largest shares |
|---|---|---|---|---|---|
| up | 348 | −0.08 | 1.00 | 17.8 | Mn1 17%, Br12 9%, Br18 8% |
| up | 349 | 2.08 | 0.00 | 6.9 | Hg74 34%, Br46 9%, Br7 9% |
| down | 343 | −0.01 | 1.00 | 25.4 | Mn4 10%, Mn2 6%, Pb78 6% |
| down | 344 | 2.10 | 0.00 | 7.6 | Hg74 32%, Br46 9%, Br7 9% |

VASP's potentials at the atoms were these, in eV.

```
       1 -78.9432       2 -79.0181       3 -79.2175       4 -78.9376       5 -79.3797
       6 -68.8811       7 -69.3482       8 -68.7258       9 -68.5901      10 -69.0235
      11 -69.2221      12 -68.6104      13 -68.6675      14 -68.8948      15 -68.4559
      16 -68.6721      17 -68.5365      18 -68.7980      19 -68.7969      20 -68.8889
      21 -68.4748      22 -69.0794      23 -68.3337      24 -68.9400      25 -68.6347
      26 -68.6971      27 -68.4686      28 -68.6902      29 -68.5726      30 -68.6394
      31 -69.1077      32 -68.9471      33 -68.4355      34 -68.8501      35 -68.5538
      36 -69.3784      37 -68.9417      38 -69.1723      39 -68.5830      40 -68.6533
      41 -68.3537      42 -69.4536      43 -68.9946      44 -68.8939      45 -68.5095
      46 -69.4023      47 -68.5352      48 -68.8003      49 -68.7044      50 -68.6908
      51 -68.4834      52 -69.1259      53 -68.7272      54 -43.7967      55 -43.8905
      56 -43.9045      57 -43.8497      58 -54.8496      59 -54.7008      60 -54.8382
      61 -54.7713      62 -54.7042      63 -54.6924      64 -54.8381      65 -54.7973
      66 -54.8243      67 -54.9154      68 -54.8495      69 -54.8041      70 -54.7706
      71 -54.7600      72 -54.6681      73 -54.8105      74 -47.6293      75 -47.4095
      76-102.1744      77-102.5700      78-102.0794      79-102.3918      80-102.4500
      81-102.1800
```

The point-charge model gives +0.510 eV for the images. Beyond 7.99 Å the 22 far atoms' potentials differ from the model's by −0.019 V, with a scatter of 0.135 V. So E_corr = 0.510 − (+2)(−0.019) = +0.549 eV.

E_defect − E_perfect = −1719.3915 − (−1702.6288) = −16.763 eV.

With the second sampling of k the same atoms gave this.

```
   1 F= -.17193950E+04 E0= -.17193950E+04  d E =-.131428E-35  mag=     5.0001
```

There the difference is −1719.3950 − (−1702.6527) = −16.742 eV. The error bar is √(0.020² + 0.270² + 0.003²), which is rounded to 0.27 eV.

Against the pure elements, with E_F = 0, E_f = −16.763 + (0.549) − (−13.122) + (+2)(0.128) = −2.83 ± 0.27 eV. It becomes −2.83 − (−4.63) = 1.80 eV when Br-rich and −2.83 − (−3.29) = 0.45 eV when Br-poor.

##### Charge +1

VASP printed this energy after each step of the relaxation, in eV, and then these last iterations.

```
   1 F= -.17108525E+04 E0= -.17108525E+04  d E =-.130498E-11  mag=     3.9998
   1 F= -.17143445E+04 E0= -.17143445E+04  d E =-.171434E+04  mag=     4.0000
   2 F= -.17158091E+04 E0= -.17158091E+04  d E =-.171581E+04  mag=     4.0008
   3 F= -.17161942E+04 E0= -.17161942E+04  d E =-.171619E+04  mag=     4.0008
   4 F= -.17163520E+04 E0= -.17163520E+04  d E =-.171635E+04  mag=     3.9985
   5 F= -.17164210E+04 E0= -.17164210E+04  d E =-.171642E+04  mag=     4.0000
   6 F= -.17164897E+04 E0= -.17164897E+04  d E =-.171649E+04  mag=     3.9998
   7 F= -.17165987E+04 E0= -.17165987E+04  d E =-.171660E+04  mag=     4.0000
   8 F= -.17165627E+04 E0= -.17165627E+04  d E =-.171656E+04  mag=     3.9989
   9 F= -.17166668E+04 E0= -.17166668E+04  d E =-.171667E+04  mag=     4.0005
  10 F= -.17167344E+04 E0= -.17167344E+04  d E =-.171673E+04  mag=     3.9991
  11 F= -.17168179E+04 E0= -.17168179E+04  d E =-.171682E+04  mag=     4.0001
  12 F= -.17169291E+04 E0= -.17169291E+04  d E =-.171693E+04  mag=     4.0008
  13 F= -.17170382E+04 E0= -.17170382E+04  d E =-.171704E+04  mag=     3.9999
  14 F= -.17171071E+04 E0= -.17171071E+04  d E =-.171711E+04  mag=     3.9999
  15 F= -.17172634E+04 E0= -.17172634E+04  d E =-.171726E+04  mag=     4.0002
  16 F= -.17173770E+04 E0= -.17173770E+04  d E =-.171738E+04  mag=     3.9997
  17 F= -.17174477E+04 E0= -.17174477E+04  d E =-.171745E+04  mag=     3.9998
  18 F= -.17174900E+04 E0= -.17174900E+04  d E =-.171749E+04  mag=     4.0006
  19 F= -.17175222E+04 E0= -.17175222E+04  d E =-.171752E+04  mag=     4.0002
  20 F= -.17175432E+04 E0= -.17175432E+04  d E =-.171754E+04  mag=     3.9999
  21 F= -.17175548E+04 E0= -.17175548E+04  d E =-.171755E+04  mag=     3.9998
  22 F= -.17175611E+04 E0= -.17175611E+04  d E =-.171756E+04  mag=     4.0000
  23 F= -.17175654E+04 E0= -.17175654E+04  d E =-.171757E+04  mag=     4.0001
  24 F= -.17175664E+04 E0= -.17175664E+04  d E =-.171757E+04  mag=     4.0000
   1 F= -.17175676E+04 E0= -.17175676E+04  d E =-.842572E-39  mag=     4.0000
   1 F= -.17175537E+04 E0= -.17175537E+04  d E =-.734197E-40  mag=     4.0000
   1 F= -.17175674E+04 E0= -.17175674E+04  d E =-.389135E-34  mag=     4.0000
   1 F= -.17175566E+04 E0= -.17175566E+04  d E =-.150968E-36  mag=     4.0000
   1 F= -.17175704E+04 E0= -.17175704E+04  d E =-.348970E-38  mag=     4.0000
   1 F= -.17175421E+04 E0= -.17175421E+04  d E =-.652311E-11  mag=     4.0000
   1 F= -.17175704E+04 E0= -.17175704E+04  d E =-.944713E-37  mag=     4.0000

       N       E                     dE             d eps       ncg     rms          rms(c)
...
DAV:   9    -0.171758844206E+04    0.26808E-01   -0.45153E-01  1890   0.114E+00    0.139E+00
DAV:  10    -0.171758282983E+04    0.56122E-02   -0.58861E-02  1770   0.440E-01    0.926E-01
DAV:  11    -0.171756725163E+04    0.15578E-01   -0.41325E-02  1620   0.631E-01    0.727E-01
DAV:  12    -0.171756936547E+04   -0.21138E-02   -0.47699E-02  1770   0.392E-01    0.500E-01
DAV:  13    -0.171757042078E+04   -0.10553E-02   -0.98576E-03  1620   0.185E-01    0.418E-01
DAV:  14    -0.171757040186E+04    0.18924E-04   -0.10726E-03  1395   0.726E-02
   1 F= -.17175704E+04 E0= -.17175704E+04  d E =-.944713E-37  mag=     4.0000

  free  energy   TOTEN  =     -1717.57040186 eV
  energy  without entropy=    -1717.57040186  energy(sigma->0) =    -1717.57040186
```

It has 1 electron more than the nominal charges would give. It started from PET-MAD's structure, with the bonds round one or two ions bent to hold the extra charge, slightly shaken. In 32 steps F fell by 6.72 eV, E0 ended at −1717.5704 eV, and the largest force ended at 0.072 eV/Å. The cell's moment is 4.00 μB, against 0.00 without the defect. The relaxation and the second sampling of k took 62 min of wall time on 60 CPU cores.

Its atoms are Mn 1 to 5, Br 6 to 53, Sr 54 to 57, Cs 58 to 73, Hg 74 to 75 and Pb 76 to 81. These are the relaxed atoms nearest to the defect, and any others that moved far, with the moments that VASP found in their spheres.

| Atom | From the defect (Å) | Offset x, y, z (Å) | Moved (Å) | Moment (μB) |
|---|---|---|---|---|
| Mn5 (the defect's) | 0.00 | 0.00 0.00 0.00 |  | 4.54 |
| Br37 | 2.52 | −1.61 −1.83 0.65 | 1.30 | 0.02 |
| Br32 | 2.54 | 1.53 2.03 −0.11 | 0.58 | 0.02 |
| Br11 | 2.61 | 0.86 −1.17 −2.16 | 1.62 | 0.02 |
| Br36 | 2.71 | −2.04 1.77 0.23 | 0.84 | 0.04 |
| Br42 | 2.84 | 0.91 −0.15 2.69 | 0.79 | 0.04 |
| Mn3 | 3.16 | −0.92 1.64 2.54 | 0.88 | 4.53 |
| Cs65 | 3.93 | −0.61 1.73 −3.47 | 0.63 | 0.00 |
| Cs67 | 3.95 | 3.77 −1.16 0.24 | 0.59 | 0.00 |
| Sr56 | 4.13 | −0.75 −3.78 −1.51 | 0.35 | 0.00 |
| Br45 | 4.79 | 1.95 −4.36 −0.40 | 0.15 | 0.00 |
| Br52 | 4.99 | −0.10 3.89 3.12 | 0.80 | 0.03 |
| Br38 | 5.00 | −2.74 0.97 4.07 | 1.08 | 0.03 |
| Cs59 | 5.05 | −4.97 −0.92 −0.05 | 0.45 | 0.00 |
| Cs69 | 5.14 | −0.73 −3.57 3.63 | 0.37 | 0.00 |
| Br15 | 5.29 | −3.13 −2.97 −3.06 | 0.60 | 0.00 |
| Br31 | 5.29 | 3.77 1.60 −3.35 | 0.65 | 0.00 |
| Br7 | 5.43 | −4.30 1.14 −3.10 | 0.50 | −0.07 |
| Hg74 | 5.77 | −4.51 3.32 −1.37 | 0.32 | −0.33 |
| Br41 | 5.97 | −2.09 −5.58 0.41 | 0.64 | 0.00 |
| Br39 | 6.26 | 4.85 −2.81 −2.80 | 0.33 | 0.00 |
| Br19 | 6.28 | −4.41 −3.19 3.12 | 0.49 | 0.00 |
| Br16 | 6.87 | −0.26 −5.83 −3.63 | 0.61 | −0.02 |
| Br10 | 6.98 | 2.70 1.56 6.24 | 0.80 | −0.01 |

These pairs are much closer than any of their kind in the perfect crystal: Mn–Mn at 3.16 Å, Cs–Mn at 3.93 Å, Cs–Mn at 3.95 Å and Sr–Mn at 4.13 Å.

VASP's levels round the last filled one were these, in eV.

```
 spin component 1
 k-point     1 :       0.2300    0.2700    0.0000
  band No.  band energies     occupation
    343      -0.3502      1.00000
    344      -0.2839      1.00000
    345      -0.2110      1.00000
    346      -0.1691      1.00000
    347      -0.0620      1.00000
    348       0.0567      1.00000
    349       1.9091      0.00000
    350       2.2664      0.00000
    351       3.6187      0.00000
    352       3.8100      0.00000
    353       3.8177      0.00000
    354       3.9475      0.00000
 spin component 2
 k-point     1 :       0.2300    0.2700    0.0000
  band No.  band energies     occupation
    339      -0.2592      1.00000
    340      -0.2211      1.00000
    341      -0.1527      1.00000
    342      -0.0358      1.00000
    343       0.0768      1.00000
    344       1.4664      1.00000
    345       2.2419      0.00000
    346       3.0982      0.00000
    347       3.5526      0.00000
    348       3.6781      0.00000
    349       3.7482      0.00000
    350       3.7776      0.00000
```

The mean potential at the atoms differs from the perfect cell's so that −0.078 eV is added to each, and the perfect cell's highest filled level, −0.026 eV, is taken away. The shares are from VASP's projections on the atoms.

| Spin | Band | Level (eV) | Filling | Atoms spanned | Largest shares |
|---|---|---|---|---|---|
| up | 348 | 0.00 | 1.00 | 21.7 | Mn1 10%, Pb81 7%, Br10 7% |
| up | 349 | 1.86 | 0.00 | 5 | Hg74 42%, Br7 9%, Br46 9% |
| down | 344 | 1.41 | 1.00 | 4.9 | Hg74 42%, Br7 10%, Br46 10% |
| down | 345 | 2.19 | 0.00 | 5.3 | Hg75 40%, Br22 8%, Br31 8% |

VASP's potentials at the atoms were these, in eV.

```
       1 -78.8756       2 -78.9051       3 -79.2881       4 -78.9031       5 -79.4269
       6 -68.4931       7 -68.7912       8 -68.6529       9 -68.6434      10 -68.8341
      11 -69.2983      12 -68.6499      13 -68.7087      14 -68.9280      15 -68.4411
      16 -68.6717      17 -68.5315      18 -68.8034      19 -68.8145      20 -68.9050
      21 -68.5352      22 -69.0472      23 -68.3813      24 -68.8824      25 -68.6403
      26 -68.7458      27 -68.4729      28 -68.7123      29 -68.5859      30 -68.6652
      31 -69.0713      32 -68.9893      33 -68.4152      34 -68.8568      35 -68.5504
      36 -69.4841      37 -69.0160      38 -69.2256      39 -68.6508      40 -68.6763
      41 -68.4111      42 -69.5538      43 -68.8708      44 -68.9175      45 -68.4932
      46 -68.8512      47 -68.5575      48 -68.8180      49 -68.7412      50 -68.5410
      51 -68.5403      52 -69.1998      53 -68.7891      54 -43.8172      55 -43.9116
      56 -43.9492      57 -43.8671      58 -54.9488      59 -54.7816      60 -54.9184
      61 -54.8238      62 -54.7244      63 -54.7406      64 -54.8651      65 -54.8437
      66 -54.8733      67 -55.0080      68 -54.8539      69 -54.9179      70 -54.7370
      71 -54.6990      72 -54.6587      73 -54.8107      74 -46.4910      75 -47.4010
      76-101.9500      77-102.4045      78-102.1311      79-102.4564      80-102.4479
      81-101.9463
```

The point-charge model gives +0.127 eV for the images. Beyond 7.99 Å the 23 far atoms' potentials differ from the model's by −0.069 V, with a scatter of 0.130 V. So E_corr = 0.127 − (+1)(−0.069) = +0.197 eV.

E_defect − E_perfect = −1717.5704 − (−1702.6288) = −14.942 eV.

With the second sampling of k the same atoms gave this.

```
   1 F= -.17175577E+04 E0= -.17175577E+04  d E =-.162809E-35  mag=     4.0001
```

There the difference is −1717.5577 − (−1702.6527) = −14.905 eV. The error bar is √(0.037² + 0.130² + 0.004²), which is rounded to 0.14 eV.

Against the pure elements, with E_F = 0, E_f = −14.942 + (0.197) − (−13.122) + (+1)(0.128) = −1.49 ± 0.14 eV. It becomes −1.49 − (−4.63) = 3.14 eV when Br-rich and −1.49 − (−3.29) = 1.79 eV when Br-poor.

##### Charge 0

VASP printed this energy after each step of the relaxation, in eV, and then these last iterations.

```
   1 F= -.17092147E+04 E0= -.17092147E+04  d E =-.209360E-14  mag=     2.9991
   1 F= -.17109983E+04 E0= -.17109983E+04  d E =-.171100E+04  mag=     3.0001
   2 F= -.17128619E+04 E0= -.17128619E+04  d E =-.171286E+04  mag=     5.0004
   3 F= -.17135243E+04 E0= -.17135243E+04  d E =-.171352E+04  mag=     5.0050
   4 F= -.17140645E+04 E0= -.17140645E+04  d E =-.171406E+04  mag=     5.0121
   5 F= -.17143042E+04 E0= -.17143042E+04  d E =-.171430E+04  mag=     5.0012
   6 F= -.17144540E+04 E0= -.17144540E+04  d E =-.171445E+04  mag=     4.9992
   7 F= -.17145591E+04 E0= -.17145591E+04  d E =-.171456E+04  mag=     5.0005
   8 F= -.17146943E+04 E0= -.17146943E+04  d E =-.171469E+04  mag=     4.9994
   9 F= -.17148987E+04 E0= -.17148987E+04  d E =-.171490E+04  mag=     5.0006
  10 F= -.17150070E+04 E0= -.17150070E+04  d E =-.171501E+04  mag=     4.9997
  11 F= -.17151672E+04 E0= -.17151672E+04  d E =-.171517E+04  mag=     4.9997
  12 F= -.17153098E+04 E0= -.17153098E+04  d E =-.171531E+04  mag=     5.0000
  13 F= -.17153921E+04 E0= -.17153921E+04  d E =-.171539E+04  mag=     4.9997
  14 F= -.17154942E+04 E0= -.17154942E+04  d E =-.171549E+04  mag=     4.9999
  15 F= -.17156140E+04 E0= -.17156140E+04  d E =-.171561E+04  mag=     4.9999
  16 F= -.17157117E+04 E0= -.17157117E+04  d E =-.171571E+04  mag=     5.0005
  17 F= -.17158015E+04 E0= -.17158015E+04  d E =-.171580E+04  mag=     5.0002
  18 F= -.17158488E+04 E0= -.17158488E+04  d E =-.171585E+04  mag=     4.9998
  19 F= -.17158786E+04 E0= -.17158786E+04  d E =-.171588E+04  mag=     4.9999
  20 F= -.17159210E+04 E0= -.17159210E+04  d E =-.171592E+04  mag=     5.0000
  21 F= -.17159471E+04 E0= -.17159471E+04  d E =-.171595E+04  mag=     5.0001
  22 F= -.17159646E+04 E0= -.17159646E+04  d E =-.171596E+04  mag=     4.9999
  23 F= -.17159816E+04 E0= -.17159816E+04  d E =-.171598E+04  mag=     5.0001
  24 F= -.17159942E+04 E0= -.17159942E+04  d E =-.171599E+04  mag=     5.0001
  25 F= -.17160034E+04 E0= -.17160034E+04  d E =-.171600E+04  mag=     5.0002
  26 F= -.17160058E+04 E0= -.17160058E+04  d E =-.171601E+04  mag=     5.0000
  27 F= -.17160131E+04 E0= -.17160131E+04  d E =-.171601E+04  mag=     4.9998
  28 F= -.17160167E+04 E0= -.17160167E+04  d E =-.171602E+04  mag=     5.0000
  29 F= -.17160224E+04 E0= -.17160224E+04  d E =-.171602E+04  mag=     5.0000
  30 F= -.17160256E+04 E0= -.17160256E+04  d E =-.171603E+04  mag=     5.0001
  31 F= -.17160302E+04 E0= -.17160302E+04  d E =-.171603E+04  mag=     5.0000
  32 F= -.17159912E+04 E0= -.17159912E+04  d E =-.171599E+04  mag=     4.9999
  33 F= -.17160364E+04 E0= -.17160364E+04  d E =-.171604E+04  mag=     5.0001
  34 F= -.17160282E+04 E0= -.17160282E+04  d E =-.171603E+04  mag=     5.0000
  35 F= -.17160398E+04 E0= -.17160398E+04  d E =-.171604E+04  mag=     5.0000
  36 F= -.17160420E+04 E0= -.17160420E+04  d E =-.171604E+04  mag=     5.0001
  37 F= -.17160448E+04 E0= -.17160448E+04  d E =-.171604E+04  mag=     5.0000
   1 F= -.17160466E+04 E0= -.17160466E+04  d E =-.149203E-63  mag=     5.0000
   1 F= -.17160016E+04 E0= -.17160016E+04  d E =-.218552E-18  mag=     5.0000
   1 F= -.17160476E+04 E0= -.17160476E+04  d E =-.116010E-12  mag=     5.0000
   1 F= -.17160443E+04 E0= -.17160443E+04  d E =-.243434E-16  mag=     5.0000
   1 F= -.17160501E+04 E0= -.17160501E+04  d E =-.107258E-14  mag=     5.0000

       N       E                     dE             d eps       ncg     rms          rms(c)
...
DAV:   9    -0.171605182383E+04    0.36213E-03   -0.10391E-02  1860   0.170E-01    0.207E-01
DAV:  10    -0.171605160013E+04    0.22371E-03   -0.12075E-03  1560   0.551E-02    0.183E-01
DAV:  11    -0.171605051954E+04    0.10806E-02   -0.99859E-04  1455   0.105E-01    0.767E-02
DAV:  12    -0.171605001653E+04    0.50300E-03   -0.27311E-03  1665   0.119E-01    0.100E-01
DAV:  13    -0.171605015744E+04   -0.14091E-03   -0.17301E-03  1485   0.573E-02    0.665E-02
DAV:  14    -0.171605013284E+04    0.24606E-04   -0.64035E-05   840   0.208E-02
   1 F= -.17160501E+04 E0= -.17160501E+04  d E =-.107258E-14  mag=     5.0000

  free  energy   TOTEN  =     -1716.05013284 eV
  energy  without entropy=    -1716.05013284  energy(sigma->0) =    -1716.05013284
```

It has 2 electrons more than the nominal charges would give. It started from PET-MAD's structure, with the bonds round one or two ions bent to hold the extra charge, slightly shaken. In 43 steps F fell by 6.84 eV, E0 ended at −1716.0501 eV, and the largest force ended at 0.053 eV/Å. The cell's moment is 5.00 μB, against 0.00 without the defect. The relaxation and the second sampling of k took 87 min of wall time on 60 CPU cores.

Its atoms are Mn 1 to 5, Br 6 to 53, Sr 54 to 57, Cs 58 to 73, Hg 74 to 75 and Pb 76 to 81. These are the relaxed atoms nearest to the defect, and any others that moved far, with the moments that VASP found in their spheres.

| Atom | From the defect (Å) | Offset x, y, z (Å) | Moved (Å) | Moment (μB) |
|---|---|---|---|---|
| Mn5 (the defect's) | 0.00 | 0.00 0.00 0.00 |  | 4.54 |
| Br37 | 2.56 | −1.74 −1.79 0.55 | 1.53 | 0.02 |
| Br32 | 2.60 | 1.60 2.05 −0.11 | 0.73 | 0.02 |
| Br11 | 2.60 | 0.70 −0.91 −2.34 | 1.55 | 0.02 |
| Br36 | 2.62 | −1.87 1.77 0.46 | 1.20 | 0.06 |
| Br42 | 2.75 | 0.91 −0.24 2.58 | 0.97 | 0.03 |
| Mn3 | 3.34 | −0.65 1.79 2.75 | 1.12 | 4.54 |
| Cs67 | 3.89 | 3.78 −0.90 0.24 | 0.61 | 0.00 |
| Sr56 | 4.02 | −0.89 −3.54 −1.70 | 0.41 | 0.00 |
| Cs65 | 4.06 | −1.08 1.95 −3.39 | 0.57 | 0.00 |
| Br45 | 4.29 | 1.78 −3.89 −0.39 | 0.16 | 0.00 |
| Cs69 | 5.00 | −0.82 −3.34 3.63 | 0.43 | 0.00 |
| Cs59 | 5.01 | −4.98 −0.49 −0.24 | 0.52 | 0.00 |
| Br52 | 5.09 | −0.10 4.20 2.88 | 0.90 | 0.02 |
| Br38 | 5.11 | −2.69 1.37 4.13 | 1.29 | 0.03 |
| Br31 | 5.38 | 3.74 1.80 −3.43 | 0.61 | 0.00 |
| Hg74 | 5.49 | −4.17 3.35 −1.22 | 0.80 | 0.00 |
| Br15 | 5.53 | −3.16 −2.87 −3.50 | 0.96 | 0.00 |
| Br7 | 5.93 | −4.63 1.17 −3.52 | 0.68 | 0.00 |
| Br41 | 6.01 | −2.37 −5.52 −0.08 | 1.05 | 0.00 |
| Cs66 | 6.04 | 3.52 3.85 3.04 | 0.37 | 0.00 |
| Br10 | 6.13 | 1.76 1.96 5.53 | 1.90 | 0.00 |
| Br19 | 6.15 | −4.49 −2.92 3.02 | 0.47 | 0.00 |
| Br22 | 6.40 | 2.76 5.77 0.05 | 0.55 | 0.00 |

These pairs are much closer than any of their kind in the perfect crystal: Mn–Mn at 3.34 Å, Cs–Mn at 3.89 Å and Sr–Mn at 4.02 Å.

VASP's levels round the last filled one were these, in eV.

```
 spin component 1
 k-point     1 :       0.2300    0.2700    0.0000
  band No.  band energies     occupation
    344      -0.2727      1.00000
    345      -0.2451      1.00000
    346      -0.1528      1.00000
    347      -0.1084      1.00000
    348       0.0506      1.00000
    349       1.1160      1.00000
    350       2.1828      0.00000
    351       3.4491      0.00000
    352       3.7176      0.00000
    353       3.7421      0.00000
    354       3.8977      0.00000
    355       3.9806      0.00000
 spin component 2
 k-point     1 :       0.2300    0.2700    0.0000
  band No.  band energies     occupation
    339      -0.2918      1.00000
    340      -0.2348      1.00000
    341      -0.1256      1.00000
    342      -0.0307      1.00000
    343       0.0894      1.00000
    344       1.0421      1.00000
    345       2.1794      0.00000
    346       3.2246      0.00000
    347       3.4899      0.00000
    348       3.6838      0.00000
    349       3.7125      0.00000
    350       3.8017      0.00000
```

The mean potential at the atoms differs from the perfect cell's so that −0.103 eV is added to each, and the perfect cell's highest filled level, −0.026 eV, is taken away. The shares are from VASP's projections on the atoms.

| Spin | Band | Level (eV) | Filling | Atoms spanned | Largest shares |
|---|---|---|---|---|---|
| up | 349 | 1.04 | 1.00 | 4.2 | Hg74 47%, Br8 8%, Br46 7% |
| up | 350 | 2.11 | 0.00 | 5 | Hg75 42%, Br22 8%, Br31 7% |
| down | 344 | 0.97 | 1.00 | 3.9 | Hg74 48%, Br46 8%, Br50 7% |
| down | 345 | 2.10 | 0.00 | 5 | Hg75 42%, Br22 8%, Br31 7% |

E_defect − E_perfect = −1716.0501 − (−1702.6288) = −13.421 eV.

With the second sampling of k the same atoms gave this.

```
   1 F= -.17160398E+04 E0= -.17160398E+04  d E =-.577699E-23  mag=     5.0001
```

There the difference is −1716.0398 − (−1702.6527) = −13.387 eV. The error bar is √(0.034² + 0.001²), which is rounded to 0.04 eV.

Against the pure elements, with E_F = 0, E_f = −13.421 − (−13.122) = −0.30 ± 0.04 eV. It becomes −0.30 − (−4.63) = 4.33 eV when Br-rich and −0.30 − (−3.29) = 2.99 eV when Br-poor.

##### Charge −1

VASP printed this energy after each step of the relaxation, in eV, and then these last iterations.

```
   1 F= -.17070383E+04 E0= -.17070383E+04  d E =-.106417E-13  mag=     4.0036
   1 F= -.17102449E+04 E0= -.17102449E+04  d E =-.171024E+04  mag=     4.0003
   2 F= -.17119529E+04 E0= -.17119529E+04  d E =-.171195E+04  mag=     3.9999
   3 F= -.17123307E+04 E0= -.17123307E+04  d E =-.171233E+04  mag=     3.9994
   4 F= -.17124899E+04 E0= -.17124892E+04  d E =-.171249E+04  mag=     4.0543
   5 F= -.17125670E+04 E0= -.17125614E+04  d E =-.171257E+04  mag=     4.7480
   6 F= -.17126620E+04 E0= -.17126572E+04  d E =-.171266E+04  mag=     5.4176
   7 F= -.17127934E+04 E0= -.17127934E+04  d E =-.171279E+04  mag=     5.9975
   8 F= -.17129207E+04 E0= -.17129207E+04  d E =-.171292E+04  mag=     6.0055
   9 F= -.17130856E+04 E0= -.17130856E+04  d E =-.171309E+04  mag=     5.9916
  10 F= -.17133341E+04 E0= -.17133341E+04  d E =-.171333E+04  mag=     6.0007
  11 F= -.17135193E+04 E0= -.17135193E+04  d E =-.171352E+04  mag=     6.0032
  12 F= -.17136763E+04 E0= -.17136763E+04  d E =-.171368E+04  mag=     6.0002
  13 F= -.17138172E+04 E0= -.17138172E+04  d E =-.171382E+04  mag=     6.0001
  14 F= -.17139495E+04 E0= -.17139495E+04  d E =-.171395E+04  mag=     6.0020
  15 F= -.17140237E+04 E0= -.17140237E+04  d E =-.171402E+04  mag=     5.9989
  16 F= -.17140726E+04 E0= -.17140726E+04  d E =-.171407E+04  mag=     5.9991
  17 F= -.17141059E+04 E0= -.17141059E+04  d E =-.171411E+04  mag=     6.0007
  18 F= -.17141286E+04 E0= -.17141286E+04  d E =-.171413E+04  mag=     5.9997
  19 F= -.17141430E+04 E0= -.17141430E+04  d E =-.171414E+04  mag=     5.9997
  20 F= -.17141515E+04 E0= -.17141515E+04  d E =-.171415E+04  mag=     6.0004
  21 F= -.17141612E+04 E0= -.17141612E+04  d E =-.171416E+04  mag=     6.0005
  22 F= -.17141653E+04 E0= -.17141653E+04  d E =-.171417E+04  mag=     5.9998
  23 F= -.17141708E+04 E0= -.17141708E+04  d E =-.171417E+04  mag=     5.9990
  24 F= -.17141774E+04 E0= -.17141774E+04  d E =-.171418E+04  mag=     5.9986
  25 F= -.17141807E+04 E0= -.17141807E+04  d E =-.171418E+04  mag=     6.0003
  26 F= -.17141791E+04 E0= -.17141791E+04  d E =-.171418E+04  mag=     6.0004
  27 F= -.17141822E+04 E0= -.17141822E+04  d E =-.171418E+04  mag=     6.0000
  28 F= -.17141763E+04 E0= -.17141763E+04  d E =-.171418E+04  mag=     5.9984
  29 F= -.17141852E+04 E0= -.17141852E+04  d E =-.171419E+04  mag=     6.0000
   1 F= -.17141865E+04 E0= -.17141865E+04  d E =-.750010E-14  mag=     6.0000
   1 F= -.17139395E+04 E0= -.17139395E+04  d E =-.640700E-22  mag=     6.0010
   1 F= -.17141854E+04 E0= -.17141854E+04  d E =-.430290E-13  mag=     6.0032

       N       E                     dE             d eps       ncg     rms          rms(c)
...
DAV:  16    -0.171418906200E+04    0.45516E-02   -0.79687E-03  1965   0.325E-01    0.586E-01
DAV:  17    -0.171418716525E+04    0.18968E-02   -0.13617E-02  1830   0.290E-01    0.325E-01
DAV:  18    -0.171418597546E+04    0.11898E-02   -0.66839E-03  1950   0.217E-01    0.281E-01
DAV:  19    -0.171418541807E+04    0.55739E-03   -0.23561E-03  1710   0.116E-01    0.209E-01
DAV:  20    -0.171418535896E+04    0.59115E-04   -0.16772E-03  1710   0.100E-01    0.128E-01
DAV:  21    -0.171418535394E+04    0.50198E-05   -0.52631E-04  1230   0.564E-02
   1 F= -.17141854E+04 E0= -.17141854E+04  d E =-.430290E-13  mag=     6.0032

  free  energy   TOTEN  =     -1714.18535394 eV
  energy  without entropy=    -1714.18535394  energy(sigma->0) =    -1714.18535394
```

It has 3 electrons more than the nominal charges would give. It started from PET-MAD's structure, with the bonds round one or two ions bent to hold the extra charge, slightly shaken. In 33 steps F fell by 7.15 eV, E0 ended at −1714.1853 eV, and the largest force ended at 0.063 eV/Å. The cell's moment is 6.00 μB, against 0.00 without the defect. The relaxation and the second sampling of k took 148 min of wall time on 60 CPU cores.

Its atoms are Mn 1 to 5, Br 6 to 53, Sr 54 to 57, Cs 58 to 73, Hg 74 to 75 and Pb 76 to 81. These are the relaxed atoms nearest to the defect, and any others that moved far, with the moments that VASP found in their spheres.

| Atom | From the defect (Å) | Offset x, y, z (Å) | Moved (Å) | Moment (μB) |
|---|---|---|---|---|
| Mn5 (the defect's) | 0.00 | 0.00 0.00 0.00 |  | 4.55 |
| Br32 | 2.54 | 1.56 2.01 −0.02 | 0.74 | 0.05 |
| Br37 | 2.56 | −1.69 −1.85 0.56 | 1.57 | 0.02 |
| Br11 | 2.62 | 0.63 −0.90 −2.38 | 1.51 | 0.02 |
| Br36 | 2.63 | −1.94 1.71 0.45 | 1.22 | 0.06 |
| Br42 | 2.82 | 0.87 −0.24 2.67 | 0.95 | 0.03 |
| Mn3 | 3.30 | −0.59 1.87 2.65 | 1.06 | 4.54 |
| Cs67 | 3.90 | 3.80 −0.85 0.24 | 0.61 | 0.00 |
| Sr56 | 4.06 | −0.90 −3.56 −1.74 | 0.48 | 0.00 |
| Cs65 | 4.07 | −1.07 2.02 −3.36 | 0.55 | 0.00 |
| Br45 | 4.24 | 1.78 −3.83 −0.39 | 0.18 | 0.00 |
| Cs59 | 4.99 | −4.96 −0.50 −0.14 | 0.41 | 0.00 |
| Cs69 | 5.00 | −0.80 −3.29 3.67 | 0.45 | 0.00 |
| Br38 | 5.09 | −2.62 1.48 4.11 | 1.35 | 0.03 |
| Br52 | 5.13 | −0.10 4.29 2.81 | 0.95 | 0.02 |
| Br31 | 5.31 | 3.69 1.72 −3.41 | 0.53 | 0.04 |
| Hg74 | 5.51 | −4.14 3.43 −1.21 | 0.80 | 0.01 |
| Hg75 | 5.52 | 3.43 4.02 −1.61 | 0.24 | 0.35 |
| Br15 | 5.62 | −3.15 −2.97 −3.59 | 1.09 | 0.00 |
| Br43 | 5.72 | 3.21 −3.06 3.61 | 0.32 | 0.00 |
| Br7 | 5.85 | −4.60 1.17 −3.42 | 0.64 | 0.00 |
| Cs66 | 5.96 | 3.52 3.83 2.90 | 0.40 | 0.00 |
| Cs64 | 5.99 | −1.10 5.89 −0.27 | 0.40 | 0.00 |
| Br19 | 6.04 | −4.39 −2.81 3.05 | 0.53 | 0.00 |
| Br41 | 6.11 | −2.41 −5.61 −0.22 | 1.23 | 0.00 |

These pairs are much closer than any of their kind in the perfect crystal: Mn–Mn at 3.30 Å, Cs–Mn at 3.90 Å, Cs–Hg at 4.01 Å and Sr–Mn at 4.06 Å.

VASP's levels round the last filled one were these, in eV.

```
 spin component 1
 k-point     1 :       0.2300    0.2700    0.0000
  band No.  band energies     occupation
    345      -0.2362      1.00000
    346      -0.1503      1.00000
    347      -0.0524      1.00000
    348       0.0891      1.00000
    349       1.0849      1.00000
    350       1.5086      1.00000
    351       3.5269      0.00000
    352       3.7738      0.00000
    353       3.7782      0.00000
    354       3.9375      0.00000
    355       4.1180      0.00000
    356       4.1964      0.00000
 spin component 2
 k-point     1 :       0.2300    0.2700    0.0000
  band No.  band energies     occupation
    339      -0.2474      1.00000
    340      -0.2037      1.00000
    341      -0.0676      1.00000
    342       0.0380      1.00000
    343       0.1114      1.00000
    344       1.0282      1.00000
    345       1.9829      0.00000
    346       3.2517      0.00000
    347       3.5450      0.00000
    348       3.7279      0.00000
    349       3.7540      0.00000
    350       3.8170      0.00000
```

The mean potential at the atoms differs from the perfect cell's so that −0.126 eV is added to each, and the perfect cell's highest filled level, −0.026 eV, is taken away. The shares are from VASP's projections on the atoms.

| Spin | Band | Level (eV) | Filling | Atoms spanned | Largest shares |
|---|---|---|---|---|---|
| up | 349 | 0.99 | 1.00 | 4.6 | Hg74 44%, Br8 7%, Br46 7% |
| up | 350 | 1.41 | 1.00 | 4.9 | Hg75 42%, Br22 10%, Br12 7% |
| up | 351 | 3.43 | 0.00 | 4 | Pb77 48%, Br24 7%, Mn2 6% |
| down | 344 | 0.93 | 1.00 | 4 | Hg74 48%, Br50 8%, Br46 7% |
| down | 345 | 1.88 | 0.00 | 4.2 | Hg75 47%, Br22 9%, Br26 6% |

VASP's potentials at the atoms were these, in eV.

```
       1 -78.7366       2 -78.7413       3 -79.2903       4 -78.8053       5 -79.2773
       6 -68.2278       7 -68.4094       8 -68.4066       9 -68.6969      10 -68.6040
      11 -69.2177      12 -68.4865      13 -68.7601      14 -68.9852      15 -68.4749
      16 -68.6777      17 -68.6286      18 -68.8609      19 -68.6694      20 -68.8739
      21 -68.6095      22 -68.6787      23 -68.4060      24 -68.7877      25 -68.6749
      26 -68.5916      27 -68.5505      28 -68.7321      29 -68.6252      30 -68.6269
      31 -68.6202      32 -68.7257      33 -68.4794      34 -68.7373      35 -68.6165
      36 -69.3184      37 -68.9967      38 -69.1181      39 -68.7101      40 -68.7849
      41 -68.4201      42 -69.5528      43 -68.9029      44 -69.0006      45 -68.5791
      46 -68.5564      47 -68.6516      48 -68.8893      49 -68.8021      50 -68.4640
      51 -68.5841      52 -69.1859      53 -68.7999      54 -43.9264      55 -44.0104
      56 -43.9619      57 -43.9125      58 -55.0476      59 -54.8629      60 -55.0157
      61 -54.8607      62 -54.7444      63 -54.9432      64 -54.9690      65 -54.9440
      66 -54.8740      67 -55.0241      68 -54.7447      69 -54.9938      70 -54.7740
      71 -54.7438      72 -54.6317      73 -54.8301      74 -45.4585      75 -46.3427
      76-102.0284      77-102.4997      78-102.0347      79-102.3278      80-102.3794
      81-101.9802
```

Hg74, 5.5 Å away, lies 2.0 V from the far atoms' median. So the alignment leaves out Br6.

The point-charge model gives +0.127 eV for the images. Beyond 7.99 Å the 22 remaining far atoms' potentials differ from the model's by −0.127 V, with a scatter of 0.140 V. So E_corr = 0.127 − (−1)(−0.127) = +0.001 eV.

E_defect − E_perfect = −1714.1853 − (−1702.6288) = −11.557 eV.

With the second sampling of k the same atoms gave this.

```
   1 F= -.17141684E+04 E0= -.17141684E+04  d E =-.198284E-12  mag=     6.0000
```

There the difference is −1714.1684 − (−1702.6527) = −11.516 eV. The error bar is √(0.041² + 0.140² + 0.003²), which is rounded to 0.15 eV.

Against the pure elements, with E_F = 0, E_f = −11.557 + (0.001) − (−13.122) + (−1)(0.128) = 1.44 ± 0.15 eV. It becomes 1.44 − (−4.63) = 6.07 eV when Br-rich and 1.44 − (−3.29) = 4.72 eV when Br-poor.

##### Its transition levels

Its lowest states cross where E_F = (−0.30 − (−2.83))/2 = 1.27 eV, from +2 to 0 and E_F = (1.44 − (−0.30))/1 = 1.74 eV, from 0 to −1.

#### The Mn-on-Cs antisite, on site Cs2

##### Charge +1

VASP printed this energy after each step of the relaxation, in eV, and then these last iterations.

```
   1 F= -.16871931E+04 E0= -.16871921E+04  d E =-.191089E-02  mag=     5.0000
   1 F= -.16877862E+04 E0= -.16877862E+04  d E =-.168779E+04  mag=     5.0000
   2 F= -.16882660E+04 E0= -.16882660E+04  d E =-.168827E+04  mag=     5.0000
   3 F= -.16885952E+04 E0= -.16885952E+04  d E =-.168860E+04  mag=     5.0000
   4 F= -.16888149E+04 E0= -.16888149E+04  d E =-.168881E+04  mag=     5.0000
   5 F= -.16890093E+04 E0= -.16890093E+04  d E =-.168901E+04  mag=     5.0000
   6 F= -.16892309E+04 E0= -.16892309E+04  d E =-.168923E+04  mag=     5.0000
   7 F= -.16894766E+04 E0= -.16894766E+04  d E =-.168948E+04  mag=     5.0000
   8 F= -.16896572E+04 E0= -.16896572E+04  d E =-.168966E+04  mag=     5.0000
   9 F= -.16898911E+04 E0= -.16898911E+04  d E =-.168989E+04  mag=     5.0000
  10 F= -.16900341E+04 E0= -.16900341E+04  d E =-.169003E+04  mag=     5.0000
  11 F= -.16901099E+04 E0= -.16901099E+04  d E =-.169011E+04  mag=     5.0000
  12 F= -.16901766E+04 E0= -.16901766E+04  d E =-.169018E+04  mag=     5.0000
  13 F= -.16902215E+04 E0= -.16902215E+04  d E =-.169022E+04  mag=     5.0000
  14 F= -.16902487E+04 E0= -.16902487E+04  d E =-.169025E+04  mag=     5.0000
  15 F= -.16902784E+04 E0= -.16902784E+04  d E =-.169028E+04  mag=     5.0000
  16 F= -.16902936E+04 E0= -.16902936E+04  d E =-.169029E+04  mag=     5.0000
  17 F= -.16903029E+04 E0= -.16903029E+04  d E =-.169030E+04  mag=     5.0000
  18 F= -.16903108E+04 E0= -.16903108E+04  d E =-.169031E+04  mag=     5.0000
  19 F= -.16903112E+04 E0= -.16903112E+04  d E =-.169031E+04  mag=     5.0000
  20 F= -.16903129E+04 E0= -.16903129E+04  d E =-.169031E+04  mag=     5.0000
   1 F= -.16903144E+04 E0= -.16903144E+04  d E =-.260562E-18  mag=     5.0000
   1 F= -.16903073E+04 E0= -.16903073E+04  d E =-.159267E-20  mag=     5.0000
   1 F= -.16903137E+04 E0= -.16903137E+04  d E =-.202999E-20  mag=     5.0000
   1 F= -.16903014E+04 E0= -.16903014E+04  d E =-.559330E-19  mag=     5.0000
   1 F= -.16902684E+04 E0= -.16902684E+04  d E =-.444275E-18  mag=     5.0000
   1 F= -.16903142E+04 E0= -.16903142E+04  d E =-.158528E-12  mag=     5.0000

       N       E                     dE             d eps       ncg     rms          rms(c)
...
DAV:  11    -0.169031116792E+04   -0.79410E-03   -0.18676E-01  1755   0.764E-01    0.702E-01
DAV:  12    -0.169031468725E+04   -0.35193E-02   -0.35977E-02  1680   0.300E-01    0.557E-01
DAV:  13    -0.169031432283E+04    0.36442E-03   -0.19620E-03  1905   0.843E-02    0.550E-01
DAV:  14    -0.169031383127E+04    0.49156E-03   -0.56586E-03  1575   0.169E-01    0.299E-01
DAV:  15    -0.169031428270E+04   -0.45143E-03   -0.28743E-03  1650   0.965E-02    0.242E-01
DAV:  16    -0.169031424956E+04    0.33143E-04   -0.41876E-04  1020   0.455E-02
   1 F= -.16903142E+04 E0= -.16903142E+04  d E =-.158528E-12  mag=     5.0000

  free  energy   TOTEN  =     -1690.31424956 eV
  energy  without entropy=    -1690.31424956  energy(sigma->0) =    -1690.31424956
```

At this charge every ion could keep its nominal one. It started from the perfect crystal's positions, slightly shaken. In 27 steps F fell by 3.12 eV, E0 ended at −1690.3142 eV, and the largest force ended at 0.065 eV/Å. The cell's moment is 5.00 μB, against 0.00 without the defect. The relaxation and the second sampling of k took 65 min of wall time on 60 CPU cores.

Its atoms are Mn 1 to 5, Br 6 to 53, Sr 54 to 57, Cs 58 to 72, Hg 73 to 74 and Pb 75 to 80. These are the relaxed atoms nearest to the defect, and any others that moved far, with the moments that VASP found in their spheres.

| Atom | From the defect (Å) | Offset x, y, z (Å) | Moved (Å) | Moment (μB) |
|---|---|---|---|---|
| Mn5 (the defect's) | 0.00 | 0.00 0.00 0.00 | 1.36 | 4.60 |
| Br45 | 2.63 | −2.11 −1.55 0.20 | 1.98 | 0.01 |
| Br39 | 2.63 | 0.31 −0.83 −2.48 | 0.99 | 0.02 |
| Br12 | 2.68 | 0.53 2.60 −0.32 | 0.81 | 0.03 |
| Br14 | 2.76 | 0.44 0.75 2.62 | 0.66 | 0.02 |
| Br13 | 2.78 | 2.76 −0.27 0.21 | 0.39 | 0.03 |
| Mn1 | 3.71 | 2.58 2.20 1.50 | 0.09 | 4.58 |
| Br17 | 4.18 | 1.32 −3.94 0.39 | 0.09 | 0.00 |
| Sr54 | 4.18 | 2.74 −2.57 −1.84 | 0.15 | 0.00 |
| Br31 | 4.59 | −1.59 2.56 −3.46 | 0.39 | 0.00 |
| Br32 | 4.74 | −3.49 3.21 −0.02 | 0.13 | 0.01 |
| Br43 | 4.76 | −1.10 −2.81 3.68 | 0.67 | 0.00 |
| Br42 | 4.92 | −3.60 1.05 3.18 | 0.17 | 0.01 |
| Cs72 | 4.94 | 2.67 2.38 −3.40 | 0.22 | 0.00 |
| Br18 | 5.57 | 4.31 1.25 3.31 | 0.34 | 0.01 |
| Br28 | 5.71 | 2.20 4.38 2.93 | 0.49 | 0.02 |
| Br37 | 5.75 | −5.75 0.06 0.13 | 0.41 | 0.01 |
| Sr56 | 5.76 | −5.05 −2.31 −1.54 | 0.40 | 0.00 |
| Br22 | 6.51 | −1.12 6.41 −0.06 | 0.39 | 0.00 |
| Br40 | 6.53 | 2.35 −4.90 −3.63 | 0.36 | −0.01 |
| Br34 | 6.86 | −1.20 −2.71 −6.19 | 0.55 | 0.00 |
| Br27 | 7.11 | 0.08 −6.32 3.25 | 0.42 | 0.00 |
| Br30 | 7.65 | −3.48 5.96 −3.30 | 0.32 | −0.01 |
| Br16 | 7.77 | −5.05 −4.91 −3.29 | 0.35 | −0.01 |

These pairs are much closer than any of their kind in the perfect crystal: Sr–Mn at 4.18 Å.

VASP's levels round the last filled one were these, in eV.

```
 spin component 1
 k-point     1 :       0.2300    0.2700    0.0000
  band No.  band energies     occupation
    339      -0.5037      1.00000
    340      -0.4107      1.00000
    341      -0.3730      1.00000
    342      -0.3447      1.00000
    343      -0.1788      1.00000
    344      -0.0938      1.00000
    345       2.0085      0.00000
    346       2.1690      0.00000
    347       3.4961      0.00000
    348       3.6304      0.00000
    349       3.7377      0.00000
    350       3.8385      0.00000
 spin component 2
 k-point     1 :       0.2300    0.2700    0.0000
  band No.  band energies     occupation
    334      -0.4823      1.00000
    335      -0.4038      1.00000
    336      -0.3500      1.00000
    337      -0.3196      1.00000
    338      -0.1971      1.00000
    339      -0.0996      1.00000
    340       1.9955      0.00000
    341       2.1678      0.00000
    342       3.5312      0.00000
    343       3.5667      0.00000
    344       3.6474      0.00000
    345       3.7055      0.00000
```

The mean potential at the atoms differs from the perfect cell's so that +0.041 eV is added to each, and the perfect cell's highest filled level, −0.026 eV, is taken away. The shares are from VASP's projections on the atoms.

| Spin | Band | Level (eV) | Filling | Atoms spanned | Largest shares |
|---|---|---|---|---|---|
| up | 344 | −0.03 | 1.00 | 25.1 | Mn3 12%, Br32 6%, Br38 6% |
| up | 345 | 2.08 | 0.00 | 9.9 | Hg73 23%, Hg74 18%, Br46 5% |
| down | 339 | −0.03 | 1.00 | 20.8 | Mn2 14%, Br20 7%, Br26 7% |
| down | 340 | 2.06 | 0.00 | 9.9 | Hg73 23%, Hg74 18%, Br46 5% |

VASP's potentials at the atoms were these, in eV.

```
       1 -79.1955       2 -79.0448       3 -79.0010       4 -79.0636       5 -79.5351
       6 -68.7870       7 -69.2460       8 -68.8472       9 -68.7781      10 -69.0280
      11 -68.6660      12 -69.2240      13 -69.2352      14 -69.3476      15 -68.4802
      16 -68.6422      17 -68.7781      18 -68.9633      19 -69.0406      20 -68.9018
      21 -68.6379      22 -69.3894      23 -68.6400      24 -68.8333      25 -68.6405
      26 -68.6773      27 -68.7455      28 -68.8530      29 -68.5787      30 -68.7736
      31 -69.2740      32 -68.6342      33 -68.5113      34 -69.0581      35 -68.6176
      36 -68.7850      37 -68.6186      38 -68.8740      39 -69.1520      40 -68.7364
      41 -68.6092      42 -68.7952      43 -69.0852      44 -68.9403      45 -68.8413
      46 -69.2850      47 -68.6066      48 -68.9098      49 -68.6522      50 -68.7986
      51 -68.6039      52 -68.6489      53 -68.6257      54 -44.0718      55 -44.0303
      56 -44.3989      57 -44.0998      58 -54.9653      59 -54.9588      60 -55.0346
      61 -54.9652      62 -54.9572      63 -54.9018      64 -54.9518      65 -54.8210
      66 -54.9153      67 -54.9257      68 -55.0619      69 -55.1127      70 -54.9296
      71 -54.9238      72 -54.9103      73 -47.5679      74 -47.6146      75-102.2805
      76-102.5493      77-102.3479      78-102.3885      79-102.5550      80-102.5248
```

The point-charge model gives +0.127 eV for the images. Beyond 7.99 Å the 23 far atoms' potentials differ from the model's by +0.046 V, with a scatter of 0.064 V. So E_corr = 0.127 − (+1)(0.046) = +0.081 eV.

E_defect − E_perfect = −1690.3142 − (−1702.6288) = 12.315 eV.

With the second sampling of k the same atoms gave this.

```
   1 F= -.16903217E+04 E0= -.16903217E+04  d E =-.833248E-22  mag=     5.0000
```

There the difference is −1690.3217 − (−1702.6527) = 12.331 eV. The error bar is √(0.017² + 0.064² + 0.006²), which is rounded to 0.07 eV.

Against the pure elements, with E_F = 0, E_f = 12.315 + (0.081) + (−24.561) − (−13.122) + (+1)(0.128) = 1.09 ± 0.07 eV. It becomes 1.09 + (−4.00) − (−4.63) = 1.72 eV when Br-rich and 1.09 + (−3.30) − (−3.29) = 1.07 eV when Br-poor.

##### Charge 0

VASP printed this energy after each step of the relaxation, in eV, and then these last iterations.

```
   1 F= -.16872710E+04 E0= -.16872710E+04  d E =-.216944E-14  mag=     6.0000
   1 F= -.16881403E+04 E0= -.16881403E+04  d E =-.168814E+04  mag=     4.0004
   2 F= -.16884050E+04 E0= -.16884050E+04  d E =-.168841E+04  mag=     3.9996
   3 F= -.16884936E+04 E0= -.16884936E+04  d E =-.168849E+04  mag=     4.0003
   4 F= -.16885385E+04 E0= -.16885385E+04  d E =-.168854E+04  mag=     4.0000
   5 F= -.16885566E+04 E0= -.16885566E+04  d E =-.168856E+04  mag=     4.0001
   6 F= -.16885656E+04 E0= -.16885656E+04  d E =-.168857E+04  mag=     4.0000
   7 F= -.16885564E+04 E0= -.16885564E+04  d E =-.168856E+04  mag=     3.9997
   8 F= -.16885826E+04 E0= -.16885826E+04  d E =-.168858E+04  mag=     4.0001
   9 F= -.16885879E+04 E0= -.16885879E+04  d E =-.168859E+04  mag=     3.9999
  10 F= -.16885939E+04 E0= -.16885939E+04  d E =-.168859E+04  mag=     4.0000
  11 F= -.16885976E+04 E0= -.16885976E+04  d E =-.168860E+04  mag=     3.9999
  12 F= -.16885997E+04 E0= -.16885997E+04  d E =-.168860E+04  mag=     3.9999
  13 F= -.16886022E+04 E0= -.16886022E+04  d E =-.168860E+04  mag=     4.0000
  14 F= -.16886036E+04 E0= -.16886036E+04  d E =-.168860E+04  mag=     4.0000
  15 F= -.16886049E+04 E0= -.16886049E+04  d E =-.168860E+04  mag=     3.9999
  16 F= -.16886052E+04 E0= -.16886052E+04  d E =-.168861E+04  mag=     3.9999
  17 F= -.16886060E+04 E0= -.16886060E+04  d E =-.168861E+04  mag=     4.0000
   1 F= -.16886075E+04 E0= -.16886075E+04  d E =-.245484E-18  mag=     4.0000

       N       E                     dE             d eps       ncg     rms          rms(c)
...
DAV:   5    -0.168861288827E+04   -0.21724E-01   -0.22119E-01  1800   0.936E-01    0.120E+00
DAV:   6    -0.168861448167E+04   -0.15934E-02   -0.15367E-02  1635   0.266E-01    0.756E-01
DAV:   7    -0.168860884866E+04    0.56330E-02   -0.14743E-02  1545   0.294E-01    0.512E-01
DAV:   8    -0.168860755684E+04    0.12918E-02   -0.75238E-03  1755   0.196E-01    0.136E-01
DAV:   9    -0.168860757875E+04   -0.21910E-04   -0.32612E-03  1425   0.948E-02    0.128E-01
DAV:  10    -0.168860751075E+04    0.68000E-04   -0.34557E-04   960   0.476E-02
   1 F= -.16886075E+04 E0= -.16886075E+04  d E =-.245484E-18  mag=     4.0000

  free  energy   TOTEN  =     -1688.60751075 eV
  energy  without entropy=    -1688.60751075  energy(sigma->0) =    -1688.60751075
```

It has 1 electron more than the nominal charges would give. It started from PET-MAD's structure, with the bonds round one or two ions bent to hold the extra charge, slightly shaken. In 19 steps F fell by 1.34 eV, E0 ended at −1688.6075 eV, and the largest force ended at 0.032 eV/Å. The cell's moment is 4.00 μB, against 0.00 without the defect. The relaxation and the second sampling of k took 28 min of wall time on 60 CPU cores.

Its atoms are Mn 1 to 5, Br 6 to 53, Sr 54 to 57, Cs 58 to 72, Hg 73 to 74 and Pb 75 to 80. These are the relaxed atoms nearest to the defect, and any others that moved far, with the moments that VASP found in their spheres.

| Atom | From the defect (Å) | Offset x, y, z (Å) | Moved (Å) | Moment (μB) |
|---|---|---|---|---|
| Mn5 (the defect's) | 0.00 | 0.00 0.00 0.00 | 2.07 | 4.54 |
| Br45 | 2.49 | 0.65 −2.35 −0.50 | 1.25 | 0.01 |
| Br32 | 2.53 | 0.02 2.49 −0.46 | 0.63 | 0.02 |
| Br42 | 2.56 | −0.25 0.44 2.51 | 0.52 | 0.04 |
| Br37 | 2.58 | −2.52 −0.17 −0.52 | 0.53 | 0.05 |
| Mn3 | 3.34 | −2.16 2.27 1.15 | 0.31 | 4.55 |
| Sr56 | 4.04 | −1.96 −2.72 −2.25 | 0.06 | 0.00 |
| Br11 | 4.40 | −0.65 −0.98 −4.24 | 0.18 | 0.00 |
| Cs68 | 4.57 | −2.13 −2.73 2.99 | 0.37 | 0.00 |
| Cs65 | 4.84 | −1.96 2.35 −3.76 | 0.15 | 0.00 |
| Br31 | 4.88 | 2.06 2.12 −3.89 | 0.21 | −0.07 |
| Br38 | 4.90 | −3.91 1.17 2.71 | 0.26 | 0.02 |
| Pb76 | 4.91 | 2.14 −0.33 4.41 | 0.14 | 0.00 |
| Br43 | 4.96 | 2.36 −2.99 3.18 | 0.67 | 0.00 |
| Br36 | 5.14 | −3.78 3.46 −0.42 | 0.34 | 0.02 |
| Hg74 | 5.20 | 2.11 4.25 −2.13 | 0.12 | −0.32 |
| Br52 | 5.21 | −1.48 4.21 2.69 | 0.49 | 0.03 |
| Br10 | 6.46 | 1.72 2.23 5.82 | 0.37 | 0.00 |
| Br16 | 6.64 | −1.52 −5.20 −3.84 | 0.44 | −0.02 |
| Br24 | 7.65 | 4.20 −1.15 6.29 | 0.38 | −0.01 |
| Br27 | 8.05 | 3.47 −6.67 2.87 | 0.40 | 0.00 |

These pairs are much closer than any of their kind in the perfect crystal: Mn–Mn at 3.34 Å and Sr–Mn at 4.04 Å.

VASP's levels round the last filled one were these, in eV.

```
 spin component 1
 k-point     1 :       0.2300    0.2700    0.0000
  band No.  band energies     occupation
    339      -0.4983      1.00000
    340      -0.4265      1.00000
    341      -0.3299      1.00000
    342      -0.2095      1.00000
    343      -0.1447      1.00000
    344       0.0401      1.00000
    345       1.9304      0.00000
    346       2.1063      0.00000
    347       3.5696      0.00000
    348       3.5994      0.00000
    349       3.7570      0.00000
    350       3.9485      0.00000
 spin component 2
 k-point     1 :       0.2300    0.2700    0.0000
  band No.  band energies     occupation
    335      -0.3663      1.00000
    336      -0.2924      1.00000
    337      -0.2568      1.00000
    338      -0.1156      1.00000
    339       0.0181      1.00000
    340       1.5497      1.00000
    341       2.0471      0.00000
    342       3.2116      0.00000
    343       3.4959      0.00000
    344       3.5360      0.00000
    345       3.6525      0.00000
    346       3.6906      0.00000
```

The mean potential at the atoms differs from the perfect cell's so that +0.024 eV is added to each, and the perfect cell's highest filled level, −0.026 eV, is taken away. The shares are from VASP's projections on the atoms.

| Spin | Band | Level (eV) | Filling | Atoms spanned | Largest shares |
|---|---|---|---|---|---|
| up | 344 | 0.09 | 1.00 | 18.6 | Mn1 11%, Pb78 9%, Br34 7% |
| up | 345 | 1.98 | 0.00 | 8.5 | Hg74 28%, Hg73 16%, Br31 6% |
| down | 340 | 1.60 | 1.00 | 5.2 | Hg74 41%, Br31 9%, Br22 9% |
| down | 341 | 2.10 | 0.00 | 5.4 | Hg73 40%, Br7 7%, Br46 7% |

E_defect − E_perfect = −1688.6075 − (−1702.6288) = 14.021 eV.

With the second sampling of k the same atoms gave this.

```
   1 F= -.16885937E+04 E0= -.16885937E+04  d E =-.103032E-17  mag=     4.0000
```

There the difference is −1688.5937 − (−1702.6527) = 14.059 eV. The error bar is √(0.038² + 0.001²), which is rounded to 0.04 eV.

Against the pure elements, with E_F = 0, E_f = 14.021 + (−24.561) − (−13.122) = 2.58 ± 0.04 eV. It becomes 2.58 + (−4.00) − (−4.63) = 3.21 eV when Br-rich and 2.58 + (−3.30) − (−3.29) = 2.57 eV when Br-poor.

##### Charge −1

VASP printed this energy after each step of the relaxation, in eV, and then these last iterations.

```
   1 F= -.16849704E+04 E0= -.16849704E+04  d E =-.171653E-14  mag=     6.9995
   1 F= -.16852885E+04 E0= -.16852885E+04  d E =-.168529E+04  mag=     6.9998
   2 F= -.16854238E+04 E0= -.16854238E+04  d E =-.168542E+04  mag=     7.0001
   3 F= -.16855130E+04 E0= -.16855130E+04  d E =-.168551E+04  mag=     7.0000
   4 F= -.16855841E+04 E0= -.16855841E+04  d E =-.168558E+04  mag=     7.0002
   5 F= -.16856487E+04 E0= -.16856487E+04  d E =-.168565E+04  mag=     6.9999
   6 F= -.16856918E+04 E0= -.16856918E+04  d E =-.168569E+04  mag=     7.0000
   7 F= -.16857225E+04 E0= -.16857225E+04  d E =-.168572E+04  mag=     7.0001
   8 F= -.16857427E+04 E0= -.16857427E+04  d E =-.168574E+04  mag=     7.0000
   9 F= -.16857594E+04 E0= -.16857577E+04  d E =-.168576E+04  mag=     6.8878
  10 F= -.16857762E+04 E0= -.16857732E+04  d E =-.168578E+04  mag=     6.7882
   1 F= -.16857760E+04 E0= -.16857734E+04  d E =-.525816E-02  mag=     6.7887
   1 F= -.16857914E+04 E0= -.16857875E+04  d E =-.168579E+04  mag=     6.6633
   2 F= -.16859579E+04 E0= -.16859579E+04  d E =-.168596E+04  mag=     5.1993
   3 F= -.16862747E+04 E0= -.16862747E+04  d E =-.168627E+04  mag=     4.9890
   4 F= -.16864994E+04 E0= -.16864994E+04  d E =-.168650E+04  mag=     4.9988
   5 F= -.16867435E+04 E0= -.16867435E+04  d E =-.168674E+04  mag=     4.9953
   6 F= -.16869396E+04 E0= -.16869396E+04  d E =-.168694E+04  mag=     4.9986
   7 F= -.16870704E+04 E0= -.16870704E+04  d E =-.168707E+04  mag=     5.0022
   8 F= -.16872140E+04 E0= -.16872140E+04  d E =-.168721E+04  mag=     4.9991
   9 F= -.16872685E+04 E0= -.16872685E+04  d E =-.168727E+04  mag=     4.9977
  10 F= -.16873219E+04 E0= -.16873219E+04  d E =-.168732E+04  mag=     5.0011
  11 F= -.16872741E+04 E0= -.16872741E+04  d E =-.168727E+04  mag=     4.9999
  12 F= -.16873750E+04 E0= -.16873750E+04  d E =-.168738E+04  mag=     5.0005
  13 F= -.16874076E+04 E0= -.16874076E+04  d E =-.168741E+04  mag=     5.0003
  14 F= -.16874360E+04 E0= -.16874360E+04  d E =-.168744E+04  mag=     4.9996
  15 F= -.16874643E+04 E0= -.16874643E+04  d E =-.168746E+04  mag=     5.0005
  16 F= -.16874942E+04 E0= -.16874942E+04  d E =-.168749E+04  mag=     4.9995
  17 F= -.16875132E+04 E0= -.16875132E+04  d E =-.168751E+04  mag=     5.0006
  18 F= -.16875398E+04 E0= -.16875398E+04  d E =-.168754E+04  mag=     5.0001
  19 F= -.16875622E+04 E0= -.16875622E+04  d E =-.168756E+04  mag=     4.9994
  20 F= -.16875806E+04 E0= -.16875806E+04  d E =-.168758E+04  mag=     5.0000
  21 F= -.16875996E+04 E0= -.16875996E+04  d E =-.168760E+04  mag=     5.0008
  22 F= -.16876105E+04 E0= -.16876105E+04  d E =-.168761E+04  mag=     4.9993
  23 F= -.16876202E+04 E0= -.16876202E+04  d E =-.168762E+04  mag=     5.0000
  24 F= -.16876357E+04 E0= -.16876357E+04  d E =-.168764E+04  mag=     5.0001
  25 F= -.16876421E+04 E0= -.16876421E+04  d E =-.168764E+04  mag=     4.9998
  26 F= -.16876585E+04 E0= -.16876585E+04  d E =-.168766E+04  mag=     5.0001
  27 F= -.16876819E+04 E0= -.16876819E+04  d E =-.168768E+04  mag=     4.9999
  28 F= -.16877035E+04 E0= -.16877035E+04  d E =-.168770E+04  mag=     5.0000
  29 F= -.16877259E+04 E0= -.16877259E+04  d E =-.168773E+04  mag=     5.0000
  30 F= -.16877619E+04 E0= -.16877619E+04  d E =-.168776E+04  mag=     5.0000
  31 F= -.16878107E+04 E0= -.16878107E+04  d E =-.168781E+04  mag=     5.0000
  32 F= -.16878528E+04 E0= -.16878528E+04  d E =-.168785E+04  mag=     5.0000
  33 F= -.16879125E+04 E0= -.16879125E+04  d E =-.168791E+04  mag=     4.9999
  34 F= -.16879509E+04 E0= -.16879509E+04  d E =-.168795E+04  mag=     4.9999
  35 F= -.16879982E+04 E0= -.16879982E+04  d E =-.168800E+04  mag=     4.9999
  36 F= -.16880304E+04 E0= -.16880304E+04  d E =-.168803E+04  mag=     4.9999
  37 F= -.16880530E+04 E0= -.16880530E+04  d E =-.168805E+04  mag=     5.0001
  38 F= -.16880657E+04 E0= -.16880657E+04  d E =-.168807E+04  mag=     5.0000
  39 F= -.16880768E+04 E0= -.16880768E+04  d E =-.168808E+04  mag=     4.9999
  40 F= -.16880828E+04 E0= -.16880828E+04  d E =-.168808E+04  mag=     5.0000
  41 F= -.16880851E+04 E0= -.16880851E+04  d E =-.168809E+04  mag=     5.0000
  42 F= -.16880855E+04 E0= -.16880855E+04  d E =-.168809E+04  mag=     5.0001
  43 F= -.16880935E+04 E0= -.16880935E+04  d E =-.168809E+04  mag=     4.9999
  44 F= -.16880944E+04 E0= -.16880944E+04  d E =-.168809E+04  mag=     5.0001
  45 F= -.16880971E+04 E0= -.16880971E+04  d E =-.168810E+04  mag=     5.0001
  46 F= -.16880983E+04 E0= -.16880983E+04  d E =-.168810E+04  mag=     5.0000
   1 F= -.16880991E+04 E0= -.16880991E+04  d E =-.504553E-30  mag=     5.0000

       N       E                     dE             d eps       ncg     rms          rms(c)
...
DAV:   4    -0.168809302528E+04    0.76464E-01   -0.51286E-01  1575   0.137E+00    0.669E-01
DAV:   5    -0.168810182108E+04   -0.87958E-02   -0.92824E-02  1845   0.598E-01    0.751E-01
DAV:   6    -0.168810184029E+04   -0.19213E-04   -0.82031E-03  1590   0.216E-01    0.410E-01
DAV:   7    -0.168809962035E+04    0.22199E-02   -0.56376E-03  1590   0.209E-01    0.224E-01
DAV:   8    -0.168809909174E+04    0.52861E-03   -0.31988E-03  1800   0.122E-01    0.778E-02
DAV:   9    -0.168809906345E+04    0.28295E-04   -0.12214E-03  1380   0.558E-02
   1 F= -.16880991E+04 E0= -.16880991E+04  d E =-.504553E-30  mag=     5.0000

  free  energy   TOTEN  =     -1688.09906345 eV
  energy  without entropy=    -1688.09906345  energy(sigma->0) =    -1688.09906345
```

It has 2 electrons more than the nominal charges would give. It started from the perfect crystal's positions, with the bonds round one or two ions bent to hold the extra charge, slightly shaken. In 59 steps F fell by 3.13 eV, E0 ended at −1688.0991 eV, and the largest force ended at 0.034 eV/Å. The cell's moment is 5.00 μB, against 0.00 without the defect. The last 48 of those steps, a run of their own, and the second sampling of k took 95 min of wall time on 60 CPU cores.

Its atoms are Mn 1 to 5, Br 6 to 53, Sr 54 to 57, Cs 58 to 72, Hg 73 to 74 and Pb 75 to 80. These are the relaxed atoms nearest to the defect, and any others that moved far, with the moments that VASP found in their spheres.

| Atom | From the defect (Å) | Offset x, y, z (Å) | Moved (Å) | Moment (μB) |
|---|---|---|---|---|
| Mn5 (the defect's) | 0.00 | 0.00 0.00 0.00 | 1.84 | 4.54 |
| Br32 | 2.46 | −2.09 −1.00 0.84 | 3.04 | 0.03 |
| Br12 | 2.54 | 1.61 1.60 1.15 | 0.45 | 0.03 |
| Br31 | 2.55 | −0.48 1.21 −2.19 | 0.36 | 0.03 |
| Br39 | 2.58 | 1.19 −2.02 −1.06 | 1.13 | 0.03 |
| Hg74 | 3.33 | −2.05 2.45 0.92 | 2.31 | 0.01 |
| Pb78 | 3.97 | −0.38 −1.45 −3.68 | 0.04 | 0.00 |
| Cs72 | 4.32 | 3.60 1.14 −2.09 | 0.23 | 0.00 |
| Br13 | 4.49 | 3.89 −1.52 1.66 | 0.48 | 0.02 |
| Br11 | 4.67 | −3.04 −2.27 −2.72 | 0.17 | 0.00 |
| Mn1 | 4.70 | 3.65 0.81 2.85 | 0.12 | 4.58 |
| Br14 | 4.87 | 1.78 −0.16 4.53 | 0.15 | 0.01 |
| Cs65 | 4.87 | −4.25 1.13 −2.09 | 0.24 | 0.00 |
| Br45 | 5.04 | −1.48 −4.79 0.42 | 0.41 | 0.00 |
| Sr56 | 5.30 | −4.06 −3.41 −0.13 | 0.57 | 0.00 |
| Mn3 | 5.60 | −4.63 0.78 3.06 | 0.42 | 4.57 |
| Br37 | 5.89 | −5.21 −1.65 2.21 | 1.29 | 0.02 |
| Br43 | 6.12 | −0.68 −3.97 4.61 | 0.41 | 0.00 |
| Br28 | 6.22 | 3.43 3.17 4.11 | 0.39 | 0.01 |
| Br34 | 6.26 | −0.05 −4.17 −4.67 | 0.82 | 0.00 |
| Br36 | 6.37 | −6.00 1.85 1.10 | 0.35 | 0.01 |
| Br52 | 6.55 | −4.07 3.32 3.92 | 0.61 | 0.01 |
| Cs64 | 6.98 | −4.19 5.51 0.92 | 0.30 | 0.00 |
| Cs69 | 7.13 | −0.40 −6.74 −2.28 | 0.36 | 0.00 |

These pairs are much closer than any of their kind in the perfect crystal: Mn–Hg at 3.33 Å, Cs–Hg at 3.73 Å, Cs–Hg at 3.87 Å and Cs–Hg at 3.96 Å.

VASP's levels round the last filled one were these, in eV.

```
 spin component 1
 k-point     1 :       0.2300    0.2700    0.0000
  band No.  band energies     occupation
    340      -0.3949      1.00000
    341      -0.3194      1.00000
    342      -0.2736      1.00000
    343      -0.1680      1.00000
    344      -0.1284      1.00000
    345       0.0679      1.00000
    346       1.9196      0.00000
    347       3.6152      0.00000
    348       3.6702      0.00000
    349       3.8338      0.00000
    350       3.8802      0.00000
    351       3.9701      0.00000
 spin component 2
 k-point     1 :       0.2300    0.2700    0.0000
  band No.  band energies     occupation
    335      -0.3615      1.00000
    336      -0.3005      1.00000
    337      -0.2423      1.00000
    338      -0.0863      1.00000
    339       0.0357      1.00000
    340       0.0530      1.00000
    341       1.9361      0.00000
    342       3.5641      0.00000
    343       3.6520      0.00000
    344       3.7280      0.00000
    345       3.8168      0.00000
    346       3.8619      0.00000
```

The mean potential at the atoms differs from the perfect cell's so that +0.019 eV is added to each, and the perfect cell's highest filled level, −0.026 eV, is taken away. The shares are from VASP's projections on the atoms.

| Spin | Band | Level (eV) | Filling | Atoms spanned | Largest shares |
|---|---|---|---|---|---|
| up | 345 | 0.11 | 1.00 | 8 | Hg74 27%, Br22 17%, Br32 9% |
| up | 346 | 1.96 | 0.00 | 5.2 | Hg73 41%, Br46 10%, Br7 9% |
| down | 340 | 0.10 | 1.00 | 8 | Hg74 29%, Br22 12%, Br32 11% |
| down | 341 | 1.98 | 0.00 | 5.2 | Hg73 40%, Br46 9%, Br7 9% |

VASP's potentials at the atoms were these, in eV.

```
       1 -79.1618       2 -78.9192       3 -79.1480       4 -78.9849       5 -79.1556
       6 -68.8602       7 -69.4874       8 -68.9233       9 -68.8718      10 -69.1507
      11 -68.6235      12 -69.2600      13 -68.7813      14 -68.9304      15 -68.6292
      16 -68.4086      17 -68.7640      18 -68.9664      19 -68.7942      20 -68.9515
      21 -68.6378      22 -68.4406      23 -68.5482      24 -68.9061      25 -68.6097
      26 -68.3429      27 -68.6086      28 -68.8578      29 -68.7920      30 -68.3827
      31 -69.1522      32 -68.7246      33 -68.7080      34 -68.8781      35 -68.7806
      36 -68.8845      37 -68.6673      38 -69.0502      39 -69.3207      40 -68.7691
      41 -68.4882      42 -68.9306      43 -69.1150      44 -68.9165      45 -68.5690
      46 -69.5282      47 -68.7286      48 -68.9381      49 -68.7368      50 -68.8365
      51 -68.7053      52 -68.7067      53 -68.6325      54 -44.2302      55 -44.0344
      56 -44.2176      57 -44.1237      58 -55.0629      59 -54.9496      60 -55.0548
      61 -55.0380      62 -54.9125      63 -54.9992      64 -55.0026      65 -55.1060
      66 -55.1411      67 -55.0423      68 -55.0494      69 -54.8530      70 -55.1171
      71 -54.8818      72 -55.0577      73 -47.7660      74 -46.2609      75-102.4500
      76-102.6233      77-102.0814      78-102.3262      79-102.4920      80-102.3593
```

The point-charge model gives +0.127 eV for the images. Beyond 7.99 Å the 22 far atoms' potentials differ from the model's by +0.008 V, with a scatter of 0.117 V. So E_corr = 0.127 − (−1)(0.008) = +0.136 eV.

E_defect − E_perfect = −1688.0991 − (−1702.6288) = 14.530 eV.

With the second sampling of k the same atoms gave this.

```
   1 F= -.16881020E+04 E0= -.16881020E+04  d E =-.106254E-39  mag=     5.0000
```

There the difference is −1688.1020 − (−1702.6527) = 14.551 eV. The error bar is √(0.021² + 0.117² + 0.003²), which is rounded to 0.12 eV.

Against the pure elements, with E_F = 0, E_f = 14.530 + (0.136) + (−24.561) − (−13.122) + (−1)(0.128) = 3.10 ± 0.12 eV. It becomes 3.10 + (−4.00) − (−4.63) = 3.73 eV when Br-rich and 3.10 + (−3.30) − (−3.29) = 3.09 eV when Br-poor.

##### Its transition levels

Its lowest states cross where E_F = (3.10 − (1.09))/2 = 1.01 eV, from +1 to −1.

#### The Mn-on-Sr antisite, on site Sr2

##### Charge +2, started with one Pb oxidised by two

VASP printed this energy after each step of the relaxation, in eV, and then these last iterations.

```
   1 F= -.16978780E+04 E0= -.16978740E+04  d E =-.793159E-02  mag=     4.5976
   1 F= -.16980980E+04 E0= -.16980941E+04  d E =-.169810E+04  mag=     4.6067
   2 F= -.16981929E+04 E0= -.16981901E+04  d E =-.169819E+04  mag=     4.7686
   3 F= -.16982407E+04 E0= -.16982403E+04  d E =-.169824E+04  mag=     4.9842
   4 F= -.16982647E+04 E0= -.16982646E+04  d E =-.169826E+04  mag=     4.9999
   5 F= -.16982778E+04 E0= -.16982778E+04  d E =-.169828E+04  mag=     4.9970
   6 F= -.16982858E+04 E0= -.16982858E+04  d E =-.169829E+04  mag=     4.9903
   7 F= -.16982876E+04 E0= -.16982876E+04  d E =-.169829E+04  mag=     5.0011
   8 F= -.16982900E+04 E0= -.16982900E+04  d E =-.169829E+04  mag=     5.0021
   9 F= -.16982897E+04 E0= -.16982897E+04  d E =-.169829E+04  mag=     5.0009
  10 F= -.16982913E+04 E0= -.16982913E+04  d E =-.169829E+04  mag=     4.9998
  11 F= -.16982818E+04 E0= -.16982818E+04  d E =-.169828E+04  mag=     4.9956
  12 F= -.16982951E+04 E0= -.16982951E+04  d E =-.169830E+04  mag=     4.9998
  13 F= -.16982956E+04 E0= -.16982956E+04  d E =-.169830E+04  mag=     5.0012
  14 F= -.16982978E+04 E0= -.16982978E+04  d E =-.169830E+04  mag=     5.0020
  15 F= -.16982985E+04 E0= -.16982985E+04  d E =-.169830E+04  mag=     5.0001
  16 F= -.16982991E+04 E0= -.16982991E+04  d E =-.169830E+04  mag=     4.9986
   1 F= -.16982997E+04 E0= -.16982997E+04  d E =-.317830E-06  mag=     5.0000
   1 F= -.16982733E+04 E0= -.16982733E+04  d E =-.828697E-05  mag=     4.9999
   1 F= -.16983004E+04 E0= -.16983004E+04  d E =-.495848E-06  mag=     5.0000

       N       E                     dE             d eps       ncg     rms          rms(c)
...
DAV:  10    -0.169830408138E+04    0.50605E-02   -0.17411E-02  1904   0.304E-01    0.323E-01
DAV:  11    -0.169830346911E+04    0.61227E-03   -0.40461E-03  1464   0.116E-01    0.220E-01
DAV:  12    -0.169830121447E+04    0.22546E-02   -0.34507E-03  1512   0.142E-01    0.163E-01
DAV:  13    -0.169830019259E+04    0.10219E-02   -0.60186E-03  1568   0.153E-01    0.189E-01
DAV:  14    -0.169830038170E+04   -0.18911E-03   -0.31498E-03  1544   0.829E-02    0.101E-01
DAV:  15    -0.169830037782E+04    0.38827E-05   -0.16134E-04   784   0.366E-02
   1 F= -.16983004E+04 E0= -.16983004E+04  d E =-.495848E-06  mag=     5.0000

  free  energy   TOTEN  =     -1698.30037782 eV
  energy  without entropy=    -1698.30037732  energy(sigma->0) =    -1698.30037757
```

It started from the atoms of charge 0, with that cation's neighbours drawn in. In 20 steps F fell by 0.42 eV, E0 ended at −1698.3004 eV, and the largest force ended at 0.080 eV/Å. The cell's moment is 5.00 μB, against 0.00 without the defect. The relaxation and the second sampling of k took 148 min of wall time on 16 CPU cores.

Its atoms are Mn 1 to 5, Br 6 to 53, Sr 54 to 56, Cs 57 to 72, Hg 73 to 74 and Pb 75 to 80. These are the relaxed atoms nearest to the defect, and any others that moved far, with the moments that VASP found in their spheres.

| Atom | From the defect (Å) | Offset x, y, z (Å) | Moved (Å) | Moment (μB) |
|---|---|---|---|---|
| Mn5 (the defect's) | 0.00 | 0.00 0.00 0.00 | 0.03 | 4.26 |
| Br29 | 2.53 | −1.33 −1.20 1.78 | 0.50 | −0.06 |
| Br47 | 2.53 | 1.34 1.13 −1.82 | 0.49 | −0.06 |
| Br51 | 2.53 | −2.14 0.69 −1.15 | 0.49 | −0.06 |
| Br9 | 2.53 | 2.15 −0.78 1.09 | 0.49 | −0.07 |
| Br49 | 2.88 | 0.01 2.38 1.62 | 0.13 | 0.01 |
| Br28 | 3.01 | 0.00 −2.50 −1.68 | 0.06 | 0.03 |
| Cs68 | 4.94 | 0.02 4.71 −1.48 | 0.09 | 0.00 |
| Cs70 | 4.96 | −3.89 2.50 1.79 | 0.09 | 0.00 |
| Cs59 | 4.98 | 0.01 −4.76 1.46 | 0.08 | 0.00 |
| Cs62 | 5.01 | 3.97 2.50 1.77 | 0.08 | 0.00 |
| Cs57 | 5.01 | 3.87 −2.61 −1.83 | 0.10 | 0.00 |
| Cs64 | 5.04 | −0.01 0.35 5.03 | 0.10 | 0.00 |
| Cs65 | 5.05 | −3.93 −2.60 −1.82 | 0.09 | 0.00 |

VASP's levels round the last filled one were these, in eV.

```
 spin component 1
 k-point     1 :       0.2300    0.2700    0.0000
  band No.  band energies     occupation
    338      -0.5339      1.00000
    339      -0.4481      1.00000
    340      -0.3825      1.00000
    341      -0.3324      1.00000
    342      -0.1769      1.00000
    343      -0.1369      1.00000
    344       0.1323      0.00000
    345       1.9194      0.00000
    346       2.0695      0.00000
    347       3.5220      0.00000
    348       3.6364      0.00000
    349       3.7632      0.00000
 spin component 2
 k-point     1 :       0.2300    0.2700    0.0000
  band No.  band energies     occupation
    333      -0.5677      1.00000
    334      -0.5247      1.00000
    335      -0.4503      1.00000
    336      -0.4179      1.00000
    337      -0.3140      1.00000
    338      -0.1756      1.00000
    339      -0.0102      0.00000
    340       1.9232      0.00000
    341       2.0875      0.00000
    342       3.1770      0.00000
    343       3.3297      0.00000
    344       3.3564      0.00000
```

The mean potential at the atoms differs from the perfect cell's so that +0.085 eV is added to each, and the perfect cell's highest filled level, −0.026 eV, is taken away. The shares are from VASP's projections on the atoms.

| Spin | Band | Level (eV) | Filling | Atoms spanned | Largest shares |
|---|---|---|---|---|---|
| up | 343 | −0.03 | 1.00 | 17.9 | Mn1 14%, Br28 14%, Br13 5% |
| up | 344 | 0.24 | 0.00 | 7.3 | Mn5 30%, Br9 11%, Br51 11% |
| down | 338 | −0.06 | 1.00 | 16.8 | Mn4 14%, Mn2 12%, Br30 8% |
| down | 339 | 0.10 | 0.00 | 19 | Mn2 15%, Br24 7%, Mn4 6% |

The orbital that holds the hole, or part of it, spans 19 atoms and lies near the valence band's edge, so the hole has gone to the band. From this start the defect doesn't localise that carrier, so this isn't counted as a charge state of its own. The carrier is taken as free, which leaves out any weaker binding.

##### Charge +1

VASP printed this energy after each step of the relaxation, in eV, and then these last iterations.

```
   1 F= -.16969334E+04 E0= -.16969306E+04  d E =-.559321E-02  mag=     5.7636
   1 F= -.16978209E+04 E0= -.16978173E+04  d E =-.169782E+04  mag=     5.6458
   2 F= -.16981744E+04 E0= -.16981705E+04  d E =-.169817E+04  mag=     4.4048
   3 F= -.16982760E+04 E0= -.16982760E+04  d E =-.169828E+04  mag=     3.9915
   4 F= -.16983226E+04 E0= -.16983226E+04  d E =-.169832E+04  mag=     3.9948
   5 F= -.16983362E+04 E0= -.16983362E+04  d E =-.169834E+04  mag=     3.9975
   6 F= -.16983425E+04 E0= -.16983425E+04  d E =-.169834E+04  mag=     4.0093
   7 F= -.16983450E+04 E0= -.16983450E+04  d E =-.169834E+04  mag=     3.9981
   8 F= -.16983486E+04 E0= -.16983486E+04  d E =-.169835E+04  mag=     4.0083
   9 F= -.16983476E+04 E0= -.16983476E+04  d E =-.169835E+04  mag=     4.0093
  10 F= -.16983481E+04 E0= -.16983481E+04  d E =-.169835E+04  mag=     4.0021
  11 F= -.16983500E+04 E0= -.16983500E+04  d E =-.169835E+04  mag=     3.9994
  12 F= -.16983502E+04 E0= -.16983502E+04  d E =-.169835E+04  mag=     3.9996
  13 F= -.16983504E+04 E0= -.16983504E+04  d E =-.169835E+04  mag=     4.0000
  14 F= -.16983508E+04 E0= -.16983508E+04  d E =-.169835E+04  mag=     3.9999
   1 F= -.16983511E+04 E0= -.16983511E+04  d E =-.645820E-11  mag=     4.0000

       N       E                     dE             d eps       ncg     rms          rms(c)
...
DAV:   7    -0.169835519842E+04    0.12430E-02   -0.15457E-03  1500   0.960E-02    0.494E-01
DAV:   8    -0.169835183377E+04    0.33646E-02   -0.68587E-03  1620   0.219E-01    0.189E-01
DAV:   9    -0.169835177793E+04    0.55846E-04   -0.31812E-03  1650   0.906E-02    0.147E-01
DAV:  10    -0.169835158813E+04    0.18980E-03   -0.18211E-04   855   0.346E-02    0.109E-01
DAV:  11    -0.169835110051E+04    0.48761E-03   -0.12262E-03  1395   0.105E-01    0.646E-02
DAV:  12    -0.169835112684E+04   -0.26329E-04   -0.13878E-03  1530   0.580E-02
   1 F= -.16983511E+04 E0= -.16983511E+04  d E =-.645820E-11  mag=     4.0000

  free  energy   TOTEN  =     -1698.35112684 eV
  energy  without entropy=    -1698.35112684  energy(sigma->0) =    -1698.35112684
```

It has 1 hole more than the nominal charges would give. It started from the perfect crystal's positions, with the bonds round one or two ions bent to hold the extra charge, slightly shaken. In 16 steps F fell by 1.42 eV, E0 ended at −1698.3511 eV, and the largest force ended at 0.040 eV/Å. The cell's moment is 4.00 μB, against 0.00 without the defect. The relaxation and the second sampling of k took 32 min of wall time on 60 CPU cores.

Its atoms are Mn 1 to 5, Br 6 to 53, Sr 54 to 56, Cs 57 to 72, Hg 73 to 74 and Pb 75 to 80. These are the relaxed atoms nearest to the defect, and any others that moved far, with the moments that VASP found in their spheres.

| Atom | From the defect (Å) | Offset x, y, z (Å) | Moved (Å) | Moment (μB) |
|---|---|---|---|---|
| Mn5 (the defect's) | 0.00 | 0.00 0.00 0.00 | 0.05 | 4.31 |
| Br51 | 2.54 | −2.16 0.71 −1.15 | 0.46 | −0.06 |
| Br29 | 2.55 | −1.34 −1.22 1.79 | 0.47 | −0.05 |
| Br47 | 2.55 | 1.36 1.16 −1.82 | 0.49 | −0.05 |
| Br9 | 2.55 | 2.16 −0.79 1.11 | 0.49 | −0.06 |
| Br49 | 2.88 | 0.02 2.38 1.62 | 0.12 | 0.01 |
| Br28 | 2.97 | 0.00 −2.45 −1.68 | 0.11 | 0.03 |
| Cs68 | 4.96 | 0.03 4.74 −1.48 | 0.07 | 0.00 |
| Cs70 | 4.96 | −3.89 2.51 1.79 | 0.07 | 0.00 |
| Cs59 | 5.00 | 0.00 −4.79 1.42 | 0.08 | 0.00 |
| Cs62 | 5.02 | 3.97 2.51 1.78 | 0.08 | 0.00 |
| Cs57 | 5.03 | 3.90 −2.57 −1.86 | 0.09 | 0.00 |
| Cs64 | 5.03 | 0.01 0.32 5.02 | 0.07 | 0.00 |
| Cs65 | 5.06 | −3.94 −2.57 −1.85 | 0.07 | 0.00 |

VASP's levels round the last filled one were these, in eV.

```
 spin component 1
 k-point     1 :       0.2300    0.2700    0.0000
  band No.  band energies     occupation
    338      -0.5037      1.00000
    339      -0.4266      1.00000
    340      -0.3189      1.00000
    341      -0.2960      1.00000
    342      -0.1210      1.00000
    343      -0.0816      1.00000
    344       0.1055      0.00000
    345       1.9329      0.00000
    346       2.1260      0.00000
    347       3.6318      0.00000
    348       3.7325      0.00000
    349       3.8027      0.00000
 spin component 2
 k-point     1 :       0.2300    0.2700    0.0000
  band No.  band energies     occupation
    334      -0.5027      1.00000
    335      -0.4391      1.00000
    336      -0.3821      1.00000
    337      -0.3104      1.00000
    338      -0.1948      1.00000
    339      -0.0835      1.00000
    340       1.9275      0.00000
    341       2.1221      0.00000
    342       3.2915      0.00000
    343       3.4543      0.00000
    344       3.4702      0.00000
    345       3.4919      0.00000
```

The mean potential at the atoms differs from the perfect cell's so that +0.048 eV is added to each, and the perfect cell's highest filled level, −0.026 eV, is taken away. The shares are from VASP's projections on the atoms.

| Spin | Band | Level (eV) | Filling | Atoms spanned | Largest shares |
|---|---|---|---|---|---|
| up | 343 | −0.01 | 1.00 | 27.8 | Mn3 9%, Mn1 8%, Br28 5% |
| up | 344 | 0.18 | 0.00 | 9.6 | Mn5 25%, Br9 10%, Br51 10% |
| down | 339 | −0.01 | 1.00 | 25.5 | Mn4 10%, Mn2 8%, Br48 5% |
| down | 340 | 2.00 | 0.00 | 10.2 | Hg74 23%, Hg73 18%, Br22 5% |

VASP's potentials at the atoms were these, in eV.

```
       1 -79.0750       2 -79.0279       3 -79.0468       4 -79.0689       5 -80.0258
       6 -68.7468       7 -69.3020       8 -68.7515       9 -69.1254      10 -69.1256
      11 -68.7066      12 -68.7776      13 -68.6144      14 -68.9023      15 -68.6550
      16 -68.6189      17 -68.8290      18 -68.9032      19 -69.1605      20 -68.8430
      21 -68.8628      22 -69.2726      23 -68.6647      24 -68.8504      25 -68.6193
      26 -68.7577      27 -68.6711      28 -68.4838      29 -69.0501      30 -68.7833
      31 -69.2969      32 -68.7500      33 -68.6809      34 -69.1653      35 -68.8340
      36 -68.7466      37 -68.6166      38 -68.8561      39 -68.8642      40 -68.6258
      41 -68.7057      42 -68.8588      43 -69.1203      44 -68.9131      45 -68.6506
      46 -69.2891      47 -69.0313      48 -68.8986      49 -68.5469      50 -68.7589
      51 -69.1044      52 -68.6196      53 -68.6849      54 -44.3253      55 -43.9815
      56 -43.9937      57 -54.9783      58 -54.9915      59 -55.0303      60 -55.0404
      61 -54.9785      62 -54.9881      63 -54.9168      64 -54.9364      65 -54.9855
      66 -54.9692      67 -55.0502      68 -55.0277      69 -54.9849      70 -54.9851
      71 -54.9371      72 -54.9198      73 -47.5550      74 -47.5572      75-102.4907
      76-102.5209      77-102.5245      78-102.5425      79-102.5349      80-102.4849
```

The point-charge model gives +0.127 eV for the images. Beyond 7.99 Å the 34 far atoms' potentials differ from the model's by +0.058 V, with a scatter of 0.122 V. So E_corr = 0.127 − (+1)(0.058) = +0.070 eV.

E_defect − E_perfect = −1698.3511 − (−1702.6288) = 4.278 eV.

With the second sampling of k the same atoms gave this.

```
   1 F= -.16983728E+04 E0= -.16983728E+04  d E =-.137335E-11  mag=     4.0000
```

There the difference is −1698.3728 − (−1702.6527) = 4.280 eV. The error bar is √(0.002² + 0.122² + 0.001²), which is rounded to 0.12 eV.

Against the pure elements, with E_F = 0, E_f = 4.278 + (0.070) + (−14.832) − (−13.122) + (+1)(0.128) = 2.77 ± 0.12 eV. It becomes 2.77 + (−7.10) − (−4.63) = 0.30 eV when Br-rich and 2.77 + (−5.74) − (−3.29) = 0.31 eV when Br-poor.

##### Charge 0

VASP printed this energy after each step of the relaxation, in eV, and then these last iterations.

```
   1 F= -.16972883E+04 E0= -.16972883E+04  d E =-.174228E-40  mag=     5.0000
   1 F= -.16981140E+04 E0= -.16981140E+04  d E =-.169811E+04  mag=     5.0000
   2 F= -.16982097E+04 E0= -.16982097E+04  d E =-.169821E+04  mag=     5.0000
   3 F= -.16982420E+04 E0= -.16982420E+04  d E =-.169824E+04  mag=     5.0000
   4 F= -.16982602E+04 E0= -.16982602E+04  d E =-.169826E+04  mag=     5.0000
   5 F= -.16982730E+04 E0= -.16982730E+04  d E =-.169827E+04  mag=     5.0000
   6 F= -.16982771E+04 E0= -.16982771E+04  d E =-.169828E+04  mag=     5.0000
   7 F= -.16982684E+04 E0= -.16982684E+04  d E =-.169827E+04  mag=     5.0000
   8 F= -.16982803E+04 E0= -.16982803E+04  d E =-.169828E+04  mag=     5.0000
   9 F= -.16982821E+04 E0= -.16982821E+04  d E =-.169828E+04  mag=     5.0000
  10 F= -.16982798E+04 E0= -.16982798E+04  d E =-.169828E+04  mag=     5.0000
  11 F= -.16982841E+04 E0= -.16982841E+04  d E =-.169828E+04  mag=     5.0000
  12 F= -.16982836E+04 E0= -.16982836E+04  d E =-.169828E+04  mag=     5.0000
  13 F= -.16982851E+04 E0= -.16982851E+04  d E =-.169829E+04  mag=     5.0000
   1 F= -.16982859E+04 E0= -.16982859E+04  d E =-.107760E-17  mag=     5.0000
   1 F= -.16981721E+04 E0= -.16981721E+04  d E =-.134725E-12  mag=     5.0000
   1 F= -.16982859E+04 E0= -.16982859E+04  d E =-.333073E-17  mag=     5.0000

       N       E                     dE             d eps       ncg     rms          rms(c)
...
DAV:  13    -0.169829729225E+04    0.26392E-01   -0.32719E-02  1725   0.504E-01    0.454E-01
DAV:  14    -0.169829153691E+04    0.57553E-02   -0.36352E-02  1875   0.326E-01    0.448E-01
DAV:  15    -0.169828661491E+04    0.49220E-02   -0.90329E-03  1905   0.311E-01    0.301E-01
DAV:  16    -0.169828520989E+04    0.14050E-02   -0.16232E-02  1785   0.330E-01    0.177E-01
DAV:  17    -0.169828600455E+04   -0.79466E-03   -0.87649E-03  1530   0.146E-01    0.168E-01
DAV:  18    -0.169828594603E+04    0.58526E-04   -0.34216E-04  1065   0.375E-02
   1 F= -.16982859E+04 E0= -.16982859E+04  d E =-.333073E-17  mag=     5.0000

  free  energy   TOTEN  =     -1698.28594603 eV
  energy  without entropy=    -1698.28594603  energy(sigma->0) =    -1698.28594603
```

At this charge every ion could keep its nominal one. It started from PET-MAD's structure, slightly shaken. In 17 steps F fell by 1.00 eV, E0 ended at −1698.2859 eV, and the largest force ended at 0.108 eV/Å. The cell's moment is 5.00 μB, against 0.00 without the defect. The relaxation and the second sampling of k took 31 min of wall time on 60 CPU cores.

Its atoms are Mn 1 to 5, Br 6 to 53, Sr 54 to 56, Cs 57 to 72, Hg 73 to 74 and Pb 75 to 80. These are the relaxed atoms nearest to the defect, and any others that moved far, with the moments that VASP found in their spheres.

| Atom | From the defect (Å) | Offset x, y, z (Å) | Moved (Å) | Moment (μB) |
|---|---|---|---|---|
| Mn5 (the defect's) | 0.00 | 0.00 0.00 0.00 | 0.10 | 4.59 |
| Br9 | 2.66 | 2.30 −0.66 1.17 | 0.33 | 0.01 |
| Br29 | 2.66 | −1.33 −1.18 1.98 | 0.34 | 0.01 |
| Br47 | 2.66 | 1.33 1.37 −1.86 | 0.34 | 0.01 |
| Br51 | 2.67 | −2.31 0.85 −1.04 | 0.34 | 0.01 |
| Br28 | 2.80 | −0.01 −2.31 −1.59 | 0.14 | 0.03 |
| Br49 | 3.06 | 0.01 2.52 1.74 | 0.08 | −0.01 |
| Cs59 | 4.90 | −0.02 −4.66 1.52 | 0.08 | 0.00 |
| Cs57 | 4.92 | 3.89 −2.45 −1.74 | 0.08 | 0.00 |
| Cs65 | 4.97 | −3.96 −2.43 −1.75 | 0.08 | 0.00 |
| Cs71 | 4.99 | 0.00 −0.25 −4.98 | 0.09 | 0.00 |
| Cs68 | 5.01 | 0.00 4.82 −1.37 | 0.11 | 0.00 |
| Cs70 | 5.04 | −3.87 2.63 1.87 | 0.11 | 0.00 |
| Cs62 | 5.08 | 3.93 2.63 1.86 | 0.10 | 0.00 |

VASP's levels round the last filled one were these, in eV.

```
 spin component 1
 k-point     1 :       0.2300    0.2700    0.0000
  band No.  band energies     occupation
    339      -0.3753      1.00000
    340      -0.3298      1.00000
    341      -0.2951      1.00000
    342      -0.1249      1.00000
    343      -0.0949      1.00000
    344       0.0400      1.00000
    345       1.9471      0.00000
    346       2.1316      0.00000
    347       3.5936      0.00000
    348       3.7240      0.00000
    349       3.8281      0.00000
    350       3.9499      0.00000
 spin component 2
 k-point     1 :       0.2300    0.2700    0.0000
  band No.  band energies     occupation
    334      -0.4305      1.00000
    335      -0.3526      1.00000
    336      -0.3342      1.00000
    337      -0.2897      1.00000
    338      -0.1623      1.00000
    339      -0.0800      1.00000
    340       1.9493      0.00000
    341       2.1298      0.00000
    342       3.6098      0.00000
    343       3.7335      0.00000
    344       3.9249      0.00000
    345       3.9890      0.00000
```

The mean potential at the atoms differs from the perfect cell's so that +0.025 eV is added to each, and the perfect cell's highest filled level, −0.026 eV, is taken away. The shares are from VASP's projections on the atoms.

| Spin | Band | Level (eV) | Filling | Atoms spanned | Largest shares |
|---|---|---|---|---|---|
| up | 344 | 0.09 | 1.00 | 14.1 | Mn5 19%, Br9 10%, Br51 9% |
| up | 345 | 2.00 | 0.00 | 10.3 | Hg73 20%, Hg74 20%, Br31 4% |
| down | 339 | −0.03 | 1.00 | 29 | Mn2 9%, Mn4 7%, Br20 5% |
| down | 340 | 2.00 | 0.00 | 10.2 | Hg73 21%, Hg74 20%, Br31 4% |

E_defect − E_perfect = −1698.2859 − (−1702.6288) = 4.343 eV.

With the second sampling of k the same atoms gave this.

```
   1 F= -.16983153E+04 E0= -.16983153E+04  d E =-.844706E-20  mag=     5.0000
```

There the difference is −1698.3153 − (−1702.6527) = 4.337 eV. The error bar is √(0.005² + 0.004²), which is rounded to 0.01 eV.

Against the pure elements, with E_F = 0, E_f = 4.343 + (−14.832) − (−13.122) = 2.63 ± 0.01 eV. It becomes 2.63 + (−7.10) − (−4.63) = 0.17 eV when Br-rich and 2.63 + (−5.74) − (−3.29) = 0.18 eV when Br-poor.

##### Charge −1

VASP printed this energy after each step of the relaxation, in eV, and then these last iterations.

```
   1 F= -.16946361E+04 E0= -.16946361E+04  d E =-.800335E-10  mag=     6.0015
   1 F= -.16960098E+04 E0= -.16960098E+04  d E =-.169601E+04  mag=     5.9951
   2 F= -.16964047E+04 E0= -.16964047E+04  d E =-.169640E+04  mag=     6.0094
   3 F= -.16964613E+04 E0= -.16964613E+04  d E =-.169646E+04  mag=     5.9947
   4 F= -.16964690E+04 E0= -.16964690E+04  d E =-.169647E+04  mag=     6.0000
   5 F= -.16964697E+04 E0= -.16964697E+04  d E =-.169647E+04  mag=     6.0001
   6 F= -.16964701E+04 E0= -.16964701E+04  d E =-.169647E+04  mag=     5.9994
   7 F= -.16964714E+04 E0= -.16964714E+04  d E =-.169647E+04  mag=     5.9996
   8 F= -.16964695E+04 E0= -.16964695E+04  d E =-.169647E+04  mag=     6.0011
   9 F= -.16964714E+04 E0= -.16964714E+04  d E =-.169647E+04  mag=     6.0009
   1 F= -.16964719E+04 E0= -.16964719E+04  d E =-.401308E-13  mag=     6.0000

       N       E                     dE             d eps       ncg     rms          rms(c)
...
DAV:   8    -0.169647618907E+04    0.12665E-01   -0.90913E-03  1680   0.395E-01    0.210E-01
DAV:   9    -0.169647259949E+04    0.35896E-02   -0.14435E-02  1815   0.255E-01    0.190E-01
DAV:  10    -0.169647248364E+04    0.11585E-03   -0.81272E-03  1665   0.159E-01    0.148E-01
DAV:  11    -0.169647220789E+04    0.27575E-03   -0.72265E-04  1230   0.745E-02    0.111E-01
DAV:  12    -0.169647181361E+04    0.39428E-03   -0.12996E-03  1365   0.113E-01    0.810E-02
DAV:  13    -0.169647187710E+04   -0.63482E-04   -0.10772E-03  1365   0.505E-02
   1 F= -.16964719E+04 E0= -.16964719E+04  d E =-.401308E-13  mag=     6.0000

  free  energy   TOTEN  =     -1696.47187710 eV
  energy  without entropy=    -1696.47187710  energy(sigma->0) =    -1696.47187710
```

It started from the perfect crystal's positions, with the bonds round one or two ions bent to hold the extra charge, slightly shaken. In 11 steps F fell by 1.84 eV, E0 ended at −1696.4719 eV, and the largest force ended at 0.039 eV/Å. The cell's moment is 6.00 μB, against 0.00 without the defect. The relaxation and the second sampling of k took 19 min of wall time on 60 CPU cores.

Its atoms are Mn 1 to 5, Br 6 to 53, Sr 54 to 56, Cs 57 to 72, Hg 73 to 74 and Pb 75 to 80. These are the relaxed atoms nearest to the defect, and any others that moved far, with the moments that VASP found in their spheres.

| Atom | From the defect (Å) | Offset x, y, z (Å) | Moved (Å) | Moment (μB) |
|---|---|---|---|---|
| Mn5 (the defect's) | 0.00 | 0.00 0.00 0.00 | 0.01 | 4.59 |
| Br9 | 2.66 | 2.31 −0.74 1.09 | 0.32 | 0.01 |
| Br29 | 2.67 | −1.33 −1.26 1.94 | 0.33 | 0.01 |
| Br47 | 2.67 | 1.32 1.28 −1.93 | 0.33 | 0.01 |
| Br51 | 2.67 | −2.31 0.76 −1.09 | 0.33 | 0.01 |
| Br28 | 2.86 | −0.02 −2.37 −1.60 | 0.17 | 0.03 |
| Br49 | 2.89 | 0.01 2.40 1.62 | 0.15 | 0.00 |
| Cs59 | 4.94 | −0.02 −4.72 1.46 | 0.09 | 0.00 |
| Cs68 | 4.96 | 0.00 4.74 −1.47 | 0.09 | 0.00 |
| Cs57 | 4.98 | 3.89 −2.52 −1.82 | 0.09 | 0.00 |
| Cs70 | 4.99 | −3.89 2.53 1.82 | 0.09 | 0.00 |
| Cs65 | 5.02 | −3.95 −2.50 −1.83 | 0.09 | 0.00 |
| Cs62 | 5.03 | 3.94 2.53 1.82 | 0.09 | 0.00 |
| Cs71 | 5.06 | 0.00 −0.34 −5.04 | 0.08 | 0.00 |

VASP's levels round the last filled one were these, in eV.

```
 spin component 1
 k-point     1 :       0.2300    0.2700    0.0000
  band No.  band energies     occupation
    340      -0.3245      1.00000
    341      -0.2432      1.00000
    342      -0.0821      1.00000
    343      -0.0387      1.00000
    344       0.0838      1.00000
    345       1.6887      1.00000
    346       1.9039      0.00000
    347       3.6053      0.00000
    348       3.7460      0.00000
    349       3.8537      0.00000
    350       4.0131      0.00000
    351       4.0762      0.00000
 spin component 2
 k-point     1 :       0.2300    0.2700    0.0000
  band No.  band energies     occupation
    334      -0.4149      1.00000
    335      -0.3318      1.00000
    336      -0.3105      1.00000
    337      -0.2280      1.00000
    338      -0.1101      1.00000
    339      -0.0092      1.00000
    340       1.8979      0.00000
    341       2.1041      0.00000
    342       3.6195      0.00000
    343       3.7671      0.00000
    344       3.9815      0.00000
    345       4.0532      0.00000
```

The mean potential at the atoms differs from the perfect cell's so that −0.001 eV is added to each, and the perfect cell's highest filled level, −0.026 eV, is taken away. The shares are from VASP's projections on the atoms.

| Spin | Band | Level (eV) | Filling | Atoms spanned | Largest shares |
|---|---|---|---|---|---|
| up | 344 | 0.11 | 1.00 | 18.6 | Mn5 15%, Br9 9%, Br51 8% |
| up | 345 | 1.71 | 1.00 | 9.8 | Hg74 21%, Hg73 21%, Br31 4% |
| up | 346 | 1.93 | 0.00 | 10.1 | Hg73 21%, Hg74 21%, Br46 3% |
| down | 339 | 0.02 | 1.00 | 29.3 | Mn2 8%, Mn4 7%, Pb79 5% |
| down | 340 | 1.92 | 0.00 | 9.4 | Hg73 22%, Hg74 21%, Br46 4% |

The orbital that holds the electron, or part of it, spans 9.8 atoms and lies near the conduction band's edge, so the electron has gone to the band. From this start the defect doesn't localise that carrier, so this isn't counted as a charge state of its own. The carrier is taken as free, which leaves out any weaker binding.

##### Its transition levels

Of these states, that at 0 is lowest for every Fermi level in the gap.

#### The Mn-on-Hg antisite, on site Hg1

##### Charge +2, started with one Pb oxidised by two

VASP printed this energy after each step of the relaxation, in eV, and then these last iterations.

```
   1 F= -.16694568E+04 E0= -.16694513E+04  d E =-.109071E-01  mag=     3.7415
   1 F= -.16695356E+04 E0= -.16695310E+04  d E =-.166954E+04  mag=     3.5335
   2 F= -.16695583E+04 E0= -.16695556E+04  d E =-.166956E+04  mag=     3.2121
   3 F= -.16695714E+04 E0= -.16695701E+04  d E =-.166957E+04  mag=     3.0573
   4 F= -.16695774E+04 E0= -.16695765E+04  d E =-.166958E+04  mag=     3.0312
   5 F= -.16695779E+04 E0= -.16695779E+04  d E =-.166958E+04  mag=     2.9872
   6 F= -.16695857E+04 E0= -.16695853E+04  d E =-.166959E+04  mag=     3.0163
   7 F= -.16695889E+04 E0= -.16695885E+04  d E =-.166959E+04  mag=     3.0094
   8 F= -.16695888E+04 E0= -.16695885E+04  d E =-.166959E+04  mag=     3.0168
   9 F= -.16695933E+04 E0= -.16695930E+04  d E =-.166959E+04  mag=     3.0038
  10 F= -.16695928E+04 E0= -.16695927E+04  d E =-.166959E+04  mag=     3.0077
  11 F= -.16695940E+04 E0= -.16695938E+04  d E =-.166959E+04  mag=     3.0102
   1 F= -.16695945E+04 E0= -.16695943E+04  d E =-.366145E-03  mag=     3.0088

       N       E                     dE             d eps       ncg     rms          rms(c)
...
DAV:   4    -0.166959299374E+04    0.26008E-01   -0.11240E-01  1564   0.794E-01    0.446E-01
DAV:   5    -0.166959521440E+04   -0.22207E-02   -0.29071E-02  1684   0.335E-01    0.396E-01
DAV:   6    -0.166959511338E+04    0.10102E-03   -0.21570E-03  1584   0.107E-01    0.281E-01
DAV:   7    -0.166959478149E+04    0.33189E-03   -0.42460E-04   888   0.563E-02    0.220E-01
DAV:   8    -0.166959446072E+04    0.32077E-03   -0.15387E-03  1304   0.755E-02    0.790E-02
DAV:   9    -0.166959445550E+04    0.52196E-05   -0.37722E-04   872   0.437E-02
   1 F= -.16695945E+04 E0= -.16695943E+04  d E =-.366145E-03  mag=     3.0088

  free  energy   TOTEN  =     -1669.59445550 eV
  energy  without entropy=    -1669.59408935  energy(sigma->0) =    -1669.59427243
```

It started from the atoms of charge 0, with that cation's neighbours drawn in. In 13 steps F fell by 0.14 eV, E0 ended at −1669.5943 eV, and the largest force ended at 0.030 eV/Å. The cell's moment is 3.01 μB, against 0.00 without the defect. The relaxation and the second sampling of k took 56 min of wall time on 16 CPU cores.

Its atoms are Mn 1 to 5, Br 6 to 53, Sr 54 to 57, Cs 58 to 73, Hg 74 and Pb 75 to 80. These are the relaxed atoms nearest to the defect, and any others that moved far, with the moments that VASP found in their spheres.

| Atom | From the defect (Å) | Offset x, y, z (Å) | Moved (Å) | Moment (μB) |
|---|---|---|---|---|
| Mn5 (the defect's) | 0.00 | 0.00 0.00 0.00 | 0.02 | 4.54 |
| Br22 | 2.60 | −0.02 2.12 1.51 | 0.04 | 0.00 |
| Br31 | 2.63 | 0.01 −2.19 −1.47 | 0.05 | −0.06 |
| Br30 | 2.75 | −1.94 1.10 −1.61 | 0.19 | −0.01 |
| Br26 | 2.76 | 1.93 1.11 −1.62 | 0.18 | 0.00 |
| Br12 | 2.78 | 1.95 −1.15 1.61 | 0.17 | 0.00 |
| Br32 | 2.80 | −1.96 −1.15 1.63 | 0.17 | 0.01 |
| Cs72 | 4.68 | 3.94 2.08 1.45 | 0.05 | 0.00 |
| Cs62 | 4.69 | 0.02 4.37 −1.72 | 0.05 | 0.00 |
| Cs73 | 4.70 | 3.96 −2.07 −1.44 | 0.03 | 0.00 |
| Cs65 | 4.70 | −3.97 −2.06 −1.43 | 0.04 | 0.00 |
| Cs66 | 4.71 | −0.02 −0.09 4.71 | 0.08 | 0.00 |
| Cs64 | 4.71 | −3.96 2.09 1.45 | 0.05 | 0.00 |
| Cs63 | 4.73 | 0.01 0.15 −4.72 | 0.01 | 0.00 |

VASP's levels round the last filled one were these, in eV.

```
 spin component 1
 k-point     1 :       0.2300    0.2700    0.0000
  band No.  band energies     occupation
    336      -0.5019      1.00000
    337      -0.4650      1.00000
    338      -0.3728      1.00000
    339      -0.3317      1.00000
    340      -0.2856      1.00000
    341      -0.1761      0.99999
    342      -0.0793      0.00441
    343       0.0119      0.00000
    344       1.9848      0.00000
    345       3.3494      0.00000
    346       3.6595      0.00000
    347       3.7326      0.00000
 spin component 2
 k-point     1 :       0.2300    0.2700    0.0000
  band No.  band energies     occupation
    333      -0.4865      1.00000
    334      -0.4232      1.00000
    335      -0.3867      1.00000
    336      -0.3322      1.00000
    337      -0.1780      0.99999
    338      -0.1534      0.99561
    339       1.9744      0.00000
    340       3.3643      0.00000
    341       3.5224      0.00000
    342       3.6199      0.00000
    343       3.7997      0.00000
    344       3.8334      0.00000
```

The mean potential at the atoms differs from the perfect cell's so that +0.048 eV is added to each, and the perfect cell's highest filled level, −0.026 eV, is taken away. The shares are from VASP's projections on the atoms.

| Spin | Band | Level (eV) | Filling | Atoms spanned | Largest shares |
|---|---|---|---|---|---|
| up | 341 | −0.10 | 1.00 | 22.2 | Pb77 11%, Br22 7%, Mn5 7% |
| up | 342 | 0.00 | 0.00 | 35.9 | Pb75 6%, Mn3 5%, Br10 4% |
| down | 338 | −0.08 | 1.00 | 36.2 | Mn2 5%, Mn4 5%, Pb80 5% |
| down | 339 | 2.05 | 0.00 | 5.3 | Hg74 40%, Br46 9%, Br7 9% |

The orbital that holds the hole, or part of it, spans 35.9 atoms and lies near the valence band's edge, so the hole has gone to the band. From this start the defect doesn't localise that carrier, so this isn't counted as a charge state of its own. The carrier is taken as free, which leaves out any weaker binding.

##### Charge +1

VASP printed this energy after each step of the relaxation, in eV, and then these last iterations.

```
   1 F= -.16689348E+04 E0= -.16689326E+04  d E =-.437263E-02  mag=     4.1713
   1 F= -.16695083E+04 E0= -.16695082E+04  d E =-.166951E+04  mag=     4.0035
   2 F= -.16696308E+04 E0= -.16696308E+04  d E =-.166963E+04  mag=     3.9993
   3 F= -.16696627E+04 E0= -.16696627E+04  d E =-.166966E+04  mag=     4.0003
   4 F= -.16696732E+04 E0= -.16696732E+04  d E =-.166967E+04  mag=     3.9997
   5 F= -.16696769E+04 E0= -.16696769E+04  d E =-.166968E+04  mag=     3.9992
   6 F= -.16696832E+04 E0= -.16696832E+04  d E =-.166968E+04  mag=     3.9992
   7 F= -.16696818E+04 E0= -.16696818E+04  d E =-.166968E+04  mag=     3.9993
   8 F= -.16696855E+04 E0= -.16696855E+04  d E =-.166969E+04  mag=     4.0003
   9 F= -.16696843E+04 E0= -.16696843E+04  d E =-.166968E+04  mag=     3.9998
  10 F= -.16696865E+04 E0= -.16696865E+04  d E =-.166969E+04  mag=     4.0002
  11 F= -.16696858E+04 E0= -.16696857E+04  d E =-.166969E+04  mag=     3.9999
  12 F= -.16696875E+04 E0= -.16696874E+04  d E =-.166969E+04  mag=     4.0000
   1 F= -.16696876E+04 E0= -.16696876E+04  d E =-.152954E-04  mag=     4.0000

       N       E                     dE             d eps       ncg     rms          rms(c)
...
DAV:   4    -0.166968032609E+04    0.90185E-01   -0.46297E-01  1680   0.153E+00    0.821E-01
DAV:   5    -0.166969030348E+04   -0.99774E-02   -0.10913E-01  1740   0.636E-01    0.795E-01
DAV:   6    -0.166969027926E+04    0.24218E-04   -0.61591E-03  1635   0.174E-01    0.565E-01
DAV:   7    -0.166968867259E+04    0.16067E-02   -0.28003E-03  1485   0.147E-01    0.408E-01
DAV:   8    -0.166968763407E+04    0.10385E-02   -0.30462E-03  1560   0.125E-01    0.101E-01
DAV:   9    -0.166968762840E+04    0.56691E-05   -0.14268E-03  1515   0.622E-02
   1 F= -.16696876E+04 E0= -.16696876E+04  d E =-.152954E-04  mag=     4.0000

  free  energy   TOTEN  =     -1669.68762840 eV
  energy  without entropy=    -1669.68761311  energy(sigma->0) =    -1669.68762075
```

It started from the perfect crystal's positions, with the bonds round one or two ions bent to hold the extra charge, slightly shaken. In 14 steps F fell by 0.75 eV, E0 ended at −1669.6876 eV, and the largest force ended at 0.046 eV/Å. The cell's moment is 4.00 μB, against 0.00 without the defect. The relaxation and the second sampling of k took 44 min of wall time on 60 CPU cores.

Its atoms are Mn 1 to 5, Br 6 to 53, Sr 54 to 57, Cs 58 to 73, Hg 74 and Pb 75 to 80. These are the relaxed atoms nearest to the defect, and any others that moved far, with the moments that VASP found in their spheres.

| Atom | From the defect (Å) | Offset x, y, z (Å) | Moved (Å) | Moment (μB) |
|---|---|---|---|---|
| Mn5 (the defect's) | 0.00 | 0.00 0.00 0.00 | 0.01 | 4.53 |
| Br22 | 2.58 | −0.01 2.10 1.49 | 0.04 | 0.00 |
| Br31 | 2.60 | 0.00 −2.17 −1.44 | 0.04 | −0.04 |
| Br30 | 2.75 | −1.94 1.09 −1.61 | 0.19 | 0.00 |
| Br26 | 2.76 | 1.95 1.10 −1.62 | 0.18 | 0.00 |
| Br12 | 2.78 | 1.96 −1.15 1.61 | 0.17 | 0.00 |
| Br32 | 2.80 | −1.96 −1.16 1.63 | 0.16 | 0.01 |
| Cs64 | 4.69 | −3.95 2.07 1.46 | 0.05 | 0.00 |
| Cs72 | 4.70 | 3.96 2.07 1.46 | 0.04 | 0.00 |
| Cs62 | 4.71 | 0.03 4.38 −1.73 | 0.04 | 0.00 |
| Cs65 | 4.71 | −3.97 −2.09 −1.43 | 0.03 | 0.00 |
| Cs73 | 4.73 | 3.98 −2.10 −1.45 | 0.03 | 0.00 |
| Cs66 | 4.73 | −0.03 −0.11 4.73 | 0.06 | 0.00 |
| Cs63 | 4.74 | 0.02 0.14 −4.74 | 0.02 | 0.00 |

VASP's levels round the last filled one were these, in eV.

```
 spin component 1
 k-point     1 :       0.2300    0.2700    0.0000
  band No.  band energies     occupation
    337      -0.4566      1.00000
    338      -0.3778      1.00000
    339      -0.3258      1.00000
    340      -0.2785      1.00000
    341      -0.1703      1.00000
    342      -0.1040      0.99987
    343      -0.0008      0.00014
    344       2.0473      0.00000
    345       3.3429      0.00000
    346       3.6375      0.00000
    347       3.7111      0.00000
    348       3.9595      0.00000
 spin component 2
 k-point     1 :       0.2300    0.2700    0.0000
  band No.  band energies     occupation
    333      -0.4543      1.00000
    334      -0.3922      1.00000
    335      -0.3433      1.00000
    336      -0.2731      1.00000
    337      -0.1505      1.00000
    338      -0.1119      0.99999
    339       2.0412      0.00000
    340       3.3603      0.00000
    341       3.5385      0.00000
    342       3.6446      0.00000
    343       3.8214      0.00000
    344       3.8348      0.00000
```

The mean potential at the atoms differs from the perfect cell's so that +0.017 eV is added to each, and the perfect cell's highest filled level, −0.026 eV, is taken away. The shares are from VASP's projections on the atoms.

| Spin | Band | Level (eV) | Filling | Atoms spanned | Largest shares |
|---|---|---|---|---|---|
| up | 342 | −0.06 | 1.00 | 36.2 | Pb75 6%, Br15 4%, Pb78 4% |
| up | 343 | 0.04 | 0.00 | 30.5 | Pb78 7%, Br31 6%, Mn5 6% |
| down | 338 | −0.07 | 1.00 | 27.4 | Pb80 8%, Mn2 6%, Pb76 6% |
| down | 339 | 2.08 | 0.00 | 5.3 | Hg74 39%, Br7 9%, Br46 9% |

The orbital that holds the hole, or part of it, spans 30.5 atoms and lies near the valence band's edge, so the hole has gone to the band. From this start the defect doesn't localise that carrier, so this isn't counted as a charge state of its own. The carrier is taken as free, which leaves out any weaker binding.

##### Charge 0

VASP printed this energy after each step of the relaxation, in eV, and then these last iterations.

```
   1 F= -.16676386E+04 E0= -.16676386E+04  d E =-.191289E-20  mag=     5.0000
   1 F= -.16692358E+04 E0= -.16692358E+04  d E =-.166924E+04  mag=     5.0000
   2 F= -.16694876E+04 E0= -.16694876E+04  d E =-.166949E+04  mag=     5.0000
   3 F= -.16695777E+04 E0= -.16695777E+04  d E =-.166958E+04  mag=     5.0000
   4 F= -.16696247E+04 E0= -.16696247E+04  d E =-.166962E+04  mag=     5.0000
   5 F= -.16696605E+04 E0= -.16696605E+04  d E =-.166966E+04  mag=     5.0000
   6 F= -.16696786E+04 E0= -.16696786E+04  d E =-.166968E+04  mag=     5.0000
   7 F= -.16696843E+04 E0= -.16696843E+04  d E =-.166968E+04  mag=     5.0000
   8 F= -.16696874E+04 E0= -.16696874E+04  d E =-.166969E+04  mag=     5.0000
   9 F= -.16696887E+04 E0= -.16696887E+04  d E =-.166969E+04  mag=     5.0000
  10 F= -.16696919E+04 E0= -.16696919E+04  d E =-.166969E+04  mag=     5.0000
  11 F= -.16696925E+04 E0= -.16696925E+04  d E =-.166969E+04  mag=     5.0000
  12 F= -.16696937E+04 E0= -.16696937E+04  d E =-.166969E+04  mag=     5.0000
  13 F= -.16696942E+04 E0= -.16696942E+04  d E =-.166969E+04  mag=     5.0000
  14 F= -.16696948E+04 E0= -.16696948E+04  d E =-.166969E+04  mag=     5.0000
   1 F= -.16696948E+04 E0= -.16696948E+04  d E =-.820343E-12  mag=     5.0000

       N       E                     dE             d eps       ncg     rms          rms(c)
...
DAV:   5    -0.166970091753E+04   -0.32406E-02   -0.88300E-02  1800   0.540E-01    0.554E-01
DAV:   6    -0.166969992158E+04    0.99595E-03   -0.63470E-03  1635   0.162E-01    0.388E-01
DAV:   7    -0.166969828154E+04    0.16400E-02   -0.12263E-03  1455   0.944E-02    0.333E-01
DAV:   8    -0.166969483465E+04    0.34469E-02   -0.45560E-03  1635   0.209E-01    0.122E-01
DAV:   9    -0.166969478872E+04    0.45929E-04   -0.43620E-03  1710   0.100E-01    0.918E-02
DAV:  10    -0.166969479511E+04   -0.63940E-05   -0.38093E-04  1140   0.338E-02
   1 F= -.16696948E+04 E0= -.16696948E+04  d E =-.820343E-12  mag=     5.0000

  free  energy   TOTEN  =     -1669.69479511 eV
  energy  without entropy=    -1669.69479511  energy(sigma->0) =    -1669.69479511
```

At this charge every ion could keep its nominal one. It started from PET-MAD's structure, slightly shaken. In 16 steps F fell by 2.06 eV, E0 ended at −1669.6948 eV, and the largest force ended at 0.035 eV/Å. The cell's moment is 5.00 μB, against 0.00 without the defect. The relaxation and the second sampling of k took 30 min of wall time on 60 CPU cores.

Its atoms are Mn 1 to 5, Br 6 to 53, Sr 54 to 57, Cs 58 to 73, Hg 74 and Pb 75 to 80. These are the relaxed atoms nearest to the defect, and any others that moved far, with the moments that VASP found in their spheres.

| Atom | From the defect (Å) | Offset x, y, z (Å) | Moved (Å) | Moment (μB) |
|---|---|---|---|---|
| Mn5 (the defect's) | 0.00 | 0.00 0.00 0.00 | 0.00 | 4.58 |
| Br22 | 2.59 | 0.01 2.13 1.48 | 0.02 | 0.01 |
| Br31 | 2.59 | 0.02 −2.13 −1.49 | 0.03 | 0.01 |
| Br32 | 2.78 | −1.95 −1.13 1.63 | 0.17 | 0.03 |
| Br30 | 2.78 | −1.96 1.12 −1.62 | 0.15 | 0.00 |
| Br12 | 2.80 | 1.98 −1.13 1.62 | 0.15 | 0.03 |
| Br26 | 2.80 | 1.97 1.14 −1.63 | 0.15 | 0.00 |
| Cs64 | 4.70 | −3.95 2.09 1.46 | 0.05 | 0.00 |
| Cs65 | 4.70 | −3.96 −2.08 −1.45 | 0.04 | 0.00 |
| Cs72 | 4.70 | 3.96 2.08 1.45 | 0.04 | 0.00 |
| Cs73 | 4.70 | 3.95 −2.09 −1.46 | 0.05 | 0.00 |
| Cs62 | 4.71 | 0.02 4.38 −1.73 | 0.04 | 0.00 |
| Cs67 | 4.71 | −0.01 −4.39 1.73 | 0.05 | 0.00 |
| Cs63 | 4.72 | 0.02 0.12 −4.72 | 0.04 | 0.00 |

VASP's levels round the last filled one were these, in eV.

```
 spin component 1
 k-point     1 :       0.2300    0.2700    0.0000
  band No.  band energies     occupation
    338      -0.3650      1.00000
    339      -0.3137      1.00000
    340      -0.2714      1.00000
    341      -0.1467      1.00000
    342      -0.1054      1.00000
    343      -0.0082      1.00000
    344       2.0522      0.00000
    345       3.3967      0.00000
    346       3.6522      0.00000
    347       3.7221      0.00000
    348       3.9678      0.00000
    349       4.0238      0.00000
 spin component 2
 k-point     1 :       0.2300    0.2700    0.0000
  band No.  band energies     occupation
    333      -0.4221      1.00000
    334      -0.3675      1.00000
    335      -0.3241      1.00000
    336      -0.2514      1.00000
    337      -0.1062      1.00000
    338      -0.0713      1.00000
    339       2.0516      0.00000
    340       3.4912      0.00000
    341       3.6057      0.00000
    342       3.6915      0.00000
    343       3.9395      0.00000
    344       4.0106      0.00000
```

The mean potential at the atoms differs from the perfect cell's so that −0.014 eV is added to each, and the perfect cell's highest filled level, −0.026 eV, is taken away. The shares are from VASP's projections on the atoms.

| Spin | Band | Level (eV) | Filling | Atoms spanned | Largest shares |
|---|---|---|---|---|---|
| up | 343 | 0.00 | 1.00 | 29.9 | Mn5 8%, Br31 7%, Pb78 6% |
| up | 344 | 2.06 | 0.00 | 5.3 | Hg74 40%, Br7 9%, Br46 9% |
| down | 338 | −0.06 | 1.00 | 35.9 | Pb79 6%, Br19 5%, Br34 5% |
| down | 339 | 2.06 | 0.00 | 5.3 | Hg74 40%, Br7 9%, Br46 9% |

E_defect − E_perfect = −1669.6948 − (−1702.6288) = 32.934 eV.

With the second sampling of k the same atoms gave this.

```
   1 F= -.16697098E+04 E0= -.16697098E+04  d E =-.321953E-23  mag=     5.0000
```

There the difference is −1669.7098 − (−1702.6527) = 32.943 eV. The error bar is √(0.009² + 0.002²), which is rounded to 0.01 eV.

Against the pure elements, with E_F = 0, E_f = 32.934 − (−13.122) + (−49.055) = −3.00 ± 0.01 eV. It becomes −3.00 − (−4.63) + (−1.46) = 0.17 eV when Br-rich and −3.00 − (−3.29) + (−0.14) = 0.15 eV when Br-poor.

##### Charge −1

VASP printed this energy after each step of the relaxation, in eV, and then these last iterations.

```
   1 F= -.16665172E+04 E0= -.16665172E+04  d E =-.271247E-21  mag=     6.0003
   1 F= -.16676719E+04 E0= -.16676719E+04  d E =-.166767E+04  mag=     4.0005
   2 F= -.16678068E+04 E0= -.16678068E+04  d E =-.166781E+04  mag=     3.9973
   3 F= -.16678536E+04 E0= -.16678536E+04  d E =-.166785E+04  mag=     4.0002
   4 F= -.16678702E+04 E0= -.16678702E+04  d E =-.166787E+04  mag=     4.0008
   5 F= -.16678763E+04 E0= -.16678763E+04  d E =-.166788E+04  mag=     4.0014
   6 F= -.16678744E+04 E0= -.16678744E+04  d E =-.166787E+04  mag=     4.0014
   7 F= -.16678790E+04 E0= -.16678790E+04  d E =-.166788E+04  mag=     4.0001
   8 F= -.16678784E+04 E0= -.16678784E+04  d E =-.166788E+04  mag=     3.9991
   9 F= -.16678799E+04 E0= -.16678799E+04  d E =-.166788E+04  mag=     3.9997
   1 F= -.16678806E+04 E0= -.16678806E+04  d E =-.857918E-20  mag=     4.0000

       N       E                     dE             d eps       ncg     rms          rms(c)
...
DAV:   4    -0.166787963709E+04    0.19003E-01   -0.12946E-01  1650   0.664E-01    0.287E-01
DAV:   5    -0.166788158006E+04   -0.19430E-02   -0.23501E-02  1755   0.298E-01    0.389E-01
DAV:   6    -0.166788139226E+04    0.18780E-03   -0.23421E-03  1470   0.117E-01    0.196E-01
DAV:   7    -0.166788083006E+04    0.56220E-03   -0.14779E-03  1350   0.956E-02    0.147E-01
DAV:   8    -0.166788053936E+04    0.29070E-03   -0.73562E-04  1245   0.758E-02    0.384E-02
DAV:   9    -0.166788055479E+04   -0.15434E-04   -0.64587E-04  1320   0.411E-02
   1 F= -.16678806E+04 E0= -.16678806E+04  d E =-.857918E-20  mag=     4.0000

  free  energy   TOTEN  =     -1667.88055479 eV
  energy  without entropy=    -1667.88055479  energy(sigma->0) =    -1667.88055479
```

It has 1 electron more than the nominal charges would give. It started from the perfect crystal's positions, with the bonds round one or two ions bent to hold the extra charge, slightly shaken. In 11 steps F fell by 1.36 eV, E0 ended at −1667.8806 eV, and the largest force ended at 0.019 eV/Å. The cell's moment is 4.00 μB, against 0.00 without the defect. The relaxation and the second sampling of k took 83 min of wall time on 60 CPU cores.

Its atoms are Mn 1 to 5, Br 6 to 53, Sr 54 to 57, Cs 58 to 73, Hg 74 and Pb 75 to 80. These are the relaxed atoms nearest to the defect, and any others that moved far, with the moments that VASP found in their spheres.

| Atom | From the defect (Å) | Offset x, y, z (Å) | Moved (Å) | Moment (μB) |
|---|---|---|---|---|
| Mn5 (the defect's) | 0.00 | 0.00 0.00 0.00 | 0.01 | 4.58 |
| Br22 | 2.61 | −0.01 2.14 1.49 | 0.00 | 0.01 |
| Br31 | 2.61 | 0.01 −2.15 −1.48 | 0.01 | 0.01 |
| Br30 | 2.76 | −1.95 1.11 −1.61 | 0.18 | 0.00 |
| Br26 | 2.77 | 1.94 1.13 −1.63 | 0.18 | 0.00 |
| Br12 | 2.77 | 1.94 −1.12 1.62 | 0.18 | 0.03 |
| Br32 | 2.78 | −1.94 −1.14 1.64 | 0.18 | 0.03 |
| Cs62 | 4.72 | 0.02 4.39 −1.73 | 0.04 | 0.00 |
| Cs67 | 4.73 | −0.02 −4.40 1.74 | 0.04 | 0.00 |
| Cs63 | 4.73 | 0.02 0.11 −4.73 | 0.04 | 0.00 |
| Cs72 | 4.74 | 4.02 2.06 1.43 | 0.02 | 0.00 |
| Cs64 | 4.74 | −4.02 2.06 1.45 | 0.02 | 0.00 |
| Cs65 | 4.74 | −4.02 −2.07 −1.43 | 0.02 | 0.00 |
| Cs66 | 4.74 | −0.02 −0.13 4.74 | 0.04 | 0.00 |
| Hg74 | 7.99 | 7.99 −0.05 0.06 | 0.07 | −0.34 |

VASP's levels round the last filled one were these, in eV.

```
 spin component 1
 k-point     1 :       0.2300    0.2700    0.0000
  band No.  band energies     occupation
    338      -0.3498      1.00000
    339      -0.2323      1.00000
    340      -0.1970      1.00000
    341      -0.1150      1.00000
    342      -0.0472      1.00000
    343       0.0892      1.00000
    344       2.0356      0.00000
    345       3.4031      0.00000
    346       3.6889      0.00000
    347       3.7727      0.00000
    348       4.0312      0.00000
    349       4.1899      0.00000
 spin component 2
 k-point     1 :       0.2300    0.2700    0.0000
  band No.  band energies     occupation
    334      -0.3608      1.00000
    335      -0.2509      1.00000
    336      -0.1858      1.00000
    337      -0.0869      1.00000
    338       0.0633      1.00000
    339       1.5941      1.00000
    340       3.4702      0.00000
    341       3.6299      0.00000
    342       3.7287      0.00000
    343       3.9808      0.00000
    344       4.0442      0.00000
    345       4.0519      0.00000
```

The mean potential at the atoms differs from the perfect cell's so that −0.043 eV is added to each, and the perfect cell's highest filled level, −0.026 eV, is taken away. The shares are from VASP's projections on the atoms.

| Spin | Band | Level (eV) | Filling | Atoms spanned | Largest shares |
|---|---|---|---|---|---|
| up | 343 | 0.07 | 1.00 | 27.2 | Br10 7%, Pb75 7%, Pb76 7% |
| up | 344 | 2.02 | 0.00 | 4.5 | Hg74 44%, Br7 8%, Br46 8% |
| down | 339 | 1.58 | 1.00 | 4.8 | Hg74 42%, Br7 9%, Br46 9% |
| down | 340 | 3.45 | 0.00 | 6.3 | Pb79 22%, Pb77 19%, Pb78 19% |

The extra carrier sits on Hg74, 8.0 Å away, so this state is a polaron at a distance from the defect, and a nearer ion might bind it more strongly.

VASP's potentials at the atoms were these, in eV.

```
       1 -79.0042       2 -79.0040       3 -79.0057       4 -79.0113       5 -79.1882
       6 -68.6139       7 -68.8808       8 -68.6982       9 -68.6010      10 -68.9299
      11 -68.6039      12 -68.7819      13 -68.7334      14 -68.9916      15 -68.5576
      16 -68.7128      17 -68.5556      18 -68.8893      19 -68.9952      20 -68.8763
      21 -68.6005      22 -68.9345      23 -68.6032      24 -68.9928      25 -68.7176
      26 -68.7951      27 -68.5535      28 -68.7282      29 -68.5548      30 -68.7923
      31 -68.9252      32 -68.7853      33 -68.5541      34 -68.9909      35 -68.5552
      36 -68.6894      37 -68.7333      38 -68.8808      39 -68.5996      40 -68.7231
      41 -68.6044      42 -68.9947      43 -68.9402      44 -68.9894      45 -68.5560
      46 -68.8856      47 -68.5553      48 -68.8825      49 -68.7161      50 -68.6195
      51 -68.6005      52 -68.7245      53 -68.6034      54 -43.9358      55 -43.9320
      56 -43.9372      57 -43.9347      58 -55.0852      59 -55.0917      60 -55.1319
      61 -55.1386      62 -55.0468      63 -55.0425      64 -54.9738      65 -54.9715
      66 -55.0384      67 -55.0418      68 -55.1314      69 -55.1401      70 -55.0625
      71 -55.0629      72 -54.9740      73 -54.9707      74 -46.4714      75-102.0065
      76-102.4060      77-102.2257      78-102.2228      79-102.4639      80-102.0050
```

The point-charge model gives +0.127 eV for the images. Beyond 7.99 Å the 28 far atoms' potentials differ from the model's by −0.138 V, with a scatter of 0.236 V. So E_corr = 0.127 − (−1)(−0.138) = −0.010 eV.

E_defect − E_perfect = −1667.8806 − (−1702.6288) = 34.748 eV.

With the second sampling of k the same atoms gave this.

```
   1 F= -.16678746E+04 E0= -.16678746E+04  d E =-.329863E-13  mag=     4.0000
```

There the difference is −1667.8746 − (−1702.6527) = 34.778 eV. The error bar is √(0.030² + 0.236² + 0.002²), which is rounded to 0.24 eV.

Against the pure elements, with E_F = 0, E_f = 34.748 + (−0.010) − (−13.122) + (−49.055) + (−1)(0.128) = −1.32 ± 0.24 eV. It becomes −1.32 − (−4.63) + (−1.46) = 1.85 eV when Br-rich and −1.32 − (−3.29) + (−0.14) = 1.83 eV when Br-poor.

##### Its transition levels

Its lowest states cross where E_F = (−1.32 − (−3.00))/1 = 1.68 eV, from 0 to −1.

#### The Mn-on-Pb antisite, on site Pb1

##### Charge +2, started with one Pb oxidised by two

VASP printed this energy after each step of the relaxation, in eV, and then these last iterations.

```
   1 F= -.16609933E+04 E0= -.16609930E+04  d E =-.467049E-03  mag=     5.0053
   1 F= -.16610915E+04 E0= -.16610914E+04  d E =-.166109E+04  mag=     5.0022
   2 F= -.16611238E+04 E0= -.16611238E+04  d E =-.166112E+04  mag=     5.0006
   3 F= -.16611391E+04 E0= -.16611391E+04  d E =-.166114E+04  mag=     5.0001
   4 F= -.16611427E+04 E0= -.16611427E+04  d E =-.166114E+04  mag=     5.0001
   5 F= -.16611393E+04 E0= -.16611393E+04  d E =-.166114E+04  mag=     5.0001
   6 F= -.16611540E+04 E0= -.16611540E+04  d E =-.166115E+04  mag=     5.0001
   7 F= -.16611590E+04 E0= -.16611590E+04  d E =-.166116E+04  mag=     5.0000
   8 F= -.16611601E+04 E0= -.16611601E+04  d E =-.166116E+04  mag=     4.9999
   9 F= -.16611664E+04 E0= -.16611664E+04  d E =-.166117E+04  mag=     5.0000
  10 F= -.16611680E+04 E0= -.16611680E+04  d E =-.166117E+04  mag=     5.0000
  11 F= -.16611675E+04 E0= -.16611675E+04  d E =-.166117E+04  mag=     5.0000
  12 F= -.16611695E+04 E0= -.16611695E+04  d E =-.166117E+04  mag=     5.0000
  13 F= -.16611691E+04 E0= -.16611691E+04  d E =-.166117E+04  mag=     5.0000
  14 F= -.16611705E+04 E0= -.16611705E+04  d E =-.166117E+04  mag=     5.0000
  15 F= -.16611715E+04 E0= -.16611715E+04  d E =-.166117E+04  mag=     5.0000
  16 F= -.16611721E+04 E0= -.16611721E+04  d E =-.166117E+04  mag=     5.0000
   1 F= -.16611727E+04 E0= -.16611727E+04  d E =-.152975E-06  mag=     5.0000

       N       E                     dE             d eps       ncg     rms          rms(c)
...
DAV:   4    -0.166117261793E+04    0.40077E-01   -0.13889E-01  1592   0.908E-01    0.612E-01
DAV:   5    -0.166117427614E+04   -0.16582E-02   -0.45275E-02  1856   0.408E-01    0.517E-01
DAV:   6    -0.166117371696E+04    0.55918E-03   -0.34802E-03  1496   0.156E-01    0.324E-01
DAV:   7    -0.166117325857E+04    0.45839E-03   -0.11144E-03  1264   0.866E-02    0.257E-01
DAV:   8    -0.166117275620E+04    0.50237E-03   -0.12212E-03  1344   0.928E-02    0.830E-02
DAV:   9    -0.166117270076E+04    0.55444E-04   -0.59865E-04   960   0.547E-02
   1 F= -.16611727E+04 E0= -.16611727E+04  d E =-.152975E-06  mag=     5.0000

  free  energy   TOTEN  =     -1661.17270076 eV
  energy  without entropy=    -1661.17270061  energy(sigma->0) =    -1661.17270068
```

It started from the atoms of charge 0, with that cation's neighbours drawn in. In 18 steps F fell by 0.18 eV, E0 ended at −1661.1727 eV, and the largest force ended at 0.028 eV/Å. The cell's moment is 5.00 μB, against 0.00 without the defect. The relaxation and the second sampling of k took 99 min of wall time on 16 CPU cores.

Its atoms are Mn 1 to 5, Br 6 to 53, Sr 54 to 57, Cs 58 to 73, Hg 74 to 75 and Pb 76 to 80. These are the relaxed atoms nearest to the defect, and any others that moved far, with the moments that VASP found in their spheres.

| Atom | From the defect (Å) | Offset x, y, z (Å) | Moved (Å) | Moment (μB) |
|---|---|---|---|---|
| Mn5 (the defect's) | 0.00 | 0.00 0.00 0.00 | 0.24 | 4.58 |
| Br34 | 2.64 | 0.02 −2.18 −1.48 | 0.06 | 0.02 |
| Br9 | 2.65 | −1.36 1.47 −1.73 | 0.36 | 0.01 |
| Br11 | 2.65 | −2.25 −0.54 1.30 | 0.38 | 0.02 |
| Br53 | 2.65 | 2.26 1.03 −0.93 | 0.39 | 0.02 |
| Br39 | 2.66 | 1.38 −1.08 2.00 | 0.39 | 0.01 |
| Br31 | 3.29 | −0.02 2.71 1.87 | 0.07 | 0.01 |
| Cs60 | 4.84 | −3.90 −2.37 −1.63 | 0.11 | 0.00 |
| Cs68 | 4.85 | 3.93 −2.34 −1.63 | 0.11 | 0.00 |
| Cs58 | 4.92 | −0.02 −0.18 −4.92 | 0.09 | 0.00 |
| Cs70 | 4.94 | 0.05 −4.68 1.58 | 0.08 | 0.00 |
| Cs63 | 5.09 | 0.04 4.92 −1.32 | 0.08 | 0.00 |
| Cs67 | 5.10 | −0.02 0.47 5.07 | 0.09 | 0.00 |
| Cs65 | 5.16 | −3.90 2.76 1.94 | 0.08 | 0.00 |

VASP's levels round the last filled one were these, in eV.

```
 spin component 1
 k-point     1 :       0.2300    0.2700    0.0000
  band No.  band energies     occupation
    336      -0.5030      1.00000
    337      -0.4330      1.00000
    338      -0.4037      1.00000
    339      -0.3671      1.00000
    340      -0.2887      1.00000
    341      -0.2478      1.00000
    342      -0.1095      0.00000
    343       1.8834      0.00000
    344       2.1758      0.00000
    345       3.4711      0.00000
    346       3.5902      0.00000
    347       3.6311      0.00000
 spin component 2
 k-point     1 :       0.2300    0.2700    0.0000
  band No.  band energies     occupation
    331      -0.5926      1.00000
    332      -0.5250      1.00000
    333      -0.4785      1.00000
    334      -0.3964      1.00000
    335      -0.3548      1.00000
    336      -0.2441      1.00000
    337      -0.0853      0.00000
    338       1.8859      0.00000
    339       2.1616      0.00000
    340       3.4992      0.00000
    341       3.5645      0.00000
    342       3.6402      0.00000
```

The mean potential at the atoms differs from the perfect cell's so that +0.129 eV is added to each, and the perfect cell's highest filled level, −0.026 eV, is taken away. The shares are from VASP's projections on the atoms.

| Spin | Band | Level (eV) | Filling | Atoms spanned | Largest shares |
|---|---|---|---|---|---|
| up | 341 | −0.09 | 1.00 | 22.6 | Mn5 14%, Br9 5%, Br53 5% |
| up | 342 | 0.05 | 0.00 | 24.6 | Mn3 10%, Pb76 7%, Pb77 6% |
| down | 336 | −0.09 | 1.00 | 29.2 | Pb80 8%, Br45 6%, Br47 5% |
| down | 337 | 0.07 | 0.00 | 20.5 | Mn4 14%, Br30 8%, Br48 7% |

The orbital that holds the hole, or part of it, spans 24.6 atoms and lies near the valence band's edge, so the hole has gone to the band. From this start the defect doesn't localise that carrier, so this isn't counted as a charge state of its own. The carrier is taken as free, which leaves out any weaker binding.

##### Charge +1

VASP printed this energy after each step of the relaxation, in eV, and then these last iterations.

```
   1 F= -.16602398E+04 E0= -.16602341E+04  d E =-.112799E-01  mag=     4.9501
   1 F= -.16610695E+04 E0= -.16610639E+04  d E =-.166107E+04  mag=     5.0849
   2 F= -.16612359E+04 E0= -.16612307E+04  d E =-.166124E+04  mag=     5.2825
   3 F= -.16612676E+04 E0= -.16612640E+04  d E =-.166127E+04  mag=     5.6578
   4 F= -.16612802E+04 E0= -.16612792E+04  d E =-.166128E+04  mag=     5.9397
   5 F= -.16612859E+04 E0= -.16612859E+04  d E =-.166129E+04  mag=     6.0025
   6 F= -.16612941E+04 E0= -.16612941E+04  d E =-.166129E+04  mag=     6.0002
   7 F= -.16612981E+04 E0= -.16612981E+04  d E =-.166130E+04  mag=     6.0006
   8 F= -.16613014E+04 E0= -.16613014E+04  d E =-.166130E+04  mag=     6.0043
   9 F= -.16613019E+04 E0= -.16613019E+04  d E =-.166130E+04  mag=     6.0026
  10 F= -.16613041E+04 E0= -.16613041E+04  d E =-.166130E+04  mag=     5.9999
  11 F= -.16613033E+04 E0= -.16613033E+04  d E =-.166130E+04  mag=     5.9986
  12 F= -.16613056E+04 E0= -.16613056E+04  d E =-.166131E+04  mag=     5.9991
  13 F= -.16613065E+04 E0= -.16613065E+04  d E =-.166131E+04  mag=     5.9983
  14 F= -.16613067E+04 E0= -.16613067E+04  d E =-.166131E+04  mag=     5.9998
   1 F= -.16613076E+04 E0= -.16613076E+04  d E =-.206960E-06  mag=     6.0000

       N       E                     dE             d eps       ncg     rms          rms(c)
DAV:   1    -0.166137173178E+04   -0.16614E+04   -0.22161E+00  1845   0.542E+00    0.222E+00
DAV:   2    -0.166135945193E+04    0.12280E-01   -0.27904E-01  1485   0.115E+00    0.136E+00
DAV:   3    -0.166132030232E+04    0.39150E-01   -0.54009E-02  1695   0.671E-01    0.723E-01
DAV:   4    -0.166130643912E+04    0.13863E-01   -0.62249E-02  1665   0.603E-01    0.314E-01
DAV:   5    -0.166130769389E+04   -0.12548E-02   -0.18574E-02  1620   0.257E-01    0.288E-01
DAV:   6    -0.166130760246E+04    0.91428E-04   -0.12161E-03  1485   0.797E-02
   1 F= -.16613076E+04 E0= -.16613076E+04  d E =-.206960E-06  mag=     6.0000

  free  energy   TOTEN  =     -1661.30760246 eV
  energy  without entropy=    -1661.30760226  energy(sigma->0) =    -1661.30760236
```

It started from the perfect crystal's positions, with the bonds round one or two ions bent to hold the extra charge, slightly shaken. In 16 steps F fell by 1.07 eV, E0 ended at −1661.3076 eV, and the largest force ended at 0.029 eV/Å. The cell's moment is 6.00 μB, against 0.00 without the defect. The relaxation and the second sampling of k took 21 min of wall time on 60 CPU cores.

Its atoms are Mn 1 to 5, Br 6 to 53, Sr 54 to 57, Cs 58 to 73, Hg 74 to 75 and Pb 76 to 80. These are the relaxed atoms nearest to the defect, and any others that moved far, with the moments that VASP found in their spheres.

| Atom | From the defect (Å) | Offset x, y, z (Å) | Moved (Å) | Moment (μB) |
|---|---|---|---|---|
| Mn5 (the defect's) | 0.00 | 0.00 0.00 0.00 | 0.20 | 4.58 |
| Br11 | 2.65 | −2.26 −0.57 1.26 | 0.37 | 0.02 |
| Br9 | 2.66 | −1.36 1.45 −1.76 | 0.35 | 0.02 |
| Br34 | 2.66 | 0.01 −2.18 −1.51 | 0.05 | 0.02 |
| Br53 | 2.66 | 2.27 0.98 −0.97 | 0.37 | 0.02 |
| Br39 | 2.66 | 1.36 −1.12 1.99 | 0.37 | 0.02 |
| Br31 | 3.21 | 0.00 2.65 1.81 | 0.06 | 0.01 |
| Cs60 | 4.90 | −3.93 −2.41 −1.65 | 0.08 | 0.00 |
| Cs68 | 4.90 | 3.94 −2.39 −1.68 | 0.08 | 0.00 |
| Cs70 | 4.95 | 0.03 −4.70 1.53 | 0.09 | 0.00 |
| Cs58 | 4.95 | −0.03 −0.22 −4.95 | 0.09 | 0.00 |
| Cs63 | 5.05 | 0.04 4.87 −1.33 | 0.09 | 0.00 |
| Cs67 | 5.10 | −0.02 0.45 5.08 | 0.08 | 0.00 |
| Cs73 | 5.14 | 3.92 2.72 1.91 | 0.09 | 0.00 |

VASP's levels round the last filled one were these, in eV.

```
 spin component 1
 k-point     1 :       0.2300    0.2700    0.0000
  band No.  band energies     occupation
    337      -0.4285      1.00000
    338      -0.4001      1.00000
    339      -0.3617      1.00000
    340      -0.2907      1.00000
    341      -0.2526      1.00000
    342      -0.1631      1.00000
    343       1.9418      0.00000
    344       2.1645      0.00000
    345       3.5043      0.00000
    346       3.6250      0.00000
    347       3.6565      0.00000
    348       3.8235      0.00000
 spin component 2
 k-point     1 :       0.2300    0.2700    0.0000
  band No.  band energies     occupation
    331      -0.5660      1.00000
    332      -0.5102      1.00000
    333      -0.4658      1.00000
    334      -0.3560      1.00000
    335      -0.2880      1.00000
    336      -0.2079      1.00000
    337      -0.0310      0.00000
    338       1.9500      0.00000
    339       2.1640      0.00000
    340       3.5591      0.00000
    341       3.6001      0.00000
    342       3.7056      0.00000
```

The mean potential at the atoms differs from the perfect cell's so that +0.094 eV is added to each, and the perfect cell's highest filled level, −0.026 eV, is taken away. The shares are from VASP's projections on the atoms.

| Spin | Band | Level (eV) | Filling | Atoms spanned | Largest shares |
|---|---|---|---|---|---|
| up | 342 | −0.04 | 1.00 | 29.3 | Pb76 7%, Mn3 7%, Pb77 6% |
| up | 343 | 2.06 | 0.00 | 7 | Hg74 34%, Br7 8%, Br46 8% |
| down | 336 | −0.09 | 1.00 | 33.5 | Mn4 7%, Mn2 7%, Pb80 5% |
| down | 337 | 0.09 | 0.00 | 24.8 | Mn4 11%, Mn2 7%, Br44 5% |

The orbital that holds the hole, or part of it, spans 24.8 atoms and lies near the valence band's edge, so the hole has gone to the band. From this start the defect doesn't localise that carrier, so this isn't counted as a charge state of its own. The carrier is taken as free, which leaves out any weaker binding.

##### Charge 0

VASP printed this energy after each step of the relaxation, in eV, and then these last iterations.

```
   1 F= -.16606626E+04 E0= -.16606626E+04  d E =-.216666E-30  mag=     5.0000
   1 F= -.16612549E+04 E0= -.16612549E+04  d E =-.166125E+04  mag=     5.0000
   2 F= -.16613217E+04 E0= -.16613217E+04  d E =-.166132E+04  mag=     5.0000
   3 F= -.16613385E+04 E0= -.16613385E+04  d E =-.166134E+04  mag=     5.0000
   4 F= -.16613449E+04 E0= -.16613449E+04  d E =-.166134E+04  mag=     5.0000
   5 F= -.16613481E+04 E0= -.16613481E+04  d E =-.166135E+04  mag=     5.0000
   6 F= -.16613516E+04 E0= -.16613516E+04  d E =-.166135E+04  mag=     5.0000
   7 F= -.16613515E+04 E0= -.16613515E+04  d E =-.166135E+04  mag=     5.0000
   8 F= -.16613538E+04 E0= -.16613538E+04  d E =-.166135E+04  mag=     5.0000
   9 F= -.16613536E+04 E0= -.16613536E+04  d E =-.166135E+04  mag=     5.0000
  10 F= -.16613571E+04 E0= -.16613571E+04  d E =-.166136E+04  mag=     5.0000
  11 F= -.16613573E+04 E0= -.16613573E+04  d E =-.166136E+04  mag=     5.0000
  12 F= -.16613586E+04 E0= -.16613586E+04  d E =-.166136E+04  mag=     5.0000
   1 F= -.16613601E+04 E0= -.16613601E+04  d E =-.482194E-23  mag=     5.0000
   1 F= -.16612636E+04 E0= -.16612636E+04  d E =-.449727E-14  mag=     5.0000
   1 F= -.16613557E+04 E0= -.16613557E+04  d E =-.264806E-42  mag=     5.0000
   1 F= -.16613601E+04 E0= -.16613601E+04  d E =-.150475E-34  mag=     5.0000

       N       E                     dE             d eps       ncg     rms          rms(c)
...
DAV:   8    -0.166136092162E+04    0.19649E-01   -0.35280E-02  1830   0.546E-01    0.303E-01
DAV:   9    -0.166136143955E+04   -0.51793E-03   -0.28152E-02  1635   0.241E-01    0.359E-01
DAV:  10    -0.166136138092E+04    0.58635E-04   -0.24289E-03  1695   0.908E-02    0.277E-01
DAV:  11    -0.166136021092E+04    0.11700E-02   -0.34222E-03  1530   0.149E-01    0.178E-01
DAV:  12    -0.166135999262E+04    0.21829E-03   -0.28129E-03  1635   0.107E-01    0.138E-01
DAV:  13    -0.166136005862E+04   -0.66001E-04   -0.12467E-03  1350   0.526E-02
   1 F= -.16613601E+04 E0= -.16613601E+04  d E =-.150475E-34  mag=     5.0000

  free  energy   TOTEN  =     -1661.36005862 eV
  energy  without entropy=    -1661.36005862  energy(sigma->0) =    -1661.36005862
```

At this charge every ion could keep its nominal one. It started from PET-MAD's structure, slightly shaken. In 17 steps F fell by 0.70 eV, E0 ended at −1661.3601 eV, and the largest force ended at 0.025 eV/Å. The cell's moment is 5.00 μB, against 0.00 without the defect. The relaxation and the second sampling of k took 24 min of wall time on 60 CPU cores.

Its atoms are Mn 1 to 5, Br 6 to 53, Sr 54 to 57, Cs 58 to 73, Hg 74 to 75 and Pb 76 to 80. These are the relaxed atoms nearest to the defect, and any others that moved far, with the moments that VASP found in their spheres.

| Atom | From the defect (Å) | Offset x, y, z (Å) | Moved (Å) | Moment (μB) |
|---|---|---|---|---|
| Mn5 (the defect's) | 0.00 | 0.00 0.00 0.00 | 0.11 | 4.58 |
| Br53 | 2.66 | 2.30 0.87 −1.03 | 0.32 | 0.02 |
| Br39 | 2.67 | 1.34 −1.25 1.94 | 0.33 | 0.01 |
| Br9 | 2.67 | −1.36 1.39 −1.83 | 0.33 | 0.02 |
| Br11 | 2.67 | −2.31 −0.66 1.18 | 0.33 | 0.01 |
| Br34 | 2.68 | −0.02 −2.20 −1.54 | 0.10 | 0.02 |
| Br31 | 3.00 | 0.00 2.46 1.72 | 0.14 | 0.00 |
| Cs68 | 4.99 | 3.93 −2.50 −1.77 | 0.05 | 0.00 |
| Cs60 | 4.99 | −3.96 −2.51 −1.73 | 0.06 | 0.00 |
| Cs63 | 5.02 | 0.02 4.82 −1.40 | 0.07 | 0.00 |
| Cs67 | 5.03 | −0.02 0.35 5.02 | 0.07 | 0.00 |
| Cs58 | 5.04 | −0.05 −0.29 −5.04 | 0.05 | 0.00 |
| Cs70 | 5.05 | 0.01 −4.83 1.48 | 0.06 | 0.00 |
| Cs73 | 5.07 | 3.92 2.62 1.85 | 0.07 | 0.00 |

VASP's levels round the last filled one were these, in eV.

```
 spin component 1
 k-point     1 :       0.2300    0.2700    0.0000
  band No.  band energies     occupation
    337      -0.3927      1.00000
    338      -0.3753      1.00000
    339      -0.3357      1.00000
    340      -0.3030      1.00000
    341      -0.2137      1.00000
    342      -0.0939      1.00000
    343       1.9605      0.00000
    344       2.1509      0.00000
    345       3.6229      0.00000
    346       3.6952      0.00000
    347       3.7338      0.00000
    348       3.9723      0.00000
 spin component 2
 k-point     1 :       0.2300    0.2700    0.0000
  band No.  band energies     occupation
    332      -0.5171      1.00000
    333      -0.4392      1.00000
    334      -0.3669      1.00000
    335      -0.3006      1.00000
    336      -0.2114      1.00000
    337      -0.0829      1.00000
    338       1.9475      0.00000
    339       2.1322      0.00000
    340       3.5955      0.00000
    341       3.6316      0.00000
    342       3.7202      0.00000
    343       3.9672      0.00000
```

The mean potential at the atoms differs from the perfect cell's so that +0.057 eV is added to each, and the perfect cell's highest filled level, −0.026 eV, is taken away. The shares are from VASP's projections on the atoms.

| Spin | Band | Level (eV) | Filling | Atoms spanned | Largest shares |
|---|---|---|---|---|---|
| up | 342 | −0.01 | 1.00 | 29.5 | Mn3 7%, Mn1 7%, Pb77 6% |
| up | 343 | 2.04 | 0.00 | 9.7 | Hg74 23%, Hg75 18%, Br46 5% |
| down | 337 | 0.00 | 1.00 | 29.8 | Mn4 8%, Mn2 6%, Pb77 5% |
| down | 338 | 2.03 | 0.00 | 9.7 | Hg75 22%, Hg74 20%, Br31 6% |

E_defect − E_perfect = −1661.3601 − (−1702.6288) = 41.269 eV.

With the second sampling of k the same atoms gave this.

```
   1 F= -.16613744E+04 E0= -.16613744E+04  d E =-.462545E-12  mag=     5.0000
```

There the difference is −1661.3744 − (−1702.6527) = 41.278 eV. The error bar is √(0.010² + 0.002²), which is rounded to 0.01 eV.

Against the pure elements, with E_F = 0, E_f = 41.269 − (−13.122) + (−55.900) = −1.51 ± 0.01 eV. It becomes −1.51 − (−4.63) + (−3.05) = 0.07 eV when Br-rich and −1.51 − (−3.29) + (−1.71) = 0.07 eV when Br-poor.

##### Charge −1

VASP printed this energy after each step of the relaxation, in eV, and then these last iterations.

```
   1 F= -.16576466E+04 E0= -.16576466E+04  d E =-.113005E-07  mag=     6.0003
   1 F= -.16591292E+04 E0= -.16591292E+04  d E =-.165913E+04  mag=     5.9994
   2 F= -.16594521E+04 E0= -.16594521E+04  d E =-.165945E+04  mag=     5.9996
   3 F= -.16595468E+04 E0= -.16595468E+04  d E =-.165955E+04  mag=     5.9991
   4 F= -.16595600E+04 E0= -.16595600E+04  d E =-.165956E+04  mag=     6.0000
   5 F= -.16595674E+04 E0= -.16595674E+04  d E =-.165957E+04  mag=     5.9979
   6 F= -.16595689E+04 E0= -.16595689E+04  d E =-.165957E+04  mag=     5.9981
   7 F= -.16595717E+04 E0= -.16595717E+04  d E =-.165957E+04  mag=     5.9982
   8 F= -.16595671E+04 E0= -.16595671E+04  d E =-.165957E+04  mag=     5.9995
   9 F= -.16595797E+04 E0= -.16595797E+04  d E =-.165958E+04  mag=     5.9990
  10 F= -.16595937E+04 E0= -.16595937E+04  d E =-.165959E+04  mag=     5.9993
  11 F= -.16595801E+04 E0= -.16595801E+04  d E =-.165958E+04  mag=     6.0009
  12 F= -.16596460E+04 E0= -.16596460E+04  d E =-.165965E+04  mag=     5.9996
  13 F= -.16596687E+04 E0= -.16596687E+04  d E =-.165967E+04  mag=     6.0000
  14 F= -.16596714E+04 E0= -.16596714E+04  d E =-.165967E+04  mag=     5.9998
  15 F= -.16596725E+04 E0= -.16596725E+04  d E =-.165967E+04  mag=     6.0004
  16 F= -.16596738E+04 E0= -.16596738E+04  d E =-.165967E+04  mag=     5.9997
  17 F= -.16596743E+04 E0= -.16596743E+04  d E =-.165967E+04  mag=     5.9998
  18 F= -.16596754E+04 E0= -.16596754E+04  d E =-.165968E+04  mag=     6.0000
   1 F= -.16596758E+04 E0= -.16596758E+04  d E =-.454146E-22  mag=     6.0000

       N       E                     dE             d eps       ncg     rms          rms(c)
...
DAV:   4    -0.165967665087E+04    0.21966E-01   -0.12337E-01  1575   0.654E-01    0.271E-01
DAV:   5    -0.165967815102E+04   -0.15002E-02   -0.29161E-02  1710   0.305E-01    0.331E-01
DAV:   6    -0.165967724051E+04    0.91051E-03   -0.29860E-03  1515   0.139E-01    0.170E-01
DAV:   7    -0.165967631921E+04    0.92130E-03   -0.16927E-03  1650   0.994E-02    0.106E-01
DAV:   8    -0.165967575546E+04    0.56375E-03   -0.97459E-04  1500   0.940E-02    0.543E-02
DAV:   9    -0.165967578773E+04   -0.32268E-04   -0.11278E-03  1500   0.486E-02
   1 F= -.16596758E+04 E0= -.16596758E+04  d E =-.454146E-22  mag=     6.0000

  free  energy   TOTEN  =     -1659.67578773 eV
  energy  without entropy=    -1659.67578773  energy(sigma->0) =    -1659.67578773
```

It has 1 electron more than the nominal charges would give. It started from the perfect crystal's positions, with the bonds round one or two ions bent to hold the extra charge, slightly shaken. In 20 steps F fell by 2.03 eV, E0 ended at −1659.6758 eV, and the largest force ended at 0.014 eV/Å. The cell's moment is 6.00 μB, against 0.00 without the defect. The relaxation and the second sampling of k took 45 min of wall time on 60 CPU cores.

Its atoms are Mn 1 to 5, Br 6 to 53, Sr 54 to 57, Cs 58 to 73, Hg 74 to 75 and Pb 76 to 80. These are the relaxed atoms nearest to the defect, and any others that moved far, with the moments that VASP found in their spheres.

| Atom | From the defect (Å) | Offset x, y, z (Å) | Moved (Å) | Moment (μB) |
|---|---|---|---|---|
| Mn5 (the defect's) | 0.00 | 0.00 0.00 0.00 | 0.07 | 4.60 |
| Br31 | 2.63 | 0.01 2.15 1.52 | 0.46 | 0.07 |
| Br34 | 2.69 | 0.00 −2.21 −1.54 | 0.14 | 0.01 |
| Br9 | 2.72 | −1.37 1.30 −1.95 | 0.28 | 0.02 |
| Br53 | 2.72 | 2.35 0.77 −1.13 | 0.29 | 0.02 |
| Br11 | 2.72 | −2.34 −0.81 1.12 | 0.28 | 0.02 |
| Br39 | 2.73 | 1.38 −1.40 1.89 | 0.28 | 0.02 |
| Cs63 | 4.91 | 0.02 4.72 −1.36 | 0.16 | 0.00 |
| Cs67 | 4.91 | 0.00 0.36 4.90 | 0.17 | 0.00 |
| Cs65 | 4.97 | −3.84 2.57 1.81 | 0.15 | 0.00 |
| Cs73 | 4.97 | 3.86 2.57 1.81 | 0.16 | 0.00 |
| Cs60 | 5.00 | −3.93 −2.53 −1.77 | 0.07 | 0.00 |
| Cs68 | 5.01 | 3.94 −2.54 −1.78 | 0.06 | 0.00 |
| Cs70 | 5.07 | 0.02 −4.86 1.46 | 0.05 | 0.00 |
| Hg75 | 5.58 | 0.02 4.61 3.15 | 0.14 | 0.35 |

VASP's levels round the last filled one were these, in eV.

```
 spin component 1
 k-point     1 :       0.2300    0.2700    0.0000
  band No.  band energies     occupation
    338      -0.3544      1.00000
    339      -0.2947      1.00000
    340      -0.2611      1.00000
    341      -0.1399      1.00000
    342      -0.0253      1.00000
    343       1.4094      1.00000
    344       2.0310      0.00000
    345       3.6163      0.00000
    346       3.7221      0.00000
    347       3.8456      0.00000
    348       3.9703      0.00000
    349       4.0335      0.00000
 spin component 2
 k-point     1 :       0.2300    0.2700    0.0000
  band No.  band energies     occupation
    332      -0.5133      1.00000
    333      -0.4265      1.00000
    334      -0.3454      1.00000
    335      -0.2507      1.00000
    336      -0.1751      1.00000
    337      -0.0375      1.00000
    338       1.7930      0.00000
    339       2.0764      0.00000
    340       3.6251      0.00000
    341       3.7315      0.00000
    342       3.8747      0.00000
    343       3.9781      0.00000
```

The mean potential at the atoms differs from the perfect cell's so that +0.032 eV is added to each, and the perfect cell's highest filled level, −0.026 eV, is taken away. The shares are from VASP's projections on the atoms.

| Spin | Band | Level (eV) | Filling | Atoms spanned | Largest shares |
|---|---|---|---|---|---|
| up | 343 | 1.47 | 1.00 | 5 | Hg75 42%, Br31 9%, Br22 7% |
| up | 344 | 2.09 | 0.00 | 5.6 | Hg74 39%, Br7 7%, Br46 7% |
| down | 337 | 0.02 | 1.00 | 26.3 | Mn4 10%, Br22 6%, Pb79 5% |
| down | 338 | 1.85 | 0.00 | 5.5 | Hg75 40%, Hg74 7%, Br31 6% |

VASP's potentials at the atoms were these, in eV.

```
       1 -79.0389       2 -79.0276       3 -79.0461       4 -79.0264       5 -78.8602
       6 -68.8323       7 -69.3249       8 -68.8431       9 -68.5634      10 -69.1162
      11 -68.5603      12 -68.6955      13 -68.7679      14 -68.9484      15 -68.7118
      16 -68.7711      17 -68.7133      18 -69.0370      19 -68.9754      20 -69.0374
      21 -68.6076      22 -68.8368      23 -68.6037      24 -68.9671      25 -68.7906
      26 -68.7889      27 -68.7091      28 -68.7565      29 -68.7071      30 -68.7892
      31 -68.6496      32 -68.6985      33 -68.7116      34 -68.8786      35 -68.7111
      36 -68.8399      37 -68.7675      38 -69.0327      39 -68.5507      40 -68.7832
      41 -68.6116      42 -68.9590      43 -69.1128      44 -68.9548      45 -68.7088
      46 -69.3362      47 -68.7105      48 -69.0330      49 -68.7781      50 -68.8341
      51 -68.6041      52 -68.7614      53 -68.5589      54 -44.0776      55 -44.0712
      56 -44.0769      57 -44.0701      58 -55.1363      59 -55.1446      60 -55.1784
      61 -55.1810      62 -55.1291      63 -55.1218      64 -55.0598      65 -55.0591
      66 -55.1036      67 -55.0955      68 -55.1783      69 -55.1872      70 -55.1396
      71 -55.1239      72 -55.0640      73 -55.0702      74 -47.5861      75 -46.5287
      76-102.3459      77-102.5449      78-102.1816      79-102.5423      80-102.3448
```

The point-charge model gives +0.127 eV for the images. Beyond 7.99 Å the 33 far atoms' potentials differ from the model's by −0.018 V, with a scatter of 0.108 V. So E_corr = 0.127 − (−1)(−0.018) = +0.109 eV.

E_defect − E_perfect = −1659.6758 − (−1702.6288) = 42.953 eV.

With the second sampling of k the same atoms gave this.

```
   1 F= -.16596900E+04 E0= -.16596900E+04  d E =-.201970E-24  mag=     6.0000
```

There the difference is −1659.6900 − (−1702.6527) = 42.963 eV. The error bar is √(0.010² + 0.108² + 0.002²), which is rounded to 0.11 eV.

Against the pure elements, with E_F = 0, E_f = 42.953 + (0.109) − (−13.122) + (−55.900) + (−1)(0.128) = 0.16 ± 0.11 eV. It becomes 0.16 − (−4.63) + (−3.05) = 1.74 eV when Br-rich and 0.16 − (−3.29) + (−1.71) = 1.74 eV when Br-poor.

##### Its transition levels

Its lowest states cross where E_F = (0.16 − (−1.51))/1 = 1.67 eV, from 0 to −1.

#### The Hg vacancy, on site Hg1

##### Charge 0, started with one Pb oxidised by two

VASP printed this energy after each step of the relaxation, in eV, and then these last iterations.

```
   1 F= -.16510995E+04 E0= -.16510994E+04  d E =-.283576E-03  mag=     0.0000
   1 F= -.16514066E+04 E0= -.16514066E+04  d E =-.165141E+04  mag=     0.0000
   2 F= -.16514860E+04 E0= -.16514860E+04  d E =-.165149E+04  mag=     0.0000
   3 F= -.16515183E+04 E0= -.16515183E+04  d E =-.165152E+04  mag=     0.0000
   4 F= -.16515330E+04 E0= -.16515330E+04  d E =-.165153E+04  mag=    -0.0000
   5 F= -.16515364E+04 E0= -.16515364E+04  d E =-.165154E+04  mag=    -0.0000
   6 F= -.16515397E+04 E0= -.16515397E+04  d E =-.165154E+04  mag=    -0.0000
   7 F= -.16515403E+04 E0= -.16515403E+04  d E =-.165154E+04  mag=    -0.0000
   1 F= -.16515410E+04 E0= -.16515410E+04  d E =-.212125E-11  mag=    -0.0000
   1 F= -.16515371E+04 E0= -.16515371E+04  d E =-.830080E-12  mag=    -0.0000
   1 F= -.16515410E+04 E0= -.16515410E+04  d E =-.169029E-11  mag=    -0.0000
   1 F= -.16512090E+04 E0= -.16512090E+04  d E =-.278957E-10  mag=     0.0009
   1 F= -.16515413E+04 E0= -.16515413E+04  d E =-.509821E-12  mag=     0.0004

       N       E                     dE             d eps       ncg     rms          rms(c)
...
DAV:  17    -0.165154387861E+04   -0.14424E-02   -0.38927E-02  1736   0.319E-01    0.402E-01
DAV:  18    -0.165154338702E+04    0.49159E-03   -0.45790E-03  1440   0.109E-01    0.326E-01
DAV:  19    -0.165154209296E+04    0.12941E-02   -0.24248E-03  1816   0.112E-01    0.216E-01
DAV:  20    -0.165154128568E+04    0.80728E-03   -0.40137E-03  1688   0.122E-01    0.108E-01
DAV:  21    -0.165154134060E+04   -0.54916E-04   -0.15998E-03  1264   0.587E-02    0.101E-01
DAV:  22    -0.165154130916E+04    0.31439E-04   -0.74231E-05   768   0.236E-02
   1 F= -.16515413E+04 E0= -.16515413E+04  d E =-.509821E-12  mag=     0.0004

  free  energy   TOTEN  =     -1651.54130916 eV
  energy  without entropy=    -1651.54130916  energy(sigma->0) =    -1651.54130916
```

It started from the atoms of charge −2, with that cation's neighbours drawn in. In 13 steps F fell by 0.44 eV, E0 ended at −1651.5413 eV, and the largest force ended at 0.021 eV/Å. The cell's moment is 0.00 μB, against 0.00 without the defect. The relaxation and the second sampling of k took 112 min of wall time on 16 CPU cores.

Its atoms are Mn 1 to 4, Br 5 to 52, Sr 53 to 56, Cs 57 to 72, Hg 73 and Pb 74 to 79. These are the relaxed atoms nearest to the defect, and any others that moved far, with the moments that VASP found in their spheres.

| Atom | From the defect (Å) | Offset x, y, z (Å) | Moved (Å) | Moment (μB) |
|---|---|---|---|---|
| Br21 | 2.78 | −0.04 2.30 1.55 | 0.18 | 0.04 |
| Br30 | 2.80 | 0.03 −2.32 −1.57 | 0.19 | −0.04 |
| Br29 | 3.01 | −2.11 1.24 −1.75 | 0.08 | 0.00 |
| Br11 | 3.01 | 2.11 −1.25 1.74 | 0.08 | 0.00 |
| Br25 | 3.02 | 2.13 1.22 −1.75 | 0.07 | −0.01 |
| Br31 | 3.03 | −2.14 −1.24 1.75 | 0.08 | 0.01 |
| Cs71 | 4.58 | 3.88 1.99 1.41 | 0.14 | 0.00 |
| Cs65 | 4.59 | −0.04 −0.17 4.59 | 0.15 | 0.00 |
| Cs64 | 4.59 | −3.88 −2.00 −1.43 | 0.14 | 0.00 |
| Cs62 | 4.60 | 0.04 0.15 −4.60 | 0.15 | 0.00 |
| Cs63 | 4.60 | −3.89 2.02 1.39 | 0.12 | 0.00 |
| Cs72 | 4.61 | 3.89 −2.04 −1.39 | 0.13 | 0.00 |
| Cs61 | 4.61 | 0.03 4.27 −1.74 | 0.12 | 0.00 |
| Cs66 | 4.62 | −0.04 −4.28 1.72 | 0.13 | 0.00 |

VASP's levels round the last filled one were these, in eV.

```
 spin component 1
 k-point     1 :       0.2300    0.2700    0.0000
  band No.  band energies     occupation
    329      -0.4697      1.00000
    330      -0.4053      1.00000
    331      -0.3402      1.00000
    332      -0.2830      1.00000
    333      -0.1867      1.00000
    334      -0.1306      1.00000
    335       0.0737      0.00000
    336       1.9999      0.00000
    337       3.5763      0.00000
    338       3.7202      0.00000
    339       3.9052      0.00000
    340       3.9250      0.00000
 spin component 2
 k-point     1 :       0.2300    0.2700    0.0000
  band No.  band energies     occupation
    329      -0.4705      1.00000
    330      -0.4044      1.00000
    331      -0.3428      1.00000
    332      -0.2831      1.00000
    333      -0.1882      1.00000
    334      -0.1320      1.00000
    335       0.0740      0.00000
    336       1.9993      0.00000
    337       3.5759      0.00000
    338       3.7184      0.00000
    339       3.9046      0.00000
    340       3.9249      0.00000
```

The mean potential at the atoms differs from the perfect cell's so that +0.096 eV is added to each, and the perfect cell's highest filled level, −0.026 eV, is taken away. The shares are from VASP's projections on the atoms.

| Spin | Band | Level (eV) | Filling | Atoms spanned | Largest shares |
|---|---|---|---|---|---|
| up | 334 | −0.01 | 1.00 | 24.9 | Mn3 10%, Mn1 7%, Br31 7% |
| up | 335 | 0.20 | 0.00 | 23 | Pb78 8%, Pb77 8%, Br30 7% |
| down | 334 | −0.01 | 1.00 | 25.6 | Mn2 9%, Mn4 7%, Br25 6% |
| down | 335 | 0.20 | 0.00 | 22.6 | Pb78 8%, Pb76 8%, Br21 8% |

The orbital that holds the hole, or part of it, spans 23 atoms and lies near the valence band's edge, so the hole has gone to the band. From this start the defect doesn't localise that carrier, so this isn't counted as a charge state of its own. The carrier is taken as free, which leaves out any weaker binding.

Another start ended at nearly the same energy, in 24 min of wall time on 60 CPU cores.

```
1 F= -.16515409E+04 E0= -.16515409E+04  d E =-.112481E-12  mag=    -0.0000
```

##### Charge −1

VASP printed this energy after each step of the relaxation, in eV, and then these last iterations.

```
   1 F= -.16503581E+04 E0= -.16503581E+04  d E =-.133022E-07  mag=     0.9994
   1 F= -.16509842E+04 E0= -.16509842E+04  d E =-.165098E+04  mag=    -0.9999
   2 F= -.16511801E+04 E0= -.16511801E+04  d E =-.165118E+04  mag=    -1.0003
   3 F= -.16512741E+04 E0= -.16512741E+04  d E =-.165127E+04  mag=    -0.9998
   4 F= -.16513470E+04 E0= -.16513470E+04  d E =-.165135E+04  mag=    -0.9998
   5 F= -.16513808E+04 E0= -.16513808E+04  d E =-.165138E+04  mag=    -0.9998
   6 F= -.16514324E+04 E0= -.16514323E+04  d E =-.165143E+04  mag=    -0.9992
   7 F= -.16514594E+04 E0= -.16514594E+04  d E =-.165146E+04  mag=    -0.9997
   8 F= -.16514770E+04 E0= -.16514770E+04  d E =-.165148E+04  mag=    -0.9998
   9 F= -.16514837E+04 E0= -.16514837E+04  d E =-.165148E+04  mag=    -0.9997
  10 F= -.16514851E+04 E0= -.16514851E+04  d E =-.165149E+04  mag=    -1.0000
  11 F= -.16514882E+04 E0= -.16514882E+04  d E =-.165149E+04  mag=    -1.0001
  12 F= -.16514881E+04 E0= -.16514881E+04  d E =-.165149E+04  mag=    -1.0000
  13 F= -.16514890E+04 E0= -.16514890E+04  d E =-.165149E+04  mag=    -0.9999
   1 F= -.16514895E+04 E0= -.16514895E+04  d E =-.162340E-05  mag=    -1.0000

       N       E                     dE             d eps       ncg     rms          rms(c)
...
DAV:   8    -0.165149023016E+04    0.38487E-02   -0.21081E-02  1620   0.309E-01    0.244E-01
DAV:   9    -0.165149037535E+04   -0.14519E-03   -0.63423E-03  1725   0.132E-01    0.186E-01
DAV:  10    -0.165149020418E+04    0.17116E-03   -0.39774E-04  1080   0.365E-02    0.145E-01
DAV:  11    -0.165148967440E+04    0.52978E-03   -0.75954E-04  1335   0.778E-02    0.857E-02
DAV:  12    -0.165148945802E+04    0.21638E-03   -0.13629E-03  1560   0.742E-02    0.959E-02
DAV:  13    -0.165148949281E+04   -0.34789E-04   -0.59536E-04  1230   0.373E-02
   1 F= -.16514895E+04 E0= -.16514895E+04  d E =-.162340E-05  mag=    -1.0000

  free  energy   TOTEN  =     -1651.48949281 eV
  energy  without entropy=    -1651.48949119  energy(sigma->0) =    -1651.48949200
```

It started from the perfect crystal's positions, with the bonds round one or two ions bent to hold the extra charge, slightly shaken. In 15 steps F fell by 1.13 eV, E0 ended at −1651.4895 eV, and the largest force ended at 0.049 eV/Å. The cell's moment is −1.00 μB, against 0.00 without the defect. The relaxation and the second sampling of k took 28 min of wall time on 60 CPU cores.

Its atoms are Mn 1 to 4, Br 5 to 52, Sr 53 to 56, Cs 57 to 72, Hg 73 and Pb 74 to 79. These are the relaxed atoms nearest to the defect, and any others that moved far, with the moments that VASP found in their spheres.

| Atom | From the defect (Å) | Offset x, y, z (Å) | Moved (Å) | Moment (μB) |
|---|---|---|---|---|
| Br30 | 2.71 | 0.02 −2.25 −1.52 | 0.11 | −0.08 |
| Br21 | 2.73 | −0.01 2.24 1.56 | 0.12 | −0.04 |
| Br29 | 2.98 | −2.09 1.20 −1.74 | 0.04 | −0.03 |
| Br25 | 3.00 | 2.13 1.20 −1.74 | 0.06 | −0.03 |
| Br11 | 3.02 | 2.12 −1.26 1.74 | 0.10 | 0.00 |
| Br31 | 3.03 | −2.14 −1.22 1.76 | 0.08 | 0.01 |
| Cs61 | 4.55 | 0.04 4.23 −1.69 | 0.19 | 0.00 |
| Cs71 | 4.56 | 3.85 2.00 1.42 | 0.17 | 0.00 |
| Cs63 | 4.57 | −3.85 2.04 1.38 | 0.16 | 0.00 |
| Cs62 | 4.58 | 0.04 0.16 −4.57 | 0.17 | 0.00 |
| Cs64 | 4.58 | −3.88 −1.98 −1.41 | 0.15 | 0.00 |
| Cs65 | 4.58 | −0.05 −0.13 4.58 | 0.17 | 0.00 |
| Cs66 | 4.59 | −0.04 −4.26 1.73 | 0.14 | 0.00 |
| Cs72 | 4.60 | 3.89 −2.02 −1.40 | 0.13 | 0.00 |

VASP's levels round the last filled one were these, in eV.

```
 spin component 1
 k-point     1 :       0.2300    0.2700    0.0000
  band No.  band energies     occupation
    329      -0.4727      1.00000
    330      -0.3973      1.00000
    331      -0.3184      1.00000
    332      -0.2252      1.00000
    333      -0.1426      1.00000
    334      -0.0882      1.00000
    335       0.1504      0.00001
    336       2.0013      0.00000
    337       3.6258      0.00000
    338       3.7617      0.00000
    339       3.9491      0.00000
    340       3.9827      0.00000
 spin component 2
 k-point     1 :       0.2300    0.2700    0.0000
  band No.  band energies     occupation
    330      -0.3993      1.00000
    331      -0.3393      1.00000
    332      -0.2777      1.00000
    333      -0.1761      1.00000
    334      -0.1200      1.00000
    335       0.0315      0.99999
    336       1.9933      0.00000
    337       3.5842      0.00000
    338       3.7147      0.00000
    339       3.9212      0.00000
    340       3.9399      0.00000
    341       3.9951      0.00000
```

The mean potential at the atoms differs from the perfect cell's so that +0.064 eV is added to each, and the perfect cell's highest filled level, −0.026 eV, is taken away. The shares are from VASP's projections on the atoms.

| Spin | Band | Level (eV) | Filling | Atoms spanned | Largest shares |
|---|---|---|---|---|---|
| up | 334 | 0.00 | 1.00 | 23.2 | Mn3 9%, Mn1 9%, Br31 7% |
| up | 335 | 0.24 | 0.00 | 20.3 | Br30 9%, Br33 9%, Pb77 8% |
| down | 335 | 0.12 | 1.00 | 24.6 | Pb78 7%, Br21 7%, Br18 6% |
| down | 336 | 2.08 | 0.00 | 5.4 | Hg73 40%, Br6 8%, Br45 8% |

The orbital that holds the hole, or part of it, spans 20.3 atoms and lies near the valence band's edge, so the hole has gone to the band. From this start the defect doesn't localise that carrier, so this isn't counted as a charge state of its own. The carrier is taken as free, which leaves out any weaker binding.

##### Charge −2

VASP printed this energy after each step of the relaxation, in eV, and then these last iterations.

```
   1 F= -.16506401E+04 E0= -.16506401E+04  d E =-.517118E-59  mag=    -0.0000
   1 F= -.16512588E+04 E0= -.16512588E+04  d E =-.165126E+04  mag=    -0.0000
   2 F= -.16513291E+04 E0= -.16513291E+04  d E =-.165133E+04  mag=    -0.0000
   3 F= -.16513450E+04 E0= -.16513450E+04  d E =-.165135E+04  mag=    -0.0000
   4 F= -.16513510E+04 E0= -.16513510E+04  d E =-.165135E+04  mag=    -0.0000
   5 F= -.16513513E+04 E0= -.16513513E+04  d E =-.165135E+04  mag=    -0.0000
   1 F= -.16513526E+04 E0= -.16513526E+04  d E =-.219347E-14  mag=     0.0000
   1 F= -.16513139E+04 E0= -.16513139E+04  d E =-.620347E-14  mag=     0.0000
   1 F= -.16513488E+04 E0= -.16513488E+04  d E =-.375966E-13  mag=     0.0000
   1 F= -.16513541E+04 E0= -.16513541E+04  d E =-.958079E-14  mag=     0.0000

       N       E                     dE             d eps       ncg     rms          rms(c)
...
DAV:   8    -0.165135461864E+04    0.35963E-02   -0.29789E-02  1875   0.321E-01    0.466E-01
DAV:   9    -0.165135496553E+04   -0.34689E-03   -0.95818E-03  1500   0.140E-01    0.347E-01
DAV:  10    -0.165135458558E+04    0.37995E-03   -0.95791E-04  1380   0.795E-02    0.258E-01
DAV:  11    -0.165135404536E+04    0.54022E-03   -0.32149E-03  1665   0.137E-01    0.706E-02
DAV:  12    -0.165135411400E+04   -0.68636E-04   -0.16679E-03  1560   0.619E-02    0.706E-02
DAV:  13    -0.165135409209E+04    0.21904E-04   -0.10040E-04   840   0.295E-02
   1 F= -.16513541E+04 E0= -.16513541E+04  d E =-.958079E-14  mag=     0.0000

  free  energy   TOTEN  =     -1651.35409209 eV
  energy  without entropy=    -1651.35409209  energy(sigma->0) =    -1651.35409209
```

At this charge every ion could keep its nominal one. It started from the perfect crystal's positions, slightly shaken. In 10 steps F fell by 0.71 eV, E0 ended at −1651.3541 eV, and the largest force ended at 0.020 eV/Å. The cell's moment is 0.00 μB, against 0.00 without the defect. The relaxation and the second sampling of k took 35 min of wall time on 60 CPU cores.

Its atoms are Mn 1 to 4, Br 5 to 52, Sr 53 to 56, Cs 57 to 72, Hg 73 and Pb 74 to 79. These are the relaxed atoms nearest to the defect, and any others that moved far, with the moments that VASP found in their spheres.

| Atom | From the defect (Å) | Offset x, y, z (Å) | Moved (Å) | Moment (μB) |
|---|---|---|---|---|
| Br21 | 2.62 | 0.00 2.15 1.50 | 0.01 | 0.00 |
| Br30 | 2.62 | 0.00 −2.15 −1.50 | 0.01 | 0.00 |
| Br11 | 3.01 | 2.12 −1.21 1.75 | 0.07 | 0.02 |
| Br29 | 3.01 | −2.12 1.21 −1.76 | 0.07 | −0.02 |
| Br25 | 3.02 | 2.14 1.21 −1.75 | 0.07 | −0.02 |
| Br31 | 3.02 | −2.14 −1.21 1.75 | 0.07 | 0.02 |
| Cs61 | 4.55 | 0.03 4.22 −1.69 | 0.19 | 0.00 |
| Cs66 | 4.55 | −0.03 −4.22 1.69 | 0.19 | 0.00 |
| Cs71 | 4.56 | 3.85 2.00 1.42 | 0.16 | 0.00 |
| Cs63 | 4.56 | −3.85 2.03 1.38 | 0.17 | 0.00 |
| Cs72 | 4.56 | 3.85 −2.03 −1.38 | 0.17 | 0.00 |
| Cs65 | 4.56 | −0.04 −0.14 4.56 | 0.18 | 0.00 |
| Cs62 | 4.57 | 0.04 0.14 −4.56 | 0.18 | 0.00 |
| Cs64 | 4.57 | −3.85 −2.00 −1.42 | 0.16 | 0.00 |

VASP's levels round the last filled one were these, in eV.

```
 spin component 1
 k-point     1 :       0.2300    0.2700    0.0000
  band No.  band energies     occupation
    330      -0.4011      1.00000
    331      -0.3158      1.00000
    332      -0.2083      1.00000
    333      -0.1205      1.00000
    334      -0.0553      1.00000
    335       0.1374      1.00000
    336       1.9839      0.00000
    337       3.6217      0.00000
    338       3.7489      0.00000
    339       3.9402      0.00000
    340       4.0158      0.00000
    341       4.0490      0.00000
 spin component 2
 k-point     1 :       0.2300    0.2700    0.0000
  band No.  band energies     occupation
    330      -0.4013      1.00000
    331      -0.3154      1.00000
    332      -0.2082      1.00000
    333      -0.1203      1.00000
    334      -0.0543      1.00000
    335       0.1373      1.00000
    336       1.9838      0.00000
    337       3.6220      0.00000
    338       3.7490      0.00000
    339       3.9400      0.00000
    340       4.0159      0.00000
    341       4.0493      0.00000
```

The mean potential at the atoms differs from the perfect cell's so that +0.032 eV is added to each, and the perfect cell's highest filled level, −0.026 eV, is taken away. The shares are from VASP's projections on the atoms.

| Spin | Band | Level (eV) | Filling | Atoms spanned | Largest shares |
|---|---|---|---|---|---|
| up | 335 | 0.20 | 1.00 | 18.9 | Br30 10%, Br33 9%, Br18 8% |
| up | 336 | 2.04 | 0.00 | 5.3 | Hg73 40%, Br6 7%, Br45 7% |
| down | 335 | 0.20 | 1.00 | 18.9 | Br21 10%, Br18 9%, Br33 8% |
| down | 336 | 2.04 | 0.00 | 5.3 | Hg73 40%, Br6 7%, Br45 7% |

VASP's potentials at the atoms were these, in eV.

```
       1 -78.9712       2 -78.9835       3 -78.9826       4 -78.9689       5 -68.9139
       6 -69.3863       7 -68.9031       8 -68.6655       9 -69.1777      10 -68.6682
      11 -68.3754      12 -68.7904      13 -69.0047      14 -68.7344      15 -68.7970
      16 -68.7411      17 -68.9879      18 -68.8045      19 -68.9975      20 -68.6653
      21 -68.3324      22 -68.6674      23 -69.0115      24 -68.7968      25 -68.3843
      26 -68.7377      27 -68.8000      28 -68.7409      29 -68.3729      30 -68.3327
      31 -68.3843      32 -68.7378      33 -68.8050      34 -68.7411      35 -68.9135
      36 -68.7972      37 -68.9978      38 -68.6668      39 -68.7884      40 -68.6666
      41 -69.0124      42 -69.1791      43 -69.0003      44 -68.7361      45 -69.3852
      46 -68.7388      47 -68.9905      48 -68.8022      49 -68.9087      50 -68.6650
      51 -68.7962      52 -68.6678      53 -44.0447      54 -44.0426      55 -44.0487
      56 -44.0432      57 -55.2091      58 -55.2182      59 -55.2680      60 -55.2647
      61 -55.0760      62 -55.0737      63 -55.0277      64 -55.0280      65 -55.0748
      66 -55.0755      67 -55.2644      68 -55.2685      69 -55.2195      70 -55.2116
      71 -55.0296      72 -55.0280      73 -47.6697      74-102.4205      75-102.5907
      76-102.0487      77-102.0470      78-102.4485      79-102.4203
```

The point-charge model gives +0.510 eV for the images. Beyond 7.99 Å the 26 far atoms' potentials differ from the model's by +0.010 V, with a scatter of 0.129 V. So E_corr = 0.510 − (−2)(0.010) = +0.531 eV.

E_defect − E_perfect = −1651.3541 − (−1702.6288) = 51.275 eV.

With the second sampling of k the same atoms gave this.

```
   1 F= -.16513679E+04 E0= -.16513679E+04  d E =-.896042E-82  mag=    -0.0000
```

There the difference is −1651.3679 − (−1702.6527) = 51.285 eV. The error bar is √(0.010² + 0.257² + 0.001²), which is rounded to 0.26 eV.

Against the pure elements, with E_F = 0, E_f = 51.275 + (0.531) + (−49.055) + (−2)(0.128) = 2.49 ± 0.26 eV. It becomes 2.49 + (−1.46) = 1.03 eV when Br-rich and 2.49 + (−0.14) = 2.36 eV when Br-poor.

##### Its transition levels

Only charge −2 counts as a state of its own, so no level is found.

#### The Hg interstitial, from void 37

##### Charge +2

VASP printed this energy after each step of the relaxation, in eV, and then these last iterations.

```
   1 F= -.17505544E+04 E0= -.17505541E+04  d E =-.547157E-03  mag=     0.0000
   1 F= -.17508905E+04 E0= -.17508905E+04  d E =-.175089E+04  mag=     0.0000
   2 F= -.17511829E+04 E0= -.17511820E+04  d E =-.175118E+04  mag=     0.0000
   3 F= -.17515329E+04 E0= -.17515316E+04  d E =-.175153E+04  mag=     0.0000
   4 F= -.17518295E+04 E0= -.17518295E+04  d E =-.175183E+04  mag=    -0.0000
   5 F= -.17518756E+04 E0= -.17518756E+04  d E =-.175188E+04  mag=     0.0000
   6 F= -.17521473E+04 E0= -.17521473E+04  d E =-.175215E+04  mag=    -0.0000
   7 F= -.17522845E+04 E0= -.17522845E+04  d E =-.175228E+04  mag=     0.0000
   8 F= -.17523332E+04 E0= -.17523332E+04  d E =-.175233E+04  mag=     0.0000
   9 F= -.17523613E+04 E0= -.17523613E+04  d E =-.175236E+04  mag=     0.0000
  10 F= -.17523857E+04 E0= -.17523857E+04  d E =-.175239E+04  mag=     0.0000
  11 F= -.17523927E+04 E0= -.17523927E+04  d E =-.175239E+04  mag=     0.0000
  12 F= -.17524122E+04 E0= -.17524122E+04  d E =-.175241E+04  mag=     0.0000
  13 F= -.17524252E+04 E0= -.17524252E+04  d E =-.175243E+04  mag=     0.0000
  14 F= -.17524155E+04 E0= -.17524155E+04  d E =-.175242E+04  mag=    -0.0000
  15 F= -.17524433E+04 E0= -.17524433E+04  d E =-.175244E+04  mag=     0.0000
  16 F= -.17524431E+04 E0= -.17524431E+04  d E =-.175244E+04  mag=     0.0000
  17 F= -.17524530E+04 E0= -.17524530E+04  d E =-.175245E+04  mag=     0.0000
  18 F= -.17524583E+04 E0= -.17524583E+04  d E =-.175246E+04  mag=     0.0000
  19 F= -.17524653E+04 E0= -.17524653E+04  d E =-.175247E+04  mag=    -0.0000
  20 F= -.17524660E+04 E0= -.17524660E+04  d E =-.175247E+04  mag=    -0.0000
  21 F= -.17524672E+04 E0= -.17524672E+04  d E =-.175247E+04  mag=    -0.0000
   1 F= -.17524683E+04 E0= -.17524683E+04  d E =-.262975E-49  mag=    -0.0000

       N       E                     dE             d eps       ncg     rms          rms(c)
...
DAV:   6    -0.175247743421E+04    0.15456E-02   -0.22022E-02  1680   0.335E-01    0.517E-01
DAV:   7    -0.175246994195E+04    0.74923E-02   -0.20222E-02  1620   0.341E-01    0.332E-01
DAV:   8    -0.175246937493E+04    0.56702E-03   -0.96595E-03  1770   0.167E-01    0.124E-01
DAV:   9    -0.175246896508E+04    0.40985E-03   -0.10866E-03  1440   0.667E-02    0.101E-01
DAV:  10    -0.175246839132E+04    0.57376E-03   -0.91787E-04  1380   0.871E-02    0.435E-02
DAV:  11    -0.175246829553E+04    0.95788E-04   -0.10757E-03  1530   0.586E-02
   1 F= -.17524683E+04 E0= -.17524683E+04  d E =-.262975E-49  mag=    -0.0000

  free  energy   TOTEN  =     -1752.46829553 eV
  energy  without entropy=    -1752.46829553  energy(sigma->0) =    -1752.46829553
```

At this charge every ion could keep its nominal one. It started from PET-MAD's structure, slightly shaken. In 23 steps F fell by 1.91 eV, E0 ended at −1752.4683 eV, and the largest force ended at 0.068 eV/Å. The cell's moment is 0.00 μB, against 0.00 without the defect. The relaxation and the second sampling of k took 47 min of wall time on 60 CPU cores.

Its atoms are Mn 1 to 4, Br 5 to 52, Sr 53 to 56, Cs 57 to 72, Hg 73 to 75 and Pb 76 to 81. These are the relaxed atoms nearest to the defect, and any others that moved far, with the moments that VASP found in their spheres.

| Atom | From the defect (Å) | Offset x, y, z (Å) | Moved (Å) | Moment (μB) |
|---|---|---|---|---|
| Hg75 (the defect's) | 0.00 | 0.00 0.00 0.00 |  | 0.00 |
| Br16 | 2.55 | 0.55 −2.37 −0.74 | 0.42 | 0.00 |
| Br13 | 2.57 | −0.24 2.15 1.38 | 0.51 | 0.01 |
| Br12 | 2.81 | 1.97 1.36 −1.47 | 0.24 | 0.01 |
| Br42 | 3.03 | −2.08 −1.18 1.86 | 0.07 | 0.00 |
| Cs60 | 3.59 | 2.31 −1.19 2.48 | 0.70 | 0.00 |
| Cs66 | 3.69 | −2.79 1.69 −1.73 | 0.82 | 0.00 |
| Sr53 | 4.01 | 1.98 −1.17 −3.28 | 0.28 | 0.00 |
| Br38 | 4.06 | −0.76 −0.26 −3.98 | 0.25 | 0.00 |
| Mn1 | 4.15 | 1.90 3.69 0.16 | 0.17 | 4.57 |
| Pb81 | 4.33 | −2.31 −3.66 0.22 | 0.19 | 0.00 |
| Br44 | 4.37 | −3.54 −1.86 −1.78 | 0.17 | 0.00 |
| Pb77 | 4.46 | −2.26 1.25 3.64 | 0.16 | −0.01 |
| Br17 | 4.62 | 3.55 2.33 1.82 | 0.17 | 0.01 |
| Br27 | 6.06 | 1.52 5.53 1.98 | 0.39 | 0.02 |
| Br9 | 6.38 | −1.76 3.84 4.78 | 0.60 | 0.00 |

These pairs are much closer than any of their kind in the perfect crystal: Cs–Hg at 3.59 Å, Cs–Hg at 3.69 Å and Sr–Hg at 4.01 Å.

VASP's levels round the last filled one were these, in eV.

```
 spin component 1
 k-point     1 :       0.2300    0.2700    0.0000
  band No.  band energies     occupation
    340      -0.3346      1.00000
    341      -0.2847      1.00000
    342      -0.2408      1.00000
    343      -0.1904      1.00000
    344      -0.0607      1.00000
    345       0.0077      1.00000
    346       1.6421      0.00000
    347       2.0872      0.00000
    348       2.2580      0.00000
    349       3.6630      0.00000
    350       3.7832      0.00000
    351       3.9577      0.00000
 spin component 2
 k-point     1 :       0.2300    0.2700    0.0000
  band No.  band energies     occupation
    340      -0.3182      1.00000
    341      -0.2380      1.00000
    342      -0.1981      1.00000
    343      -0.1309      1.00000
    344      -0.0603      1.00000
    345       0.0306      1.00000
    346       1.6310      0.00000
    347       2.0896      0.00000
    348       2.2751      0.00000
    349       3.6386      0.00000
    350       3.7865      0.00000
    351       3.9802      0.00000
```

The mean potential at the atoms differs from the perfect cell's so that −0.044 eV is added to each, and the perfect cell's highest filled level, −0.026 eV, is taken away. The shares are from VASP's projections on the atoms.

| Spin | Band | Level (eV) | Filling | Atoms spanned | Largest shares |
|---|---|---|---|---|---|
| up | 345 | −0.01 | 1.00 | 32.3 | Mn3 8%, Br37 5%, Pb76 4% |
| up | 346 | 1.62 | 0.00 | 3.5 | Hg75 47%, Br16 18%, Br13 17% |
| down | 345 | 0.01 | 1.00 | 32.9 | Mn2 7%, Mn4 7%, Pb80 5% |
| down | 346 | 1.61 | 0.00 | 3.5 | Hg75 46%, Br16 18%, Br13 17% |

VASP's potentials at the atoms were these, in eV.

```
       1 -79.0964       2 -78.9415       3 -78.9458       4 -78.9479       5 -68.6444
       6 -69.0883       7 -68.7929       8 -68.4625       9 -68.9479      10 -68.4852
      11 -68.6827      12 -69.4017      13 -70.1908      14 -68.3955      15 -68.5684
      16 -70.1319      17 -68.8302      18 -68.9839      19 -68.8560      20 -68.4862
      21 -69.2748      22 -68.5289      23 -68.8037      24 -68.6264      25 -68.6551
      26 -68.5154      27 -68.7012      28 -68.4498      29 -68.6101      30 -69.2853
      31 -68.7043      32 -68.3687      33 -68.9855      34 -68.5239      35 -68.6594
      36 -68.6222      37 -68.8516      38 -68.5280      39 -68.6597      40 -68.4873
      41 -68.7864      42 -69.3519      43 -69.0237      44 -68.5240      45 -69.1800
      46 -68.8556      47 -68.7728      48 -68.5543      49 -68.7160      50 -68.4291
      51 -68.5839      52 -68.4680      53 -44.0200      54 -43.7998      55 -43.8097
      56 -43.8901      57 -54.8612      58 -54.8237      59 -54.8826      60 -55.1656
      61 -54.8632      62 -54.8566      63 -54.8590      64 -54.6779      65 -54.7546
      66 -54.9525      67 -54.8572      68 -54.9277      69 -54.8135      70 -54.7615
      71 -54.7836      72 -54.7926      73 -47.4059      74 -47.5152      75 -48.5783
      76-102.0664      77-102.5348      78-102.1399      79-102.1517      80-102.4322
      81-102.3492
```

The point-charge model gives +0.510 eV for the images. Beyond 7.99 Å the 29 far atoms' potentials differ from the model's by −0.055 V, with a scatter of 0.061 V. So E_corr = 0.510 − (+2)(−0.055) = +0.620 eV.

E_defect − E_perfect = −1752.4683 − (−1702.6288) = −49.840 eV.

With the second sampling of k the same atoms gave this.

```
   1 F= -.17524921E+04 E0= -.17524921E+04  d E =-.332757E-11  mag=     0.0000
```

There the difference is −1752.4921 − (−1702.6527) = −49.839 eV. The error bar is √(0.000² + 0.122² + 0.002²), which is rounded to 0.12 eV.

Against the pure elements, with E_F = 0, E_f = −49.840 + (0.620) − (−49.055) + (+2)(0.128) = 0.09 ± 0.12 eV. It becomes 0.09 − (−1.46) = 1.55 eV when Br-rich and 0.09 − (−0.14) = 0.23 eV when Br-poor.

##### Charge +1

VASP printed this energy after each step of the relaxation, in eV, and then these last iterations.

```
   1 F= -.17504157E+04 E0= -.17504121E+04  d E =-.718387E-02  mag=    -0.6567
   1 F= -.17508282E+04 E0= -.17508271E+04  d E =-.175083E+04  mag=    -0.9416
   2 F= -.17510967E+04 E0= -.17510967E+04  d E =-.175110E+04  mag=    -0.9862
   3 F= -.17512303E+04 E0= -.17512303E+04  d E =-.175123E+04  mag=    -0.9905
   4 F= -.17513125E+04 E0= -.17513125E+04  d E =-.175131E+04  mag=    -1.0016
   5 F= -.17513707E+04 E0= -.17513707E+04  d E =-.175137E+04  mag=    -1.0001
   6 F= -.17513944E+04 E0= -.17513944E+04  d E =-.175139E+04  mag=    -1.0061
   7 F= -.17514103E+04 E0= -.17514103E+04  d E =-.175141E+04  mag=    -0.9980
   8 F= -.17514253E+04 E0= -.17514253E+04  d E =-.175143E+04  mag=    -0.9978
   9 F= -.17514393E+04 E0= -.17514393E+04  d E =-.175144E+04  mag=    -0.9998
  10 F= -.17514416E+04 E0= -.17514416E+04  d E =-.175144E+04  mag=    -1.0017
  11 F= -.17514488E+04 E0= -.17514488E+04  d E =-.175145E+04  mag=    -0.9993
  12 F= -.17514515E+04 E0= -.17514515E+04  d E =-.175145E+04  mag=    -0.9996
  13 F= -.17514607E+04 E0= -.17514607E+04  d E =-.175146E+04  mag=    -1.0004
  14 F= -.17514626E+04 E0= -.17514626E+04  d E =-.175146E+04  mag=    -0.9986
  15 F= -.17514643E+04 E0= -.17514643E+04  d E =-.175146E+04  mag=    -0.9993
  16 F= -.17514673E+04 E0= -.17514673E+04  d E =-.175147E+04  mag=    -0.9981
  17 F= -.17514619E+04 E0= -.17514619E+04  d E =-.175146E+04  mag=    -0.9994
  18 F= -.17514686E+04 E0= -.17514686E+04  d E =-.175147E+04  mag=    -0.9995
   1 F= -.17514698E+04 E0= -.17514698E+04  d E =-.154792E-25  mag=    -1.0000

       N       E                     dE             d eps       ncg     rms          rms(c)
...
DAV:   4    -0.175146551260E+04    0.77702E-01   -0.57708E-01  1500   0.132E+00    0.664E-01
DAV:   5    -0.175147354309E+04   -0.80305E-02   -0.10119E-01  1695   0.612E-01    0.777E-01
DAV:   6    -0.175147355368E+04   -0.10590E-04   -0.14000E-02  1590   0.253E-01    0.348E-01
DAV:   7    -0.175147015866E+04    0.33950E-02   -0.10634E-02  1560   0.233E-01    0.204E-01
DAV:   8    -0.175146989049E+04    0.26817E-03   -0.43374E-03  1725   0.113E-01    0.883E-02
DAV:   9    -0.175146978133E+04    0.10916E-03   -0.66807E-04  1230   0.449E-02
   1 F= -.17514698E+04 E0= -.17514698E+04  d E =-.154792E-25  mag=    -1.0000

  free  energy   TOTEN  =     -1751.46978133 eV
  energy  without entropy=    -1751.46978133  energy(sigma->0) =    -1751.46978133
```

It has 1 electron more than the nominal charges would give. It started from PET-MAD's structure, with the bonds round one or two ions bent to hold the extra charge, slightly shaken. In 20 steps F fell by 1.05 eV, E0 ended at −1751.4698 eV, and the largest force ended at 0.029 eV/Å. The cell's moment is −1.00 μB, against 0.00 without the defect. The relaxation and the second sampling of k took 52 min of wall time on 60 CPU cores.

Its atoms are Mn 1 to 4, Br 5 to 52, Sr 53 to 56, Cs 57 to 72, Hg 73 to 75 and Pb 76 to 81. These are the relaxed atoms nearest to the defect, and any others that moved far, with the moments that VASP found in their spheres.

| Atom | From the defect (Å) | Offset x, y, z (Å) | Moved (Å) | Moment (μB) |
|---|---|---|---|---|
| Hg75 (the defect's) | 0.00 | 0.00 0.00 0.00 |  | −0.35 |
| Br16 | 2.85 | 1.07 −2.60 −0.46 | 0.21 | −0.11 |
| Br13 | 3.04 | 0.44 2.29 1.95 | 0.26 | −0.07 |
| Br12 | 3.05 | 2.50 1.39 −1.05 | 0.24 | −0.05 |
| Br42 | 3.20 | −1.69 −1.27 2.40 | 0.28 | −0.05 |
| Cs66 | 3.45 | −2.44 1.87 −1.56 | 1.02 | −0.01 |
| Br38 | 3.67 | −0.32 −0.17 −3.65 | 0.26 | −0.01 |
| Cs60 | 3.76 | 2.57 −0.95 2.59 | 0.39 | 0.00 |
| Br44 | 3.78 | −3.06 −1.70 −1.43 | 0.25 | −0.01 |
| Sr53 | 3.84 | 2.38 −1.12 −2.80 | 0.12 | 0.00 |
| Pb81 | 3.98 | −1.76 −3.53 0.55 | 0.10 | 0.00 |
| Mn1 | 4.35 | 2.30 3.65 0.50 | 0.03 | 4.57 |
| Pb77 | 4.40 | −1.73 1.33 3.82 | 0.04 | 0.00 |
| Br11 | 4.67 | 0.30 4.53 −1.07 | 0.20 | 0.01 |

These pairs are much closer than any of their kind in the perfect crystal: Cs–Hg at 3.45 Å, Cs–Hg at 3.76 Å and Sr–Hg at 3.84 Å.

VASP's levels round the last filled one were these, in eV.

```
 spin component 1
 k-point     1 :       0.2300    0.2700    0.0000
  band No.  band energies     occupation
    340      -0.3501      1.00000
    341      -0.3103      1.00000
    342      -0.2645      1.00000
    343      -0.1829      1.00000
    344      -0.0765      1.00000
    345       0.0035      1.00000
    346       1.1188      0.00000
    347       2.0466      0.00000
    348       2.2225      0.00000
    349       3.7119      0.00000
    350       3.8020      0.00000
    351       4.0154      0.00000
 spin component 2
 k-point     1 :       0.2300    0.2700    0.0000
  band No.  band energies     occupation
    341      -0.2681      1.00000
    342      -0.2210      1.00000
    343      -0.1588      1.00000
    344      -0.0938      1.00000
    345       0.0236      1.00000
    346       0.5039      1.00000
    347       2.0432      0.00000
    348       2.2303      0.00000
    349       3.7062      0.00000
    350       3.7927      0.00000
    351       3.9905      0.00000
    352       4.0668      0.00000
```

The mean potential at the atoms differs from the perfect cell's so that −0.046 eV is added to each, and the perfect cell's highest filled level, −0.026 eV, is taken away. The shares are from VASP's projections on the atoms.

| Spin | Band | Level (eV) | Filling | Atoms spanned | Largest shares |
|---|---|---|---|---|---|
| up | 345 | −0.02 | 1.00 | 34.3 | Mn3 7%, Pb80 5%, Br37 4% |
| up | 346 | 1.10 | 0.00 | 3.2 | Hg75 51%, Br16 15%, Br13 11% |
| down | 346 | 0.48 | 1.00 | 3.9 | Hg75 45%, Br16 14%, Br13 11% |
| down | 347 | 2.02 | 0.00 | 10 | Hg74 23%, Hg73 18%, Br30 5% |

VASP's potentials at the atoms were these, in eV.

```
       1 -79.0401       2 -78.9709       3 -78.9843       4 -78.9507       5 -68.6973
       6 -69.1908       7 -68.7209       8 -68.5368       9 -68.9927      10 -68.5586
      11 -68.7121      12 -69.0063      13 -69.2225      14 -68.4482      15 -68.6091
      16 -69.2434      17 -68.8302      18 -69.0005      19 -68.8699      20 -68.4966
      21 -69.2843      22 -68.5131      23 -68.8175      24 -68.6406      25 -68.6963
      26 -68.5626      27 -68.6678      28 -68.4942      29 -68.6506      30 -69.3463
      31 -68.7611      32 -68.4502      33 -69.0237      34 -68.5155      35 -68.7139
      36 -68.6632      37 -68.8595      38 -68.5916      39 -68.6501      40 -68.5101
      41 -68.8307      42 -69.2113      43 -68.8873      44 -68.5851      45 -69.2308
      46 -68.7275      47 -68.8130      48 -68.6061      49 -68.7115      50 -68.4705
      51 -68.6073      52 -68.5352      53 -43.9739      54 -43.8461      55 -43.8912
      56 -43.9012      57 -54.8930      58 -54.8587      59 -55.0052      60 -55.0970
      61 -54.8800      62 -54.8609      63 -54.8739      64 -54.8233      65 -54.8779
      66 -54.8423      67 -54.9395      68 -54.9855      69 -54.9419      70 -54.8617
      71 -54.8347      72 -54.8736      73 -47.4693      74 -47.5564      75 -47.1366
      76-102.1308      77-102.4947      78-102.1593      79-102.2215      80-102.4310
      81-102.3240
```

The point-charge model gives +0.127 eV for the images. Beyond 7.99 Å the 27 far atoms' potentials differ from the model's by −0.054 V, with a scatter of 0.035 V. So E_corr = 0.127 − (+1)(−0.054) = +0.181 eV.

E_defect − E_perfect = −1751.4698 − (−1702.6288) = −48.841 eV.

With the second sampling of k the same atoms gave this.

```
   1 F= -.17514900E+04 E0= -.17514900E+04  d E =-.258587E-18  mag=    -0.9999
```

There the difference is −1751.4900 − (−1702.6527) = −48.837 eV. The error bar is √(0.004² + 0.035² + 0.001²), which is rounded to 0.04 eV.

Against the pure elements, with E_F = 0, E_f = −48.841 + (0.181) − (−49.055) + (+1)(0.128) = 0.52 ± 0.04 eV. It becomes 0.52 − (−1.46) = 1.98 eV when Br-rich and 0.52 − (−0.14) = 0.66 eV when Br-poor.

##### Charge 0

VASP printed this energy after each step of the relaxation, in eV, and then these last iterations.

```
   1 F= -.17500356E+04 E0= -.17500356E+04  d E =-.142043E-45  mag=     0.0000
   1 F= -.17506683E+04 E0= -.17506683E+04  d E =-.175067E+04  mag=     0.0003
   2 F= -.17507670E+04 E0= -.17507670E+04  d E =-.175077E+04  mag=     0.0003
   3 F= -.17507931E+04 E0= -.17507931E+04  d E =-.175079E+04  mag=    -0.0001
   4 F= -.17508044E+04 E0= -.17508044E+04  d E =-.175080E+04  mag=     0.0001
   5 F= -.17507995E+04 E0= -.17507995E+04  d E =-.175080E+04  mag=     0.0000
   6 F= -.17508100E+04 E0= -.17508100E+04  d E =-.175081E+04  mag=     0.0000
   7 F= -.17508101E+04 E0= -.17508101E+04  d E =-.175081E+04  mag=     0.0001
   8 F= -.17508116E+04 E0= -.17508116E+04  d E =-.175081E+04  mag=     0.0000
   9 F= -.17508152E+04 E0= -.17508152E+04  d E =-.175082E+04  mag=     0.0002
  10 F= -.17508161E+04 E0= -.17508161E+04  d E =-.175082E+04  mag=    -0.0002
  11 F= -.17508160E+04 E0= -.17508160E+04  d E =-.175082E+04  mag=    -0.0000
  12 F= -.17508175E+04 E0= -.17508175E+04  d E =-.175082E+04  mag=     0.0000
   1 F= -.17508185E+04 E0= -.17508185E+04  d E =-.156158E-18  mag=    -0.0000

       N       E                     dE             d eps       ncg     rms          rms(c)
...
DAV:   4    -0.175080365523E+04    0.13862E+00   -0.10913E+00  1485   0.192E+00    0.947E-01
DAV:   5    -0.175082139542E+04   -0.17740E-01   -0.17345E-01  1710   0.848E-01    0.108E+00
DAV:   6    -0.175082408355E+04   -0.26881E-02   -0.17638E-02  1650   0.281E-01    0.586E-01
DAV:   7    -0.175081854161E+04    0.55419E-02   -0.17501E-02  1500   0.333E-01    0.290E-01
DAV:   8    -0.175081855246E+04   -0.10856E-04   -0.62443E-03  1935   0.141E-01    0.982E-02
DAV:   9    -0.175081849668E+04    0.55781E-04   -0.90865E-04  1335   0.514E-02
   1 F= -.17508185E+04 E0= -.17508185E+04  d E =-.156158E-18  mag=    -0.0000

  free  energy   TOTEN  =     -1750.81849668 eV
  energy  without entropy=    -1750.81849668  energy(sigma->0) =    -1750.81849668
```

It has 2 electrons more than the nominal charges would give. It started from PET-MAD's structure, with the bonds round one or two ions bent to hold the extra charge, slightly shaken. In 14 steps F fell by 0.78 eV, E0 ended at −1750.8185 eV, and the largest force ended at 0.037 eV/Å. The cell's moment is 0.00 μB, against 0.00 without the defect. The relaxation and the second sampling of k took 23 min of wall time on 60 CPU cores.

Its atoms are Mn 1 to 4, Br 5 to 52, Sr 53 to 56, Cs 57 to 72, Hg 73 to 75 and Pb 76 to 81. These are the relaxed atoms nearest to the defect, and any others that moved far, with the moments that VASP found in their spheres.

| Atom | From the defect (Å) | Offset x, y, z (Å) | Moved (Å) | Moment (μB) |
|---|---|---|---|---|
| Hg75 (the defect's) | 0.00 | 0.00 0.00 0.00 |  | 0.00 |
| Br16 | 3.29 | 1.47 −2.64 −1.31 | 0.18 | 0.00 |
| Br42 | 3.40 | −2.10 −1.52 2.21 | 1.31 | 0.00 |
| Br13 | 3.41 | 0.98 2.87 1.57 | 0.31 | 0.01 |
| Pb77 | 3.43 | −1.25 1.26 2.93 | 0.27 | 0.00 |
| Cs66 | 3.45 | −1.78 1.92 −2.24 | 0.81 | 0.00 |
| Pb81 | 3.45 | −1.30 −3.20 −0.07 | 0.20 | 0.00 |
| Br12 | 3.57 | 2.78 1.53 −1.63 | 0.11 | 0.01 |
| Cs60 | 3.61 | 3.12 −0.75 1.67 | 0.36 | 0.00 |
| Br44 | 3.80 | −2.63 −1.61 −2.23 | 0.16 | 0.00 |
| Br41 | 4.34 | −3.31 2.55 1.19 | 0.23 | 0.01 |
| Sr53 | 4.48 | 2.76 −0.94 −3.40 | 0.08 | 0.00 |
| Br38 | 4.55 | 0.13 −0.12 −4.55 | 0.06 | 0.00 |
| Mn1 | 4.70 | 2.74 3.81 −0.19 | 0.06 | 4.57 |
| Br46 | 5.84 | −3.87 −4.32 0.68 | 0.34 | 0.00 |

These pairs are much closer than any of their kind in the perfect crystal: Pb–Hg at 3.43 Å, Cs–Hg at 3.45 Å, Pb–Hg at 3.45 Å and Cs–Hg at 3.61 Å.

VASP's levels round the last filled one were these, in eV.

```
 spin component 1
 k-point     1 :       0.2300    0.2700    0.0000
  band No.  band energies     occupation
    341      -0.3042      1.00000
    342      -0.2438      1.00000
    343      -0.1788      1.00000
    344      -0.1145      1.00000
    345      -0.0208      1.00000
    346       0.1575      1.00000
    347       1.9977      0.00000
    348       2.2130      0.00000
    349       3.4332      0.00000
    350       3.7330      0.00000
    351       3.8654      0.00000
    352       4.0216      0.00000
 spin component 2
 k-point     1 :       0.2300    0.2700    0.0000
  band No.  band energies     occupation
    341      -0.2805      1.00000
    342      -0.2528      1.00000
    343      -0.1921      1.00000
    344      -0.1613      1.00000
    345      -0.0231      1.00000
    346       0.1362      1.00000
    347       1.9968      0.00000
    348       2.2137      0.00000
    349       3.4336      0.00000
    350       3.7287      0.00000
    351       3.8849      0.00000
    352       4.0042      0.00000
```

The mean potential at the atoms differs from the perfect cell's so that −0.053 eV is added to each, and the perfect cell's highest filled level, −0.026 eV, is taken away. The shares are from VASP's projections on the atoms.

| Spin | Band | Level (eV) | Filling | Atoms spanned | Largest shares |
|---|---|---|---|---|---|
| up | 346 | 0.13 | 1.00 | 5.5 | Hg75 33%, Br16 15%, Br42 15% |
| up | 347 | 1.97 | 0.00 | 8.3 | Hg74 30%, Hg73 11%, Br30 7% |
| down | 346 | 0.11 | 1.00 | 5.1 | Hg75 36%, Br16 17%, Br42 14% |
| down | 347 | 1.97 | 0.00 | 8.1 | Hg74 31%, Hg73 11%, Br21 7% |

E_defect − E_perfect = −1750.8185 − (−1702.6288) = −48.190 eV.

With the second sampling of k the same atoms gave this.

```
   1 F= -.17508342E+04 E0= -.17508342E+04  d E =-.956601E-54  mag=     0.0000
```

There the difference is −1750.8342 − (−1702.6527) = −48.181 eV. The error bar is √(0.008² + 0.001²), which is rounded to 0.01 eV.

Against the pure elements, with E_F = 0, E_f = −48.190 − (−49.055) = 0.87 ± 0.01 eV. It becomes 0.87 − (−1.46) = 2.33 eV when Br-rich and 0.87 − (−0.14) = 1.00 eV when Br-poor.

##### Charge −1

VASP printed this energy after each step of the relaxation, in eV, and then these last iterations.

```
   1 F= -.17483031E+04 E0= -.17483031E+04  d E =-.284990E-12  mag=     0.9997
   1 F= -.17488183E+04 E0= -.17488183E+04  d E =-.174882E+04  mag=     1.0000
   2 F= -.17489110E+04 E0= -.17489110E+04  d E =-.174891E+04  mag=     1.0001
   3 F= -.17489402E+04 E0= -.17489402E+04  d E =-.174894E+04  mag=     1.0000
   4 F= -.17489533E+04 E0= -.17489533E+04  d E =-.174895E+04  mag=     1.0000
   5 F= -.17489624E+04 E0= -.17489624E+04  d E =-.174896E+04  mag=     0.9999
   6 F= -.17489713E+04 E0= -.17489713E+04  d E =-.174897E+04  mag=     1.0000
   7 F= -.17489566E+04 E0= -.17489566E+04  d E =-.174896E+04  mag=     1.0000
   8 F= -.17489957E+04 E0= -.17489957E+04  d E =-.174900E+04  mag=     1.0000
   9 F= -.17490132E+04 E0= -.17490132E+04  d E =-.174901E+04  mag=     1.0000
  10 F= -.17490128E+04 E0= -.17490128E+04  d E =-.174901E+04  mag=     1.0000
  11 F= -.17490206E+04 E0= -.17490206E+04  d E =-.174902E+04  mag=     1.0000
  12 F= -.17490206E+04 E0= -.17490206E+04  d E =-.174902E+04  mag=     1.0000
  13 F= -.17490233E+04 E0= -.17490233E+04  d E =-.174902E+04  mag=     1.0000
   1 F= -.17490239E+04 E0= -.17490239E+04  d E =-.154900E-31  mag=     1.0000

       N       E                     dE             d eps       ncg     rms          rms(c)
...
DAV:   6    -0.174902767859E+04    0.10690E-02   -0.10178E-02  1650   0.232E-01    0.331E-01
DAV:   7    -0.174902500116E+04    0.26774E-02   -0.80464E-03  1575   0.193E-01    0.230E-01
DAV:   8    -0.174902433496E+04    0.66620E-03   -0.30923E-03  1800   0.112E-01    0.869E-02
DAV:   9    -0.174902414935E+04    0.18561E-03   -0.88523E-04  1305   0.537E-02    0.711E-02
DAV:  10    -0.174902398420E+04    0.16515E-03   -0.19573E-04   840   0.440E-02    0.379E-02
DAV:  11    -0.174902391340E+04    0.70798E-04   -0.46566E-04   990   0.454E-02
   1 F= -.17490239E+04 E0= -.17490239E+04  d E =-.154900E-31  mag=     1.0000

  free  energy   TOTEN  =     -1749.02391340 eV
  energy  without entropy=    -1749.02391340  energy(sigma->0) =    -1749.02391340
```

It has 3 electrons more than the nominal charges would give. It started from PET-MAD's structure, with the bonds round one or two ions bent to hold the extra charge, slightly shaken. In 15 steps F fell by 0.72 eV, E0 ended at −1749.0239 eV, and the largest force ended at 0.019 eV/Å. The cell's moment is 1.00 μB, against 0.00 without the defect. The relaxation and the second sampling of k took 50 min of wall time on 60 CPU cores.

Its atoms are Mn 1 to 4, Br 5 to 52, Sr 53 to 56, Cs 57 to 72, Hg 73 to 75 and Pb 76 to 81. These are the relaxed atoms nearest to the defect, and any others that moved far, with the moments that VASP found in their spheres.

| Atom | From the defect (Å) | Offset x, y, z (Å) | Moved (Å) | Moment (μB) |
|---|---|---|---|---|
| Hg75 (the defect's) | 0.00 | 0.00 0.00 0.00 |  | 0.00 |
| Br16 | 3.31 | 1.52 −2.67 −1.23 | 0.18 | 0.00 |
| Br13 | 3.42 | 1.04 2.79 1.68 | 0.36 | 0.01 |
| Br42 | 3.43 | −2.05 −1.55 2.26 | 1.28 | 0.00 |
| Pb77 | 3.46 | −1.23 1.23 2.99 | 0.24 | 0.00 |
| Cs66 | 3.46 | −1.80 1.93 −2.24 | 0.89 | 0.00 |
| Pb81 | 3.49 | −1.27 −3.25 −0.04 | 0.19 | 0.00 |
| Br12 | 3.57 | 2.91 1.41 −1.53 | 0.23 | 0.02 |
| Cs60 | 3.66 | 3.13 −0.79 1.72 | 0.35 | 0.00 |
| Br44 | 3.76 | −2.60 −1.63 −2.17 | 0.18 | 0.00 |
| Br41 | 4.32 | −3.31 2.48 1.25 | 0.22 | 0.01 |
| Br38 | 4.46 | 0.16 −0.15 −4.46 | 0.11 | 0.00 |
| Sr53 | 4.47 | 2.78 −1.00 −3.35 | 0.08 | 0.00 |
| Mn1 | 4.65 | 2.79 3.72 −0.12 | 0.07 | 4.58 |
| Br46 | 5.86 | −3.85 −4.36 0.73 | 0.32 | 0.00 |
| Hg74 | 7.05 | −1.19 6.04 −3.44 | 0.04 | 0.32 |

These pairs are much closer than any of their kind in the perfect crystal: Pb–Hg at 3.46 Å, Cs–Hg at 3.46 Å, Pb–Hg at 3.49 Å and Cs–Hg at 3.66 Å.

VASP's levels round the last filled one were these, in eV.

```
 spin component 1
 k-point     1 :       0.2300    0.2700    0.0000
  band No.  band energies     occupation
    342      -0.2215      1.00000
    343      -0.1497      1.00000
    344      -0.0747      1.00000
    345       0.0764      1.00000
    346       0.1248      1.00000
    347       1.5721      1.00000
    348       2.1426      0.00000
    349       3.4562      0.00000
    350       3.7370      0.00000
    351       3.8854      0.00000
    352       4.0536      0.00000
    353       4.1212      0.00000
 spin component 2
 k-point     1 :       0.2300    0.2700    0.0000
  band No.  band energies     occupation
    341      -0.2666      1.00000
    342      -0.2105      1.00000
    343      -0.1595      1.00000
    344      -0.0883      1.00000
    345       0.0823      1.00000
    346       0.1097      1.00000
    347       1.9500      0.00000
    348       2.2003      0.00000
    349       3.4624      0.00000
    350       3.7466      0.00000
    351       3.9203      0.00000
    352       4.0442      0.00000
```

The mean potential at the atoms differs from the perfect cell's so that −0.080 eV is added to each, and the perfect cell's highest filled level, −0.026 eV, is taken away. The shares are from VASP's projections on the atoms.

| Spin | Band | Level (eV) | Filling | Atoms spanned | Largest shares |
|---|---|---|---|---|---|
| up | 347 | 1.52 | 1.00 | 5.2 | Hg74 41%, Br21 8%, Br30 8% |
| up | 348 | 2.09 | 0.00 | 5.3 | Hg73 41%, Br45 7%, Br6 7% |
| down | 346 | 0.06 | 1.00 | 20.3 | Hg75 15%, Br16 8%, Br42 6% |
| down | 347 | 1.90 | 0.00 | 6.9 | Hg74 34%, Hg73 10%, Br21 6% |

VASP's potentials at the atoms were these, in eV.

```
       1 -78.8700       2 -78.9681       3 -78.9906       4 -78.8979       5 -68.8041
       6 -69.0722       7 -68.7566       8 -68.5634       9 -68.8309      10 -68.6300
      11 -68.5706      12 -68.6554      13 -68.6925      14 -68.5873      15 -68.7160
      16 -68.5054      17 -68.8975      18 -68.9787      19 -68.9699      20 -68.5230
      21 -68.8980      22 -68.5475      23 -68.8615      24 -68.7138      25 -68.7029
      26 -68.5840      27 -68.5492      28 -68.5756      29 -68.6275      30 -68.9641
      31 -68.6770      32 -68.5848      33 -68.9710      34 -68.5681      35 -68.8053
      36 -68.7309      37 -68.9605      38 -68.5654      39 -68.6136      40 -68.5644
      41 -68.8737      42 -68.8258      43 -68.7444      44 -68.6056      45 -69.0186
      46 -68.5464      47 -68.9160      48 -68.6413      49 -68.7353      50 -68.5204
      51 -68.6618      52 -68.6067      53 -43.8784      54 -43.8969      55 -43.9377
      56 -43.9050      57 -54.9635      58 -54.9976      59 -55.0593      60 -55.1757
      61 -54.9873      62 -54.8094      63 -54.8377      64 -54.9843      65 -54.9802
      66 -54.8869      67 -55.0398      68 -55.0195      69 -55.0299      70 -55.0042
      71 -54.8441      72 -54.9839      73 -47.4137      74 -46.5354      75 -46.4465
      76-102.2313      77-102.5132      78-101.9941      79-102.0541      80-102.3565
      81-102.2740
```

The point-charge model gives +0.127 eV for the images. Beyond 7.99 Å the 25 far atoms' potentials differ from the model's by −0.110 V, with a scatter of 0.105 V. So E_corr = 0.127 − (−1)(−0.110) = +0.018 eV.

E_defect − E_perfect = −1749.0239 − (−1702.6288) = −46.395 eV.

With the second sampling of k the same atoms gave this.

```
   1 F= -.17490172E+04 E0= -.17490172E+04  d E =-.665623E-64  mag=     1.0000
```

There the difference is −1749.0172 − (−1702.6527) = −46.364 eV. The error bar is √(0.031² + 0.105² + 0.001²), which is rounded to 0.11 eV.

Against the pure elements, with E_F = 0, E_f = −46.395 + (0.018) − (−49.055) + (−1)(0.128) = 2.55 ± 0.11 eV. It becomes 2.55 − (−1.46) = 4.01 eV when Br-rich and 2.55 − (−0.14) = 2.69 eV when Br-poor.

##### Its transition levels

Its lowest states cross where E_F = (0.87 − (0.09))/2 = 0.39 eV, from +2 to 0 and E_F = (2.55 − (0.87))/1 = 1.68 eV, from 0 to −1.

#### The Hg-on-Cs antisite, on site Cs3

##### Charge +1

VASP printed this energy after each step of the relaxation, in eV, and then these last iterations.

```
   1 F= -.17218856E+04 E0= -.17218850E+04  d E =-.115695E-02  mag=    -0.0000
   1 F= -.17219699E+04 E0= -.17219698E+04  d E =-.172197E+04  mag=     0.0000
   2 F= -.17220619E+04 E0= -.17220619E+04  d E =-.172206E+04  mag=     0.0000
   3 F= -.17220884E+04 E0= -.17220883E+04  d E =-.172209E+04  mag=    -0.0000
   4 F= -.17221647E+04 E0= -.17221646E+04  d E =-.172216E+04  mag=    -0.0000
   5 F= -.17222245E+04 E0= -.17222242E+04  d E =-.172222E+04  mag=    -0.0000
   6 F= -.17223152E+04 E0= -.17223151E+04  d E =-.172232E+04  mag=    -0.0000
   7 F= -.17224067E+04 E0= -.17224067E+04  d E =-.172241E+04  mag=    -0.0000
   8 F= -.17224663E+04 E0= -.17224663E+04  d E =-.172247E+04  mag=    -0.0000
   9 F= -.17225263E+04 E0= -.17225263E+04  d E =-.172253E+04  mag=    -0.0000
  10 F= -.17225968E+04 E0= -.17225968E+04  d E =-.172260E+04  mag=    -0.0000
  11 F= -.17227220E+04 E0= -.17227220E+04  d E =-.172272E+04  mag=     0.0000
  12 F= -.17228373E+04 E0= -.17228373E+04  d E =-.172284E+04  mag=     0.0000
  13 F= -.17228992E+04 E0= -.17228992E+04  d E =-.172290E+04  mag=     0.0000
  14 F= -.17229389E+04 E0= -.17229389E+04  d E =-.172294E+04  mag=     0.0000
   1 F= -.17229390E+04 E0= -.17229390E+04  d E =-.253912E-25  mag=     0.0000
   1 F= -.17229390E+04 E0= -.17229390E+04  d E =-.126575E-41  mag=     0.0000
   1 F= -.17229855E+04 E0= -.17229855E+04  d E =-.172299E+04  mag=     0.0000
   2 F= -.17230514E+04 E0= -.17230514E+04  d E =-.172305E+04  mag=    -0.0000
   3 F= -.17231300E+04 E0= -.17231300E+04  d E =-.172313E+04  mag=    -0.0000
   4 F= -.17231884E+04 E0= -.17231884E+04  d E =-.172319E+04  mag=    -0.0000
   5 F= -.17232478E+04 E0= -.17232478E+04  d E =-.172325E+04  mag=    -0.0000
   6 F= -.17232924E+04 E0= -.17232924E+04  d E =-.172329E+04  mag=     0.0000
   7 F= -.17233166E+04 E0= -.17233166E+04  d E =-.172332E+04  mag=     0.0000
   8 F= -.17233355E+04 E0= -.17233355E+04  d E =-.172334E+04  mag=     0.0000
   9 F= -.17233502E+04 E0= -.17233502E+04  d E =-.172335E+04  mag=    -0.0000
  10 F= -.17233557E+04 E0= -.17233557E+04  d E =-.172336E+04  mag=    -0.0000
  11 F= -.17233594E+04 E0= -.17233594E+04  d E =-.172336E+04  mag=    -0.0000
  12 F= -.17233627E+04 E0= -.17233627E+04  d E =-.172336E+04  mag=    -0.0000
  13 F= -.17233697E+04 E0= -.17233697E+04  d E =-.172337E+04  mag=    -0.0000
  14 F= -.17233700E+04 E0= -.17233700E+04  d E =-.172337E+04  mag=     0.0000
  15 F= -.17233723E+04 E0= -.17233723E+04  d E =-.172337E+04  mag=     0.0000
  16 F= -.17233743E+04 E0= -.17233743E+04  d E =-.172337E+04  mag=     0.0000
  17 F= -.17233758E+04 E0= -.17233758E+04  d E =-.172338E+04  mag=     0.0000
  18 F= -.17233753E+04 E0= -.17233753E+04  d E =-.172338E+04  mag=     0.0000
  19 F= -.17233786E+04 E0= -.17233786E+04  d E =-.172338E+04  mag=     0.0000
   1 F= -.17233785E+04 E0= -.17233785E+04  d E =-.122046E-11  mag=     0.0000

       N       E                     dE             d eps       ncg     rms          rms(c)
...
DAV:   5    -0.172338798127E+04   -0.14883E-01   -0.19556E-01  1725   0.819E-01    0.105E+00
DAV:   6    -0.172338700573E+04    0.97554E-03   -0.18110E-02  1665   0.285E-01    0.551E-01
DAV:   7    -0.172337993897E+04    0.70668E-02   -0.13647E-02  1590   0.278E-01    0.275E-01
DAV:   8    -0.172337861731E+04    0.13217E-02   -0.86245E-03  1770   0.181E-01    0.162E-01
DAV:   9    -0.172337859057E+04    0.26742E-04   -0.28490E-03  1470   0.835E-02    0.149E-01
DAV:  10    -0.172337846723E+04    0.12334E-03   -0.27910E-04   990   0.429E-02
   1 F= -.17233785E+04 E0= -.17233785E+04  d E =-.122046E-11  mag=     0.0000

  free  energy   TOTEN  =     -1723.37846723 eV
  energy  without entropy=    -1723.37846723  energy(sigma->0) =    -1723.37846723
```

At this charge every ion could keep its nominal one. It started from the perfect crystal's positions, slightly shaken. In 37 steps F fell by 1.49 eV, E0 ended at −1723.3785 eV, and the largest force ended at 0.057 eV/Å. The cell's moment is 0.00 μB, against 0.00 without the defect. The last 21 of those steps, a run of their own, and the second sampling of k took 20 min of wall time on 60 CPU cores.

Its atoms are Mn 1 to 4, Br 5 to 52, Sr 53 to 56, Cs 57 to 71, Hg 72 to 74 and Pb 75 to 80. These are the relaxed atoms nearest to the defect, and any others that moved far, with the moments that VASP found in their spheres.

| Atom | From the defect (Å) | Offset x, y, z (Å) | Moved (Å) | Moment (μB) |
|---|---|---|---|---|
| Hg73 (the defect's) | 0.00 | 0.00 0.00 0.00 | 2.02 | 0.00 |
| Br52 | 2.51 | −1.76 0.75 −1.62 | 1.53 | 0.00 |
| Br34 | 2.51 | 1.80 −0.99 1.45 | 1.29 | 0.00 |
| Br32 | 2.98 | 1.73 2.33 −0.68 | 1.25 | 0.00 |
| Br38 | 2.99 | −1.85 0.18 2.34 | 1.20 | 0.00 |
| Sr53 | 4.28 | 0.00 −1.53 4.00 | 0.24 | 0.00 |
| Sr54 | 4.32 | −0.13 3.22 −2.87 | 0.16 | 0.00 |
| Cs71 | 4.36 | −0.05 3.62 2.44 | 0.09 | 0.00 |
| Pb78 | 4.37 | −4.22 0.99 0.51 | 0.19 | 0.00 |
| Pb75 | 4.39 | 4.24 0.96 0.59 | 0.30 | 0.00 |
| Br9 | 4.63 | 4.27 −1.00 −1.50 | 0.66 | 0.00 |
| Br39 | 4.64 | −0.34 −4.00 2.33 | 0.41 | −0.01 |
| Br51 | 4.85 | 0.26 0.90 −4.76 | 0.50 | 0.01 |
| Br33 | 4.86 | −4.53 −1.68 −0.51 | 0.80 | 0.00 |
| Br30 | 5.70 | −3.91 3.59 2.08 | 0.32 | 0.00 |
| Cs65 | 6.27 | 3.97 0.52 −4.82 | 0.30 | 0.00 |
| Br10 | 6.88 | −6.58 0.45 1.98 | 0.40 | 0.00 |
| Br50 | 7.24 | 5.02 3.77 −3.61 | 0.43 | 0.00 |
| Br44 | 7.31 | −5.14 −2.08 4.76 | 0.35 | 0.00 |

VASP's levels round the last filled one were these, in eV.

```
 spin component 1
 k-point     1 :       0.2300    0.2700    0.0000
  band No.  band energies     occupation
    336      -0.4664      1.00000
    337      -0.3785      1.00000
    338      -0.3577      1.00000
    339      -0.2816      1.00000
    340      -0.1870      1.00000
    341      -0.0832      1.00000
    342       1.9784      0.00000
    343       2.0257      0.00000
    344       2.1799      0.00000
    345       3.6609      0.00000
    346       3.7693      0.00000
    347       3.8515      0.00000
 spin component 2
 k-point     1 :       0.2300    0.2700    0.0000
  band No.  band energies     occupation
    336      -0.5031      1.00000
    337      -0.4505      1.00000
    338      -0.3667      1.00000
    339      -0.2606      1.00000
    340      -0.1797      1.00000
    341      -0.0610      1.00000
    342       1.9766      0.00000
    343       2.0260      0.00000
    344       2.1821      0.00000
    345       3.6590      0.00000
    346       3.7582      0.00000
    347       3.8337      0.00000
```

The mean potential at the atoms differs from the perfect cell's so that +0.057 eV is added to each, and the perfect cell's highest filled level, −0.026 eV, is taken away. The shares are from VASP's projections on the atoms.

| Spin | Band | Level (eV) | Filling | Atoms spanned | Largest shares |
|---|---|---|---|---|---|
| up | 341 | 0.00 | 1.00 | 23.1 | Mn3 11%, Mn1 8%, Br41 6% |
| up | 342 | 2.06 | 0.00 | 11.2 | Hg72 21%, Hg74 18%, Br45 4% |
| down | 341 | 0.02 | 1.00 | 25.4 | Mn4 10%, Mn2 7%, Br47 5% |
| down | 342 | 2.06 | 0.00 | 11.5 | Hg72 20%, Hg74 18%, Br45 4% |

VASP's potentials at the atoms were these, in eV.

```
       1 -79.0295       2 -79.0300       3 -79.0037       4 -79.0009       5 -68.7794
       6 -69.2597       7 -68.7736       8 -68.8533       9 -69.0277      10 -68.9213
      11 -68.7750      12 -68.6798      13 -68.7857      14 -68.9204      15 -68.6417
      16 -68.6967      17 -68.8431      18 -68.9707      19 -68.7935      20 -68.7119
      21 -69.2228      22 -68.6823      23 -68.8373      24 -68.6466      25 -68.7506
      26 -68.6852      27 -68.6483      28 -68.9677      29 -68.7384      30 -69.1972
      31 -68.7823      32 -69.2088      33 -69.0208      34 -70.1850      35 -68.7494
      36 -68.6041      37 -68.7439      38 -69.2300      39 -68.5875      40 -68.6006
      41 -68.7730      42 -68.9761      43 -68.7539      44 -68.7148      45 -69.2521
      46 -68.6250      47 -68.7817      48 -68.6120      49 -68.7702      50 -68.7225
      51 -68.5760      52 -70.1433      53 -44.2553      54 -44.2739      55 -44.1226
      56 -44.0929      57 -54.9556      58 -54.9598      59 -54.9716      60 -54.8993
      61 -54.9642      62 -54.9099      63 -54.8571      64 -54.7726      65 -54.7939
      66 -55.0298      67 -54.9305      68 -54.8091      69 -55.0359      70 -54.9209
      71 -55.0589      72 -47.5337      73 -48.3525      74 -47.5112      75-102.5754
      76-102.4881      77-102.3553      78-102.5349      79-102.5013      80-102.3214
```

The point-charge model gives +0.127 eV for the images. Beyond 7.99 Å the 22 far atoms' potentials differ from the model's by +0.004 V, with a scatter of 0.101 V. So E_corr = 0.127 − (+1)(0.004) = +0.123 eV.

E_defect − E_perfect = −1723.3785 − (−1702.6288) = −20.750 eV.

With the second sampling of k the same atoms gave this.

```
   1 F= -.17233977E+04 E0= -.17233977E+04  d E =-.454080E-30  mag=     0.0000
```

There the difference is −1723.3977 − (−1702.6527) = −20.745 eV. The error bar is √(0.005² + 0.101² + 0.003²), which is rounded to 0.10 eV.

Against the pure elements, with E_F = 0, E_f = −20.750 + (0.123) + (−24.561) − (−49.055) + (+1)(0.128) = 4.00 ± 0.10 eV. It becomes 4.00 + (−4.00) − (−1.46) = 1.46 eV when Br-rich and 4.00 + (−3.30) − (−0.14) = 0.83 eV when Br-poor.

##### Charge 0

VASP printed this energy after each step of the relaxation, in eV, and then these last iterations.

```
   1 F= -.17217373E+04 E0= -.17217329E+04  d E =-.882523E-02  mag=     0.5306
   1 F= -.17219396E+04 E0= -.17219387E+04  d E =-.172194E+04  mag=     0.9565
   2 F= -.17220050E+04 E0= -.17220050E+04  d E =-.172201E+04  mag=     0.9976
   3 F= -.17220906E+04 E0= -.17220906E+04  d E =-.172209E+04  mag=     0.9977
   4 F= -.17221142E+04 E0= -.17221142E+04  d E =-.172211E+04  mag=     1.0064
   5 F= -.17221908E+04 E0= -.17221908E+04  d E =-.172219E+04  mag=     0.9889
   6 F= -.17222415E+04 E0= -.17222415E+04  d E =-.172224E+04  mag=     0.9900
   7 F= -.17222763E+04 E0= -.17222763E+04  d E =-.172228E+04  mag=     0.9999
   8 F= -.17222909E+04 E0= -.17222909E+04  d E =-.172229E+04  mag=     0.9951
   9 F= -.17223060E+04 E0= -.17223060E+04  d E =-.172231E+04  mag=     1.0065
  10 F= -.17223132E+04 E0= -.17223132E+04  d E =-.172231E+04  mag=     0.9992
  11 F= -.17223192E+04 E0= -.17223192E+04  d E =-.172232E+04  mag=     0.9992
  12 F= -.17223332E+04 E0= -.17223332E+04  d E =-.172233E+04  mag=     0.9999
  13 F= -.17223527E+04 E0= -.17223527E+04  d E =-.172235E+04  mag=     1.0016
  14 F= -.17223660E+04 E0= -.17223660E+04  d E =-.172237E+04  mag=     1.0009
  15 F= -.17223756E+04 E0= -.17223756E+04  d E =-.172238E+04  mag=     0.9995
  16 F= -.17223815E+04 E0= -.17223815E+04  d E =-.172238E+04  mag=     1.0014
  17 F= -.17223778E+04 E0= -.17223778E+04  d E =-.172238E+04  mag=     1.0005
  18 F= -.17223850E+04 E0= -.17223850E+04  d E =-.172239E+04  mag=     0.9999
   1 F= -.17223857E+04 E0= -.17223857E+04  d E =-.494615E-13  mag=     1.0000
   1 F= -.17223601E+04 E0= -.17223601E+04  d E =-.203638E-48  mag=     1.0000
   1 F= -.17223857E+04 E0= -.17223857E+04  d E =-.326242E-65  mag=     1.0000

       N       E                     dE             d eps       ncg     rms          rms(c)
...
DAV:   9    -0.172239149151E+04   -0.63241E-03   -0.95878E-02  1875   0.456E-01    0.535E-01
DAV:  10    -0.172239144068E+04    0.50826E-04   -0.64106E-03  1710   0.137E-01    0.418E-01
DAV:  11    -0.172238546367E+04    0.59770E-02   -0.16475E-02  1650   0.360E-01    0.228E-01
DAV:  12    -0.172238553438E+04   -0.70704E-04   -0.13151E-02  1845   0.196E-01    0.215E-01
DAV:  13    -0.172238573014E+04   -0.19576E-03   -0.26217E-03  1440   0.809E-02    0.163E-01
DAV:  14    -0.172238569586E+04    0.34276E-04   -0.48104E-04  1155   0.659E-02
   1 F= -.17223857E+04 E0= -.17223857E+04  d E =-.326242E-65  mag=     1.0000

  free  energy   TOTEN  =     -1722.38569586 eV
  energy  without entropy=    -1722.38569586  energy(sigma->0) =    -1722.38569586
```

It has 1 electron more than the nominal charges would give. It started from PET-MAD's structure, with the bonds round one or two ions bent to hold the extra charge, slightly shaken. In 22 steps F fell by 0.65 eV, E0 ended at −1722.3857 eV, and the largest force ended at 0.039 eV/Å. The cell's moment is 1.00 μB, against 0.00 without the defect. The relaxation and the second sampling of k took 62 min of wall time on 60 CPU cores.

Its atoms are Mn 1 to 4, Br 5 to 52, Sr 53 to 56, Cs 57 to 71, Hg 72 to 74 and Pb 75 to 80. These are the relaxed atoms nearest to the defect, and any others that moved far, with the moments that VASP found in their spheres.

| Atom | From the defect (Å) | Offset x, y, z (Å) | Moved (Å) | Moment (μB) |
|---|---|---|---|---|
| Hg73 (the defect's) | 0.00 | 0.00 0.00 0.00 | 1.50 | 0.38 |
| Br52 | 2.97 | −2.20 1.82 0.80 | 0.46 | 0.08 |
| Br34 | 3.10 | 0.51 0.35 3.04 | 0.37 | 0.06 |
| Br32 | 3.22 | 1.72 2.73 −0.04 | 0.16 | 0.04 |
| Br51 | 3.28 | −0.75 1.22 −2.96 | 0.18 | 0.06 |
| Br9 | 3.48 | 3.35 −0.86 0.42 | 0.24 | 0.03 |
| Br41 | 3.63 | 1.02 −2.07 −2.81 | 0.11 | 0.04 |
| Sr54 | 3.96 | −0.89 3.68 −1.17 | 0.08 | 0.00 |
| Pb75 | 4.14 | 3.20 1.39 2.22 | 0.06 | 0.00 |
| Br37 | 4.44 | −2.76 −2.03 −2.82 | 0.13 | 0.01 |
| Cs65 | 4.52 | 3.18 1.03 −3.04 | 0.12 | 0.00 |
| Mn3 | 4.66 | −0.86 −1.04 −4.46 | 0.01 | 4.57 |
| Br43 | 4.68 | 1.05 −4.51 0.67 | 0.08 | −0.01 |
| Pb76 | 4.69 | 3.09 −3.35 −1.11 | 0.06 | 0.00 |
| Br33 | 5.37 | −5.24 −1.02 0.64 | 0.41 | 0.00 |

These pairs are much closer than any of their kind in the perfect crystal: Sr–Hg at 3.96 Å.

VASP's levels round the last filled one were these, in eV.

```
 spin component 1
 k-point     1 :       0.2300    0.2700    0.0000
  band No.  band energies     occupation
    337      -0.3825      1.00000
    338      -0.3490      1.00000
    339      -0.2926      1.00000
    340      -0.2041      1.00000
    341      -0.1005      1.00000
    342       0.3409      1.00000
    343       1.9385      0.00000
    344       2.1286      0.00000
    345       3.6352      0.00000
    346       3.7313      0.00000
    347       3.9308      0.00000
    348       4.0050      0.00000
 spin component 2
 k-point     1 :       0.2300    0.2700    0.0000
  band No.  band energies     occupation
    336      -0.4343      1.00000
    337      -0.3897      1.00000
    338      -0.3555      1.00000
    339      -0.2874      1.00000
    340      -0.1813      1.00000
    341      -0.0845      1.00000
    342       0.9889      0.00000
    343       1.9447      0.00000
    344       2.1305      0.00000
    345       3.6379      0.00000
    346       3.7372      0.00000
    347       3.9349      0.00000
```

The mean potential at the atoms differs from the perfect cell's so that +0.060 eV is added to each, and the perfect cell's highest filled level, −0.026 eV, is taken away. The shares are from VASP's projections on the atoms.

| Spin | Band | Level (eV) | Filling | Atoms spanned | Largest shares |
|---|---|---|---|---|---|
| up | 342 | 0.43 | 1.00 | 3.7 | Hg73 48%, Br52 11%, Br34 9% |
| up | 343 | 2.02 | 0.00 | 10.2 | Hg72 22%, Hg74 19%, Br45 5% |
| down | 341 | 0.00 | 1.00 | 30.9 | Mn4 8%, Mn2 7%, Br47 5% |
| down | 342 | 1.07 | 0.00 | 2.8 | Hg73 57%, Br52 11%, Br34 8% |

E_defect − E_perfect = −1722.3857 − (−1702.6288) = −19.757 eV.

With the second sampling of k the same atoms gave this.

```
   1 F= -.17224025E+04 E0= -.17224025E+04  d E =-.386308E-11  mag=     1.0000
```

There the difference is −1722.4025 − (−1702.6527) = −19.750 eV. The error bar is √(0.007² + 0.003²), which is rounded to 0.01 eV.

Against the pure elements, with E_F = 0, E_f = −19.757 + (−24.561) − (−49.055) = 4.74 ± 0.01 eV. It becomes 4.74 + (−4.00) − (−1.46) = 2.20 eV when Br-rich and 4.74 + (−3.30) − (−0.14) = 1.58 eV when Br-poor.

##### Charge −1

VASP printed this energy after each step of the relaxation, in eV, and then these last iterations.

```
   1 F= -.17214494E+04 E0= -.17214494E+04  d E =-.519395E-19  mag=    -0.0002
   1 F= -.17218553E+04 E0= -.17218553E+04  d E =-.172186E+04  mag=     0.0000
   2 F= -.17218943E+04 E0= -.17218943E+04  d E =-.172189E+04  mag=     0.0000
   3 F= -.17219154E+04 E0= -.17219154E+04  d E =-.172192E+04  mag=     0.0000
   4 F= -.17219210E+04 E0= -.17219210E+04  d E =-.172192E+04  mag=     0.0000
   5 F= -.17219223E+04 E0= -.17219223E+04  d E =-.172192E+04  mag=     0.0000
   6 F= -.17219214E+04 E0= -.17219214E+04  d E =-.172192E+04  mag=    -0.0000
   7 F= -.17219243E+04 E0= -.17219243E+04  d E =-.172192E+04  mag=     0.0000
   8 F= -.17219235E+04 E0= -.17219235E+04  d E =-.172192E+04  mag=     0.0000
   9 F= -.17219246E+04 E0= -.17219246E+04  d E =-.172192E+04  mag=     0.0000
   1 F= -.17219254E+04 E0= -.17219254E+04  d E =-.130494E-16  mag=     0.0000
   1 F= -.17218765E+04 E0= -.17218765E+04  d E =-.160796E-48  mag=    -0.0000
   1 F= -.17219240E+04 E0= -.17219240E+04  d E =-.226444E-23  mag=     0.0000

       N       E                     dE             d eps       ncg     rms          rms(c)
...
DAV:   8    -0.172198277668E+04    0.82763E-01   -0.19606E-01  1875   0.853E-01    0.105E+00
DAV:   9    -0.172194840337E+04    0.34373E-01   -0.74184E-02  2010   0.550E-01    0.713E-01
DAV:  10    -0.172192874777E+04    0.19656E-01   -0.23011E-02  1860   0.457E-01    0.460E-01
DAV:  11    -0.172192290581E+04    0.58420E-02   -0.32259E-02  1815   0.399E-01    0.394E-01
DAV:  12    -0.172192399502E+04   -0.10892E-02   -0.17003E-02  1725   0.220E-01    0.264E-01
DAV:  13    -0.172192397149E+04    0.23538E-04   -0.10934E-03  1560   0.703E-02
   1 F= -.17219240E+04 E0= -.17219240E+04  d E =-.226444E-23  mag=     0.0000

  free  energy   TOTEN  =     -1721.92397149 eV
  energy  without entropy=    -1721.92397149  energy(sigma->0) =    -1721.92397149
```

It has 2 electrons more than the nominal charges would give. It started from the perfect crystal's positions, with the bonds round one or two ions bent to hold the extra charge, slightly shaken. In 13 steps F fell by 0.47 eV, E0 ended at −1721.9240 eV, and the largest force ended at 0.052 eV/Å. The cell's moment is 0.00 μB, against 0.00 without the defect. The relaxation and the second sampling of k took 30 min of wall time on 60 CPU cores.

Its atoms are Mn 1 to 4, Br 5 to 52, Sr 53 to 56, Cs 57 to 71, Hg 72 to 74 and Pb 75 to 80. These are the relaxed atoms nearest to the defect, and any others that moved far, with the moments that VASP found in their spheres.

| Atom | From the defect (Å) | Offset x, y, z (Å) | Moved (Å) | Moment (μB) |
|---|---|---|---|---|
| Hg73 (the defect's) | 0.00 | 0.00 0.00 0.00 | 0.02 | 0.00 |
| Br52 | 3.86 | −1.38 3.51 0.81 | 0.17 | 0.00 |
| Br34 | 3.87 | 1.41 1.95 3.03 | 0.18 | 0.00 |
| Br47 | 3.94 | −1.89 −3.45 0.25 | 0.11 | −0.01 |
| Br41 | 3.95 | 1.92 −0.98 −3.32 | 0.11 | 0.01 |
| Br37 | 4.00 | −1.94 −0.96 −3.37 | 0.13 | 0.01 |
| Br43 | 4.02 | 1.96 −3.50 0.27 | 0.14 | −0.01 |
| Br51 | 4.12 | 0.00 2.37 −3.37 | 0.17 | 0.02 |
| Br39 | 4.16 | 0.06 −2.37 3.42 | 0.16 | −0.02 |
| Br33 | 4.25 | −4.24 0.25 0.15 | 0.26 | 0.00 |
| Br9 | 4.26 | 4.25 0.23 0.17 | 0.24 | 0.00 |
| Pb79 | 4.66 | −3.88 −2.12 −1.47 | 0.11 | 0.00 |
| Pb76 | 4.69 | 3.91 −2.14 −1.47 | 0.11 | 0.00 |
| Mn3 | 4.84 | 0.01 0.17 −4.84 | 0.02 | 4.57 |

VASP's levels round the last filled one were these, in eV.

```
 spin component 1
 k-point     1 :       0.2300    0.2700    0.0000
  band No.  band energies     occupation
    337      -0.3825      1.00000
    338      -0.3671      1.00000
    339      -0.2960      1.00000
    340      -0.1708      1.00000
    341      -0.0948      1.00000
    342       0.2272      1.00000
    343       1.9189      0.00000
    344       2.1010      0.00000
    345       3.6050      0.00000
    346       3.6834      0.00000
    347       3.9087      0.00000
    348       3.9630      0.00000
 spin component 2
 k-point     1 :       0.2300    0.2700    0.0000
  band No.  band energies     occupation
    337      -0.3808      1.00000
    338      -0.3361      1.00000
    339      -0.2835      1.00000
    340      -0.1791      1.00000
    341      -0.1127      1.00000
    342       0.2286      1.00000
    343       1.9196      0.00000
    344       2.1070      0.00000
    345       3.6097      0.00000
    346       3.6815      0.00000
    347       3.8956      0.00000
    348       3.9603      0.00000
```

The mean potential at the atoms differs from the perfect cell's so that +0.071 eV is added to each, and the perfect cell's highest filled level, −0.026 eV, is taken away. The shares are from VASP's projections on the atoms.

| Spin | Band | Level (eV) | Filling | Atoms spanned | Largest shares |
|---|---|---|---|---|---|
| up | 342 | 0.32 | 1.00 | 2.1 | Hg73 69%, Br34 5%, Br52 5% |
| up | 343 | 2.02 | 0.00 | 10.2 | Hg72 20%, Hg74 20%, Br30 5% |
| down | 342 | 0.33 | 1.00 | 2.1 | Hg73 68%, Br34 5%, Br52 5% |
| down | 343 | 2.02 | 0.00 | 10.2 | Hg72 20%, Hg74 20%, Br45 5% |

VASP's potentials at the atoms were these, in eV.

```
       1 -79.1310       2 -79.1307       3 -79.0969       4 -79.1012       5 -68.8945
       6 -69.3870       7 -68.9006       8 -68.6530       9 -69.0873      10 -68.6013
      11 -68.8818      12 -68.7467      13 -68.9489      14 -68.6485      15 -68.7949
      16 -68.6656      17 -68.9680      18 -69.1107      19 -68.9536      20 -68.6762
      21 -69.4116      22 -68.6723      23 -68.9521      24 -68.7576      25 -68.8937
      26 -68.6867      27 -68.8063      28 -68.5968      29 -68.8644      30 -69.3755
      31 -68.8677      32 -68.6657      33 -69.0873      34 -68.5344      35 -68.8646
      36 -68.7372      37 -68.9315      38 -68.6591      39 -68.6923      40 -68.6777
      41 -68.9310      42 -69.1090      43 -68.9259      44 -68.6793      45 -69.4179
      46 -68.6793      47 -68.9305      48 -68.7462      49 -68.8639      50 -68.6916
      51 -68.6987      52 -68.5399      53 -44.0354      54 -44.0223      55 -44.0282
      56 -44.0126      57 -55.1406      58 -55.1020      59 -55.0557      60 -55.1442
      61 -55.1468      62 -55.0925      63 -55.0490      64 -54.9985      65 -55.1240
      66 -55.1006      67 -55.2214      68 -55.1460      69 -55.0924      70 -55.1573
      71 -54.9748      72 -47.6751      73 -45.2240      74 -47.6636      75-102.2796
      76-102.5886      77-102.3625      78-102.2805      79-102.5889      80-102.3678
```

The point-charge model gives +0.127 eV for the images. Beyond 7.99 Å the 23 far atoms' potentials differ from the model's by +0.055 V, with a scatter of 0.026 V. So E_corr = 0.127 − (−1)(0.055) = +0.182 eV.

E_defect − E_perfect = −1721.9240 − (−1702.6288) = −19.295 eV.

With the second sampling of k the same atoms gave this.

```
   1 F= -.17219440E+04 E0= -.17219440E+04  d E =-.599154E-45  mag=     0.0000
```

There the difference is −1721.9440 − (−1702.6527) = −19.291 eV. The error bar is √(0.004² + 0.026² + 0.005²), which is rounded to 0.03 eV.

Against the pure elements, with E_F = 0, E_f = −19.295 + (0.182) + (−24.561) − (−49.055) + (−1)(0.128) = 5.25 ± 0.03 eV. It becomes 5.25 + (−4.00) − (−1.46) = 2.72 eV when Br-rich and 5.25 + (−3.30) − (−0.14) = 2.09 eV when Br-poor.

##### Its transition levels

Its lowest states cross where E_F = (5.25 − (4.00))/2 = 0.63 eV, from +1 to −1.

#### The Hg-on-Sr antisite, on site Sr2

##### Charge +2, started with one Pb oxidised by two

VASP printed this energy after each step of the relaxation, in eV, and then these last iterations.

```
   1 F= -.17308916E+04 E0= -.17308869E+04  d E =-.936008E-02  mag=    -0.2776
   1 F= -.17310846E+04 E0= -.17310835E+04  d E =-.173108E+04  mag=    -0.0669
   2 F= -.17311311E+04 E0= -.17311310E+04  d E =-.173113E+04  mag=    -0.0061
   3 F= -.17311470E+04 E0= -.17311469E+04  d E =-.173115E+04  mag=     0.0008
   4 F= -.17311578E+04 E0= -.17311578E+04  d E =-.173116E+04  mag=    -0.0126
   5 F= -.17311635E+04 E0= -.17311635E+04  d E =-.173116E+04  mag=     0.0028
   6 F= -.17311688E+04 E0= -.17311688E+04  d E =-.173117E+04  mag=     0.0018
   7 F= -.17311701E+04 E0= -.17311701E+04  d E =-.173117E+04  mag=    -0.0004
   8 F= -.17311762E+04 E0= -.17311762E+04  d E =-.173118E+04  mag=     0.0010
   9 F= -.17311771E+04 E0= -.17311771E+04  d E =-.173118E+04  mag=     0.0009
  10 F= -.17311796E+04 E0= -.17311796E+04  d E =-.173118E+04  mag=    -0.0008
  11 F= -.17311816E+04 E0= -.17311816E+04  d E =-.173118E+04  mag=    -0.0005
  12 F= -.17311828E+04 E0= -.17311828E+04  d E =-.173118E+04  mag=     0.0010
   1 F= -.17311843E+04 E0= -.17311843E+04  d E =-.311458E-05  mag=     0.0000

       N       E                     dE             d eps       ncg     rms          rms(c)
...
DAV:   4    -0.173118151743E+04    0.97615E-01   -0.40567E-01  1512   0.125E+00    0.838E-01
DAV:   5    -0.173118778547E+04   -0.62680E-02   -0.10449E-01  1760   0.599E-01    0.785E-01
DAV:   6    -0.173118698744E+04    0.79802E-03   -0.77936E-03  1544   0.204E-01    0.469E-01
DAV:   7    -0.173118544235E+04    0.15451E-02   -0.32082E-03  1712   0.152E-01    0.349E-01
DAV:   8    -0.173118438249E+04    0.10599E-02   -0.30964E-03  1464   0.123E-01    0.116E-01
DAV:   9    -0.173118425326E+04    0.12923E-03   -0.15327E-03  1432   0.724E-02
   1 F= -.17311843E+04 E0= -.17311843E+04  d E =-.311458E-05  mag=     0.0000

  free  energy   TOTEN  =     -1731.18425326 eV
  energy  without entropy=    -1731.18425014  energy(sigma->0) =    -1731.18425170
```

It started from the atoms of charge 0, with that cation's neighbours drawn in. In 14 steps F fell by 0.29 eV, E0 ended at −1731.1843 eV, and the largest force ended at 0.031 eV/Å. The cell's moment is 0.00 μB, against 0.00 without the defect. The relaxation and the second sampling of k took 59 min of wall time on 16 CPU cores.

Its atoms are Mn 1 to 4, Br 5 to 52, Sr 53 to 55, Cs 56 to 71, Hg 72 to 74 and Pb 75 to 80. These are the relaxed atoms nearest to the defect, and any others that moved far, with the moments that VASP found in their spheres.

| Atom | From the defect (Å) | Offset x, y, z (Å) | Moved (Å) | Moment (μB) |
|---|---|---|---|---|
| Hg73 (the defect's) | 0.00 | 0.00 0.00 0.00 | 0.06 | 0.00 |
| Br46 | 2.72 | 1.37 1.31 −1.95 | 0.29 | −0.01 |
| Br8 | 2.73 | 2.33 −0.64 1.26 | 0.32 | 0.01 |
| Br28 | 2.73 | −1.41 −1.23 1.99 | 0.31 | −0.02 |
| Br50 | 2.74 | −2.35 0.86 −1.11 | 0.29 | 0.02 |
| Br27 | 3.05 | 0.00 −2.54 −1.69 | 0.07 | −0.01 |
| Br48 | 3.24 | 0.01 2.67 1.83 | 0.13 | 0.05 |
| Cs56 | 4.93 | 3.88 −2.49 −1.75 | 0.09 | 0.00 |
| Cs58 | 4.95 | 0.00 −4.71 1.52 | 0.06 | 0.00 |
| Cs64 | 5.00 | −3.97 −2.47 −1.79 | 0.08 | 0.00 |
| Cs67 | 5.00 | 0.03 4.79 −1.45 | 0.08 | 0.00 |
| Cs69 | 5.04 | −3.91 2.57 1.88 | 0.08 | 0.00 |
| Cs70 | 5.05 | 0.00 −0.33 −5.04 | 0.06 | 0.00 |
| Cs63 | 5.10 | 0.02 0.41 5.08 | 0.09 | 0.00 |

VASP's levels round the last filled one were these, in eV.

```
 spin component 1
 k-point     1 :       0.2300    0.2700    0.0000
  band No.  band energies     occupation
    335      -0.5113      1.00000
    336      -0.4395      1.00000
    337      -0.3993      1.00000
    338      -0.3191      1.00000
    339      -0.2549      1.00000
    340      -0.1458      0.99997
    341      -0.0312      0.00003
    342       1.8938      0.00000
    343       2.0488      0.00000
    344       2.2466      0.00000
    345       3.5586      0.00000
    346       3.6780      0.00000
 spin component 2
 k-point     1 :       0.2300    0.2700    0.0000
  band No.  band energies     occupation
    335      -0.5225      1.00000
    336      -0.4507      1.00000
    337      -0.3968      1.00000
    338      -0.3182      1.00000
    339      -0.2476      1.00000
    340      -0.1611      1.00000
    341       0.0042      0.00000
    342       1.8909      0.00000
    343       2.0456      0.00000
    344       2.2498      0.00000
    345       3.5808      0.00000
    346       3.7119      0.00000
```

The mean potential at the atoms differs from the perfect cell's so that +0.110 eV is added to each, and the perfect cell's highest filled level, −0.026 eV, is taken away. The shares are from VASP's projections on the atoms.

| Spin | Band | Level (eV) | Filling | Atoms spanned | Largest shares |
|---|---|---|---|---|---|
| up | 340 | −0.01 | 1.00 | 27.6 | Mn1 8%, Br27 6%, Pb78 6% |
| up | 341 | 0.11 | 0.00 | 25.6 | Mn1 8%, Mn3 8%, Pb76 7% |
| down | 340 | −0.02 | 1.00 | 28 | Mn4 8%, Br48 6%, Br46 6% |
| down | 341 | 0.14 | 0.00 | 18.1 | Mn4 14%, Br48 8%, Br47 8% |

The orbital that holds the hole, or part of it, spans 25.6 atoms and lies near the valence band's edge, so the hole has gone to the band. From this start the defect doesn't localise that carrier, so this isn't counted as a charge state of its own. The carrier is taken as free, which leaves out any weaker binding.

##### Charge +1

VASP printed this energy after each step of the relaxation, in eV, and then these last iterations.

```
   1 F= -.17303840E+04 E0= -.17303811E+04  d E =-.572992E-02  mag=     0.7514
   1 F= -.17309448E+04 E0= -.17309430E+04  d E =-.173094E+04  mag=     0.9411
   2 F= -.17311416E+04 E0= -.17311409E+04  d E =-.173114E+04  mag=     0.9703
   3 F= -.17312106E+04 E0= -.17312101E+04  d E =-.173121E+04  mag=     0.9664
   4 F= -.17312286E+04 E0= -.17312284E+04  d E =-.173123E+04  mag=     0.9824
   5 F= -.17312380E+04 E0= -.17312379E+04  d E =-.173124E+04  mag=     1.0034
   6 F= -.17312406E+04 E0= -.17312406E+04  d E =-.173124E+04  mag=     0.9982
   1 F= -.17312419E+04 E0= -.17312419E+04  d E =-.122660E-03  mag=     0.9975
   1 F= -.17312304E+04 E0= -.17312304E+04  d E =-.614436E-04  mag=     0.9987
   1 F= -.17312436E+04 E0= -.17312435E+04  d E =-.904495E-04  mag=     0.9988
   1 F= -.17312417E+04 E0= -.17312416E+04  d E =-.844390E-04  mag=     1.0012

       N       E                     dE             d eps       ncg     rms          rms(c)
...
DAV:   9    -0.173123830220E+04    0.13312E-01   -0.12620E-01  1980   0.710E-01    0.600E-01
DAV:  10    -0.173124272133E+04   -0.44191E-02   -0.42070E-02  1545   0.304E-01    0.483E-01
DAV:  11    -0.173124168986E+04    0.10315E-02   -0.44603E-03  1920   0.135E-01    0.408E-01
DAV:  12    -0.173124123691E+04    0.45295E-03   -0.83401E-03  1635   0.165E-01    0.205E-01
DAV:  13    -0.173124164169E+04   -0.40478E-03   -0.23226E-03  1740   0.799E-02    0.124E-01
DAV:  14    -0.173124165714E+04   -0.15457E-04   -0.16931E-04   810   0.316E-02
   1 F= -.17312417E+04 E0= -.17312416E+04  d E =-.844390E-04  mag=     1.0012

  free  energy   TOTEN  =     -1731.24165714 eV
  energy  without entropy=    -1731.24157271  energy(sigma->0) =    -1731.24161493
```

It started from the perfect crystal's positions, with the bonds round one or two ions bent to hold the extra charge, slightly shaken. In 11 steps F fell by 0.86 eV, E0 ended at −1731.2416 eV, and the largest force ended at 0.038 eV/Å. The cell's moment is 1.00 μB, against 0.00 without the defect. The relaxation and the second sampling of k took 38 min of wall time on 60 CPU cores.

Its atoms are Mn 1 to 4, Br 5 to 52, Sr 53 to 55, Cs 56 to 71, Hg 72 to 74 and Pb 75 to 80. These are the relaxed atoms nearest to the defect, and any others that moved far, with the moments that VASP found in their spheres.

| Atom | From the defect (Å) | Offset x, y, z (Å) | Moved (Å) | Moment (μB) |
|---|---|---|---|---|
| Hg73 (the defect's) | 0.00 | 0.00 0.00 0.00 | 0.04 | 0.01 |
| Br28 | 2.72 | −1.38 −1.23 1.99 | 0.30 | 0.01 |
| Br46 | 2.73 | 1.37 1.33 −1.95 | 0.28 | 0.01 |
| Br8 | 2.76 | 2.38 −0.71 1.21 | 0.26 | 0.02 |
| Br50 | 2.77 | −2.39 0.83 −1.15 | 0.26 | 0.03 |
| Br27 | 3.03 | 0.00 −2.50 −1.72 | 0.04 | 0.01 |
| Br48 | 3.14 | 0.00 2.59 1.77 | 0.06 | 0.02 |
| Cs58 | 4.93 | −0.02 −4.70 1.48 | 0.09 | 0.00 |
| Cs56 | 4.96 | 3.87 −2.52 −1.80 | 0.09 | 0.00 |
| Cs67 | 5.01 | 0.02 4.80 −1.44 | 0.07 | 0.00 |
| Cs69 | 5.01 | −3.89 2.56 1.86 | 0.09 | 0.00 |
| Cs64 | 5.01 | −3.95 −2.53 −1.78 | 0.08 | 0.00 |
| Cs70 | 5.06 | 0.00 −0.32 −5.05 | 0.06 | 0.00 |
| Cs61 | 5.07 | 3.95 2.60 1.82 | 0.07 | 0.00 |

VASP's levels round the last filled one were these, in eV.

```
 spin component 1
 k-point     1 :       0.2300    0.2700    0.0000
  band No.  band energies     occupation
    336      -0.4326      1.00000
    337      -0.3806      1.00000
    338      -0.3354      1.00000
    339      -0.2493      1.00000
    340      -0.1366      1.00000
    341      -0.0894      0.99916
    342       1.9027      0.00000
    343       2.0865      0.00000
    344       2.2624      0.00000
    345       3.5880      0.00000
    346       3.7077      0.00000
    347       3.8705      0.00000
 spin component 2
 k-point     1 :       0.2300    0.2700    0.0000
  band No.  band energies     occupation
    335      -0.4878      1.00000
    336      -0.4159      1.00000
    337      -0.3588      1.00000
    338      -0.3062      1.00000
    339      -0.2093      1.00000
    340      -0.1020      0.99997
    341      -0.0007      0.00087
    342       1.9064      0.00000
    343       2.0982      0.00000
    344       2.2796      0.00000
    345       3.6468      0.00000
    346       3.7679      0.00000
```

The mean potential at the atoms differs from the perfect cell's so that +0.075 eV is added to each, and the perfect cell's highest filled level, −0.026 eV, is taken away. The shares are from VASP's projections on the atoms.

| Spin | Band | Level (eV) | Filling | Atoms spanned | Largest shares |
|---|---|---|---|---|---|
| up | 341 | 0.01 | 1.00 | 36.1 | Mn1 7%, Mn3 6%, Pb76 5% |
| up | 342 | 2.00 | 0.00 | 9 | Hg74 28%, Hg72 12%, Br30 6% |
| down | 340 | 0.00 | 1.00 | 23.9 | Mn4 12%, Br48 8%, Mn2 5% |
| down | 341 | 0.10 | 0.00 | 29.1 | Mn4 7%, Pb79 6%, Mn2 6% |

The orbital that holds the hole, or part of it, spans 29.1 atoms and lies near the valence band's edge, so the hole has gone to the band. From this start the defect doesn't localise that carrier, so this isn't counted as a charge state of its own. The carrier is taken as free, which leaves out any weaker binding.

##### Charge 0

VASP printed this energy after each step of the relaxation, in eV, and then these last iterations.

```
   1 F= -.17311941E+04 E0= -.17311941E+04  d E =-.827349E-31  mag=    -0.0000
   1 F= -.17312504E+04 E0= -.17312504E+04  d E =-.173125E+04  mag=     0.0000
   2 F= -.17312581E+04 E0= -.17312581E+04  d E =-.173126E+04  mag=    -0.0000
   3 F= -.17312643E+04 E0= -.17312643E+04  d E =-.173126E+04  mag=    -0.0000
   4 F= -.17312656E+04 E0= -.17312656E+04  d E =-.173127E+04  mag=     0.0000
   5 F= -.17312659E+04 E0= -.17312659E+04  d E =-.173127E+04  mag=     0.0000
   6 F= -.17312671E+04 E0= -.17312671E+04  d E =-.173127E+04  mag=     0.0000
   7 F= -.17312662E+04 E0= -.17312662E+04  d E =-.173127E+04  mag=     0.0000
   8 F= -.17312676E+04 E0= -.17312676E+04  d E =-.173127E+04  mag=     0.0000
   1 F= -.17312680E+04 E0= -.17312680E+04  d E =-.221821E-62  mag=     0.0000

       N       E                     dE             d eps       ncg     rms          rms(c)
...
DAV:   4    -0.173126613394E+04    0.22607E-01   -0.13163E-01  1665   0.775E-01    0.427E-01
DAV:   5    -0.173126865211E+04   -0.25182E-02   -0.29890E-02  1680   0.337E-01    0.404E-01
DAV:   6    -0.173126869313E+04   -0.41016E-04   -0.25321E-03  1620   0.122E-01    0.245E-01
DAV:   7    -0.173126821158E+04    0.48155E-03   -0.10818E-03  1290   0.902E-02    0.167E-01
DAV:   8    -0.173126799980E+04    0.21178E-03   -0.79252E-04  1440   0.703E-02    0.385E-02
DAV:   9    -0.173126799710E+04    0.26925E-05   -0.34063E-04   840   0.396E-02
   1 F= -.17312680E+04 E0= -.17312680E+04  d E =-.221821E-62  mag=     0.0000

  free  energy   TOTEN  =     -1731.26799710 eV
  energy  without entropy=    -1731.26799710  energy(sigma->0) =    -1731.26799710
```

At this charge every ion could keep its nominal one. It started from PET-MAD's structure, slightly shaken. In 10 steps F fell by 0.07 eV, E0 ended at −1731.2680 eV, and the largest force ended at 0.024 eV/Å. The cell's moment is 0.00 μB, against 0.00 without the defect. The relaxation and the second sampling of k took 35 min of wall time on 60 CPU cores.

Its atoms are Mn 1 to 4, Br 5 to 52, Sr 53 to 55, Cs 56 to 71, Hg 72 to 74 and Pb 75 to 80. These are the relaxed atoms nearest to the defect, and any others that moved far, with the moments that VASP found in their spheres.

| Atom | From the defect (Å) | Offset x, y, z (Å) | Moved (Å) | Moment (μB) |
|---|---|---|---|---|
| Hg73 (the defect's) | 0.00 | 0.00 0.00 0.00 | 0.01 | 0.00 |
| Br50 | 2.75 | −2.39 0.77 −1.13 | 0.25 | 0.00 |
| Br8 | 2.75 | 2.39 −0.76 1.14 | 0.25 | 0.00 |
| Br28 | 2.75 | −1.36 −1.31 2.00 | 0.25 | 0.00 |
| Br46 | 2.75 | 1.37 1.32 −1.99 | 0.25 | 0.00 |
| Br27 | 3.04 | −0.01 −2.50 −1.74 | 0.03 | 0.01 |
| Br48 | 3.07 | 0.02 2.52 1.75 | 0.03 | −0.01 |
| Cs58 | 4.96 | 0.00 −4.74 1.44 | 0.10 | 0.00 |
| Cs67 | 4.96 | 0.00 4.75 −1.43 | 0.10 | 0.00 |
| Cs56 | 4.99 | 3.88 −2.55 −1.82 | 0.09 | 0.00 |
| Cs69 | 4.99 | −3.88 2.56 1.83 | 0.09 | 0.00 |
| Cs64 | 5.03 | −3.94 −2.55 −1.81 | 0.08 | 0.00 |
| Cs61 | 5.04 | 3.94 2.56 1.82 | 0.08 | 0.00 |
| Cs70 | 5.06 | −0.01 −0.36 −5.05 | 0.08 | 0.00 |

VASP's levels round the last filled one were these, in eV.

```
 spin component 1
 k-point     1 :       0.2300    0.2700    0.0000
  band No.  band energies     occupation
    336      -0.3958      1.00000
    337      -0.3408      1.00000
    338      -0.3024      1.00000
    339      -0.1981      1.00000
    340      -0.1059      1.00000
    341      -0.0409      1.00000
    342       1.9497      0.00000
    343       2.1338      0.00000
    344       2.3245      0.00000
    345       3.6498      0.00000
    346       3.7572      0.00000
    347       3.9533      0.00000
 spin component 2
 k-point     1 :       0.2300    0.2700    0.0000
  band No.  band energies     occupation
    336      -0.3955      1.00000
    337      -0.3400      1.00000
    338      -0.3034      1.00000
    339      -0.2003      1.00000
    340      -0.1050      1.00000
    341      -0.0405      1.00000
    342       1.9503      0.00000
    343       2.1342      0.00000
    344       2.3237      0.00000
    345       3.6503      0.00000
    346       3.7589      0.00000
    347       3.9531      0.00000
```

The mean potential at the atoms differs from the perfect cell's so that +0.041 eV is added to each, and the perfect cell's highest filled level, −0.026 eV, is taken away. The shares are from VASP's projections on the atoms.

| Spin | Band | Level (eV) | Filling | Atoms spanned | Largest shares |
|---|---|---|---|---|---|
| up | 341 | 0.03 | 1.00 | 33.2 | Mn1 7%, Mn3 6%, Pb79 5% |
| up | 342 | 2.02 | 0.00 | 10.5 | Hg74 21%, Hg72 20%, Br21 4% |
| down | 341 | 0.03 | 1.00 | 32.7 | Mn4 7%, Mn2 6%, Pb79 5% |
| down | 342 | 2.02 | 0.00 | 10.4 | Hg74 21%, Hg72 20%, Br30 4% |

E_defect − E_perfect = −1731.2680 − (−1702.6288) = −28.639 eV.

With the second sampling of k the same atoms gave this.

```
   1 F= -.17313036E+04 E0= -.17313036E+04  d E =-.779319E-21  mag=    -0.0000
```

There the difference is −1731.3036 − (−1702.6527) = −28.651 eV. The error bar is √(0.012² + 0.000²), which is rounded to 0.01 eV.

Against the pure elements, with E_F = 0, E_f = −28.639 + (−14.832) − (−49.055) = 5.58 ± 0.01 eV. It becomes 5.58 + (−7.10) − (−1.46) = −0.05 eV when Br-rich and 5.58 + (−5.74) − (−0.14) = −0.02 eV when Br-poor.

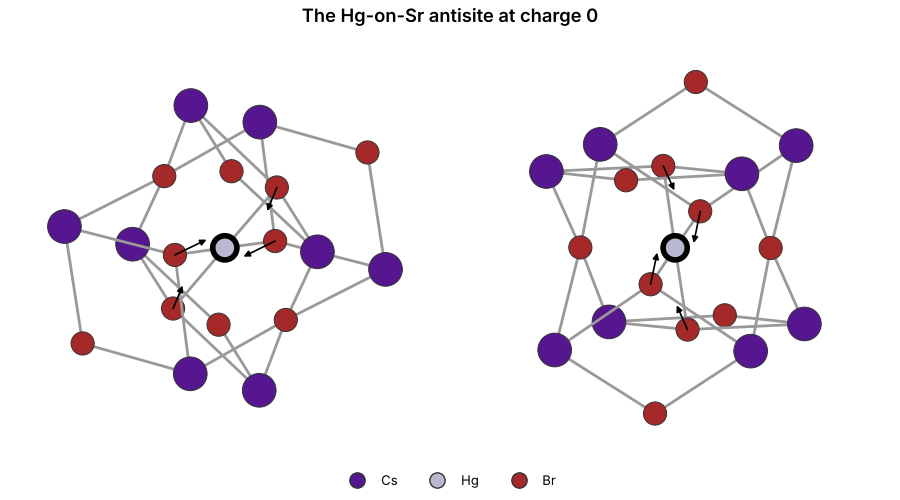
The relaxed atoms within 5.5 Å of the Hg-on-Sr antisite at charge 0, in two views. The defect's own atom has a thick black ring. An arrow starts at an atom's new place and shows the move that brought it there, 5 times enlarged, where that is over 0.1 Å.

##### Charge −1

VASP printed this energy after each step of the relaxation, in eV, and then these last iterations.

```
   1 F= -.17290633E+04 E0= -.17290633E+04  d E =-.261302E-33  mag=     1.0000
   1 F= -.17292190E+04 E0= -.17292190E+04  d E =-.172922E+04  mag=    -1.0009
   2 F= -.17292518E+04 E0= -.17292518E+04  d E =-.172925E+04  mag=    -1.0002
   3 F= -.17292608E+04 E0= -.17292608E+04  d E =-.172926E+04  mag=    -0.9998
   4 F= -.17292657E+04 E0= -.17292657E+04  d E =-.172927E+04  mag=    -0.9986
   5 F= -.17292659E+04 E0= -.17292659E+04  d E =-.172927E+04  mag=    -0.9994
   6 F= -.17292666E+04 E0= -.17292666E+04  d E =-.172927E+04  mag=    -1.0005
   7 F= -.17292663E+04 E0= -.17292663E+04  d E =-.172927E+04  mag=    -0.9997
   8 F= -.17292676E+04 E0= -.17292676E+04  d E =-.172927E+04  mag=    -1.0001
   9 F= -.17292679E+04 E0= -.17292679E+04  d E =-.172927E+04  mag=    -1.0005
   1 F= -.17292686E+04 E0= -.17292686E+04  d E =-.103854E-11  mag=    -1.0000
   1 F= -.17291765E+04 E0= -.17291765E+04  d E =-.664947E-11  mag=    -0.9983
   1 F= -.17292677E+04 E0= -.17292677E+04  d E =-.126026E-12  mag=    -0.9997

       N       E                     dE             d eps       ncg     rms          rms(c)
...
DAV:  10    -0.172927857646E+04    0.16043E-01   -0.10018E-01  1785   0.565E-01    0.671E-01
DAV:  11    -0.172927448472E+04    0.40917E-02   -0.28453E-02  1935   0.311E-01    0.453E-01
DAV:  12    -0.172926834782E+04    0.61369E-02   -0.97817E-03  1575   0.319E-01    0.276E-01
DAV:  13    -0.172926699490E+04    0.13529E-02   -0.21894E-02  1635   0.291E-01    0.128E-01
DAV:  14    -0.172926770087E+04   -0.70597E-03   -0.68935E-03  1530   0.141E-01    0.120E-01
DAV:  15    -0.172926766725E+04    0.33626E-04   -0.35892E-04  1035   0.399E-02
   1 F= -.17292677E+04 E0= -.17292677E+04  d E =-.126026E-12  mag=    -0.9997

  free  energy   TOTEN  =     -1729.26766725 eV
  energy  without entropy=    -1729.26766725  energy(sigma->0) =    -1729.26766725
```

It has 1 electron more than the nominal charges would give. It started from the perfect crystal's positions, with the bonds round one or two ions bent to hold the extra charge, slightly shaken. In 13 steps F fell by 0.20 eV, E0 ended at −1729.2677 eV, and the largest force ended at 0.031 eV/Å. The cell's moment is −1.00 μB, against 0.00 without the defect. The relaxation and the second sampling of k took 24 min of wall time on 60 CPU cores.

Its atoms are Mn 1 to 4, Br 5 to 52, Sr 53 to 55, Cs 56 to 71, Hg 72 to 74 and Pb 75 to 80. These are the relaxed atoms nearest to the defect, and any others that moved far, with the moments that VASP found in their spheres.

| Atom | From the defect (Å) | Offset x, y, z (Å) | Moved (Å) | Moment (μB) |
|---|---|---|---|---|
| Hg73 (the defect's) | 0.00 | 0.00 0.00 0.00 | 0.05 | −0.33 |
| Br28 | 2.94 | −1.46 −1.32 2.18 | 0.13 | −0.05 |
| Br8 | 2.94 | 2.56 −0.72 1.25 | 0.13 | −0.05 |
| Br46 | 2.94 | 1.45 1.44 −2.11 | 0.13 | −0.05 |
| Br50 | 2.94 | −2.55 0.89 −1.18 | 0.13 | −0.05 |
| Br27 | 3.10 | −0.02 −2.53 −1.79 | 0.11 | −0.01 |
| Br48 | 3.17 | 0.02 2.60 1.81 | 0.10 | −0.03 |
| Cs58 | 4.86 | −0.01 −4.64 1.44 | 0.14 | 0.00 |
| Cs56 | 4.90 | 3.84 −2.47 −1.78 | 0.13 | 0.00 |
| Cs67 | 4.94 | −0.01 4.74 −1.40 | 0.15 | 0.00 |
| Cs64 | 4.97 | −3.91 −2.48 −1.79 | 0.12 | 0.00 |
| Cs69 | 4.98 | −3.85 2.58 1.83 | 0.13 | 0.00 |
| Cs70 | 5.02 | −0.01 −0.31 −5.01 | 0.10 | 0.00 |
| Cs61 | 5.04 | 3.92 2.61 1.81 | 0.11 | 0.00 |

VASP's levels round the last filled one were these, in eV.

```
 spin component 1
 k-point     1 :       0.2300    0.2700    0.0000
  band No.  band energies     occupation
    336      -0.3541      1.00000
    337      -0.2928      1.00000
    338      -0.2393      1.00000
    339      -0.1301      1.00000
    340      -0.0249      1.00000
    341       0.0294      1.00000
    342       1.9596      0.00000
    343       2.1351      0.00000
    344       2.1968      0.00000
    345       3.6483      0.00000
    346       3.7719      0.00000
    347       3.9725      0.00000
 spin component 2
 k-point     1 :       0.2300    0.2700    0.0000
  band No.  band energies     occupation
    337      -0.3149      1.00000
    338      -0.2552      1.00000
    339      -0.1623      1.00000
    340      -0.0359      1.00000
    341       0.0206      1.00000
    342       1.7354      1.00000
    343       1.9621      0.00000
    344       2.1221      0.00000
    345       3.6434      0.00000
    346       3.7624      0.00000
    347       3.9654      0.00000
    348       4.0317      0.00000
```

The mean potential at the atoms differs from the perfect cell's so that +0.030 eV is added to each, and the perfect cell's highest filled level, −0.026 eV, is taken away. The shares are from VASP's projections on the atoms.

| Spin | Band | Level (eV) | Filling | Atoms spanned | Largest shares |
|---|---|---|---|---|---|
| up | 341 | 0.08 | 1.00 | 28.1 | Mn1 8%, Pb78 7%, Br8 6% |
| up | 342 | 2.02 | 0.00 | 10.7 | Hg74 20%, Hg72 20%, Br30 4% |
| down | 342 | 1.79 | 1.00 | 5 | Hg73 42%, Br8 7%, Br28 7% |
| down | 343 | 2.02 | 0.00 | 11.8 | Hg74 19%, Hg72 18%, Br21 4% |

VASP's potentials at the atoms were these, in eV.

```
       1 -78.9666       2 -79.0820       3 -79.0832       4 -78.9977       5 -68.8312
       6 -69.3461       7 -68.8484       8 -68.5362       9 -69.1260      10 -68.6276
      11 -68.8353      12 -68.7335      13 -68.9684      14 -68.6390      15 -68.7412
      16 -68.5167      17 -68.9860      18 -69.0994      19 -68.9654      20 -68.5117
      21 -69.3635      22 -68.6387      23 -68.9730      24 -68.7370      25 -68.8157
      26 -68.6288      27 -68.5338      28 -68.5387      29 -68.8300      30 -69.3288
      31 -68.8364      32 -68.6327      33 -69.1303      34 -68.5301      35 -68.8250
      36 -68.7414      37 -68.9680      38 -68.5190      39 -68.7370      40 -68.6291
      41 -68.9710      42 -69.1130      43 -68.9644      44 -68.6373      45 -69.3649
      46 -68.5545      47 -68.9816      48 -68.4766      49 -68.8503      50 -68.5556
      51 -68.7405      52 -68.6390      53 -43.8892      54 -43.9805      55 -43.9862
      56 -55.1040      57 -55.0961      58 -55.1610      59 -55.1499      60 -55.1070
      61 -55.0527      62 -55.0480      63 -55.0032      64 -55.1102      65 -55.1087
      66 -55.1608      67 -55.1423      68 -55.1108      69 -55.0707      70 -55.0505
      71 -55.0527      72 -47.6051      73 -46.2295      74 -47.5809      75-102.2063
      76-102.5356      77-102.2052      78-102.2022      79-102.5359      80-102.2079
```

The point-charge model gives +0.127 eV for the images. Beyond 7.99 Å the 33 far atoms' potentials differ from the model's by −0.003 V, with a scatter of 0.050 V. So E_corr = 0.127 − (−1)(−0.003) = +0.124 eV.

E_defect − E_perfect = −1729.2677 − (−1702.6288) = −26.639 eV.

With the second sampling of k the same atoms gave this.

```
   1 F= -.17292879E+04 E0= -.17292879E+04  d E =-.890393E-12  mag=    -1.0000
```

There the difference is −1729.2879 − (−1702.6527) = −26.635 eV. The error bar is √(0.004² + 0.050² + 0.002²), which is rounded to 0.05 eV.

Against the pure elements, with E_F = 0, E_f = −26.639 + (0.124) + (−14.832) − (−49.055) + (−1)(0.128) = 7.58 ± 0.05 eV. It becomes 7.58 + (−7.10) − (−1.46) = 1.94 eV when Br-rich and 7.58 + (−5.74) − (−0.14) = 1.97 eV when Br-poor.

##### Its transition levels

Of these states, that at 0 is lowest for every Fermi level in the gap.

#### The Hg-on-Mn antisite, on site Mn1

##### Charge +2, started with one Pb oxidised by two

VASP printed this energy after each step of the relaxation, in eV, and then these last iterations.

```
   1 F= -.17352391E+04 E0= -.17352360E+04  d E =-.624453E-02  mag=    -4.7296
   1 F= -.17353492E+04 E0= -.17353459E+04  d E =-.173535E+04  mag=    -4.7073
   2 F= -.17353645E+04 E0= -.17353606E+04  d E =-.173536E+04  mag=    -4.6128
   3 F= -.17353701E+04 E0= -.17353655E+04  d E =-.173537E+04  mag=    -4.4794
   4 F= -.17353719E+04 E0= -.17353670E+04  d E =-.173537E+04  mag=    -4.4142
   5 F= -.17353724E+04 E0= -.17353668E+04  d E =-.173537E+04  mag=    -4.1591
   6 F= -.17353743E+04 E0= -.17353687E+04  d E =-.173537E+04  mag=    -4.0187
   7 F= -.17353702E+04 E0= -.17353648E+04  d E =-.173537E+04  mag=    -3.8027
   8 F= -.17353771E+04 E0= -.17353720E+04  d E =-.173538E+04  mag=    -3.6594
   9 F= -.17353797E+04 E0= -.17353763E+04  d E =-.173538E+04  mag=    -3.2997
  10 F= -.17353837E+04 E0= -.17353817E+04  d E =-.173538E+04  mag=    -3.1456
  11 F= -.17353838E+04 E0= -.17353837E+04  d E =-.173538E+04  mag=    -3.0047
  12 F= -.17353885E+04 E0= -.17353881E+04  d E =-.173539E+04  mag=    -3.0249
  13 F= -.17353889E+04 E0= -.17353886E+04  d E =-.173539E+04  mag=    -3.0110
  14 F= -.17353897E+04 E0= -.17353895E+04  d E =-.173539E+04  mag=    -3.0079
  15 F= -.17353899E+04 E0= -.17353898E+04  d E =-.173539E+04  mag=    -3.0095
  16 F= -.17353904E+04 E0= -.17353903E+04  d E =-.173539E+04  mag=    -3.0034
  17 F= -.17353899E+04 E0= -.17353896E+04  d E =-.173539E+04  mag=    -3.0101
   1 F= -.17353907E+04 E0= -.17353905E+04  d E =-.398705E-03  mag=    -3.0099
   1 F= -.17352012E+04 E0= -.17352012E+04  d E =-.405365E-06  mag=    -3.0036
   1 F= -.17353907E+04 E0= -.17353905E+04  d E =-.339798E-03  mag=    -3.0077

       N       E                     dE             d eps       ncg     rms          rms(c)
...
DAV:  13    -0.173539999681E+04    0.15579E-01   -0.47349E-02  1744   0.435E-01    0.472E-01
DAV:  14    -0.173539573097E+04    0.42658E-02   -0.19827E-02  1744   0.273E-01    0.329E-01
DAV:  15    -0.173539200400E+04    0.37270E-02   -0.59601E-03  1664   0.197E-01    0.206E-01
DAV:  16    -0.173539074810E+04    0.12559E-02   -0.69021E-03  1568   0.161E-01    0.123E-01
DAV:  17    -0.173539072788E+04    0.20224E-04   -0.27890E-03  1728   0.101E-01    0.871E-02
DAV:  18    -0.173539068841E+04    0.39462E-04   -0.31618E-04   872   0.353E-02
   1 F= -.17353907E+04 E0= -.17353905E+04  d E =-.339798E-03  mag=    -3.0077

  free  energy   TOTEN  =     -1735.39068841 eV
  energy  without entropy=    -1735.39034862  energy(sigma->0) =    -1735.39051852
```

It started from the atoms of charge 0, with that cation's neighbours drawn in. In 21 steps F fell by 0.15 eV, E0 ended at −1735.3905 eV, and the largest force ended at 0.012 eV/Å. The cell's moment is −3.01 μB, against 0.00 without the defect. The relaxation and the second sampling of k took 87 min of wall time on 16 CPU cores.

Its atoms are Mn 1 to 3, Br 4 to 51, Sr 52 to 55, Cs 56 to 71, Hg 72 to 74 and Pb 75 to 80. These are the relaxed atoms nearest to the defect, and any others that moved far, with the moments that VASP found in their spheres.

| Atom | From the defect (Å) | Offset x, y, z (Å) | Moved (Å) | Moment (μB) |
|---|---|---|---|---|
| Hg73 (the defect's) | 0.00 | 0.00 0.00 0.00 | 0.04 | 0.01 |
| Br50 | 2.73 | 0.00 2.13 1.71 | 0.06 | 0.01 |
| Br35 | 2.73 | −0.02 −2.33 −1.44 | 0.07 | 0.01 |
| Br30 | 2.78 | 2.03 1.09 −1.55 | 0.14 | 0.01 |
| Br34 | 2.78 | −2.02 1.11 −1.56 | 0.13 | 0.01 |
| Br36 | 2.89 | −2.00 −1.20 1.70 | 0.15 | 0.04 |
| Br40 | 2.89 | 1.97 −1.22 1.73 | 0.15 | 0.04 |
| Cs63 | 4.66 | 0.01 0.18 −4.65 | 0.02 | 0.00 |
| Cs62 | 4.66 | 0.00 4.30 −1.79 | 0.03 | 0.00 |
| Cs64 | 4.76 | 4.01 2.06 1.54 | 0.03 | 0.00 |
| Cs65 | 4.77 | 4.01 −2.14 −1.43 | 0.03 | 0.00 |
| Cs56 | 4.79 | −4.04 2.06 1.54 | 0.03 | 0.00 |
| Cs57 | 4.79 | −4.04 −2.15 −1.44 | 0.03 | 0.00 |
| Cs67 | 4.88 | 0.00 −4.51 1.85 | 0.01 | 0.00 |

VASP's levels round the last filled one were these, in eV.

```
 spin component 1
 k-point     1 :       0.2300    0.2700    0.0000
  band No.  band energies     occupation
    332      -0.4900      1.00000
    333      -0.4238      1.00000
    334      -0.3651      1.00000
    335      -0.3039      1.00000
    336      -0.1799      1.00000
    337      -0.1303      0.99594
    338       1.6995      0.00000
    339       2.0512      0.00000
    340       2.5451      0.00000
    341       3.6134      0.00000
    342       3.8331      0.00000
    343       3.8469      0.00000
 spin component 2
 k-point     1 :       0.2300    0.2700    0.0000
  band No.  band energies     occupation
    335      -0.5002      1.00000
    336      -0.4678      1.00000
    337      -0.3691      1.00000
    338      -0.3174      1.00000
    339      -0.2730      1.00000
    340      -0.2269      1.00000
    341      -0.0555      0.00406
    342       0.0634      0.00000
    343       1.7107      0.00000
    344       2.1306      0.00000
    345       2.5954      0.00000
    346       3.7522      0.00000
```

The mean potential at the atoms differs from the perfect cell's so that +0.080 eV is added to each, and the perfect cell's highest filled level, −0.026 eV, is taken away. The shares are from VASP's projections on the atoms.

| Spin | Band | Level (eV) | Filling | Atoms spanned | Largest shares |
|---|---|---|---|---|---|
| up | 337 | −0.02 | 1.00 | 35.3 | Mn1 8%, Pb76 4%, Pb78 4% |
| up | 338 | 1.81 | 0.00 | 12.7 | Hg72 16%, Hg73 15%, Hg74 13% |
| down | 340 | −0.12 | 1.00 | 39.2 | Pb75 5%, Br31 4%, Br33 4% |
| down | 341 | 0.05 | 0.00 | 41.6 | Pb80 5%, Pb76 4%, Br41 4% |
| down | 342 | 0.17 | 0.00 | 33.6 | Mn2 6%, Pb79 6%, Pb76 5% |
| down | 343 | 1.82 | 0.00 | 12.9 | Hg73 15%, Hg72 15%, Hg74 14% |

The orbital that holds the hole, or part of it, spans 41.6 atoms and lies near the valence band's edge, so the hole has gone to the band. From this start the defect doesn't localise that carrier, so this isn't counted as a charge state of its own. The carrier is taken as free, which leaves out any weaker binding.

##### Charge +1

VASP printed this energy after each step of the relaxation, in eV, and then these last iterations.

```
   1 F= -.17337472E+04 E0= -.17337472E+04  d E =-.155178E-08  mag=    -4.0000
   1 F= -.17352021E+04 E0= -.17352021E+04  d E =-.173520E+04  mag=    -4.0027
   2 F= -.17353812E+04 E0= -.17353812E+04  d E =-.173538E+04  mag=    -4.0015
   3 F= -.17354346E+04 E0= -.17354346E+04  d E =-.173543E+04  mag=    -3.9997
   4 F= -.17354483E+04 E0= -.17354483E+04  d E =-.173545E+04  mag=    -4.0019
   5 F= -.17354522E+04 E0= -.17354522E+04  d E =-.173545E+04  mag=    -4.0000
   6 F= -.17354551E+04 E0= -.17354551E+04  d E =-.173546E+04  mag=    -4.0005
   7 F= -.17354572E+04 E0= -.17354572E+04  d E =-.173546E+04  mag=    -3.9993
   8 F= -.17354584E+04 E0= -.17354584E+04  d E =-.173546E+04  mag=    -3.9999
   9 F= -.17354591E+04 E0= -.17354591E+04  d E =-.173546E+04  mag=    -4.0000
  10 F= -.17354597E+04 E0= -.17354597E+04  d E =-.173546E+04  mag=    -4.0000
  11 F= -.17354602E+04 E0= -.17354602E+04  d E =-.173546E+04  mag=    -3.9996
  12 F= -.17354608E+04 E0= -.17354608E+04  d E =-.173546E+04  mag=    -4.0001
  13 F= -.17354610E+04 E0= -.17354610E+04  d E =-.173546E+04  mag=    -4.0006
   1 F= -.17354616E+04 E0= -.17354616E+04  d E =-.578146E-07  mag=    -4.0000

       N       E                     dE             d eps       ncg     rms          rms(c)
...
DAV:   4    -0.173546153559E+04    0.22837E-01   -0.10391E-01  1635   0.694E-01    0.373E-01
DAV:   5    -0.173546319046E+04   -0.16549E-02   -0.29324E-02  1650   0.314E-01    0.383E-01
DAV:   6    -0.173546283989E+04    0.35056E-03   -0.26894E-03  1695   0.111E-01    0.261E-01
DAV:   7    -0.173546235719E+04    0.48271E-03   -0.55129E-04  1035   0.555E-02    0.213E-01
DAV:   8    -0.173546163659E+04    0.72059E-03   -0.17375E-03  1500   0.104E-01    0.717E-02
DAV:   9    -0.173546162714E+04    0.94502E-05   -0.83787E-04  1320   0.482E-02
   1 F= -.17354616E+04 E0= -.17354616E+04  d E =-.578146E-07  mag=    -4.0000

  free  energy   TOTEN  =     -1735.46162714 eV
  energy  without entropy=    -1735.46162708  energy(sigma->0) =    -1735.46162711
```

It started from the perfect crystal's positions, with the bonds round one or two ions bent to hold the extra charge, slightly shaken. In 15 steps F fell by 1.71 eV, E0 ended at −1735.4616 eV, and the largest force ended at 0.048 eV/Å. The cell's moment is −4.00 μB, against 0.00 without the defect. The relaxation and the second sampling of k took 25 min of wall time on 60 CPU cores.

Its atoms are Mn 1 to 3, Br 4 to 51, Sr 52 to 55, Cs 56 to 71, Hg 72 to 74 and Pb 75 to 80. These are the relaxed atoms nearest to the defect, and any others that moved far, with the moments that VASP found in their spheres.

| Atom | From the defect (Å) | Offset x, y, z (Å) | Moved (Å) | Moment (μB) |
|---|---|---|---|---|
| Hg73 (the defect's) | 0.00 | 0.00 0.00 0.00 | 0.03 | 0.01 |
| Br34 | 2.75 | −1.99 1.11 −1.54 | 0.10 | 0.01 |
| Br35 | 2.76 | −0.06 −2.33 −1.48 | 0.09 | 0.00 |
| Br50 | 2.77 | −0.01 2.17 1.72 | 0.09 | 0.00 |
| Br30 | 2.77 | 2.03 1.09 −1.55 | 0.13 | 0.01 |
| Br40 | 2.84 | 1.93 −1.20 1.70 | 0.11 | 0.02 |
| Br36 | 2.87 | −1.98 −1.19 1.71 | 0.14 | 0.03 |
| Cs63 | 4.67 | 0.01 0.18 −4.66 | 0.02 | 0.00 |
| Cs62 | 4.68 | 0.00 4.32 −1.78 | 0.02 | 0.00 |
| Cs64 | 4.76 | 3.99 2.07 1.56 | 0.03 | 0.00 |
| Cs65 | 4.76 | 4.00 −2.16 −1.43 | 0.02 | 0.00 |
| Cs57 | 4.78 | −4.02 −2.15 −1.43 | 0.01 | 0.00 |
| Cs56 | 4.79 | −4.03 2.08 1.54 | 0.01 | 0.00 |
| Cs67 | 4.89 | 0.00 −4.53 1.83 | 0.02 | 0.00 |

VASP's levels round the last filled one were these, in eV.

```
 spin component 1
 k-point     1 :       0.2300    0.2700    0.0000
  band No.  band energies     occupation
    332      -0.4670      1.00000
    333      -0.3872      1.00000
    334      -0.3360      1.00000
    335      -0.2661      1.00000
    336      -0.1464      1.00000
    337      -0.1026      1.00000
    338       1.7537      0.00000
    339       2.0924      0.00000
    340       2.5721      0.00000
    341       3.6361      0.00000
    342       3.8969      0.00000
    343       3.9247      0.00000
 spin component 2
 k-point     1 :       0.2300    0.2700    0.0000
  band No.  band energies     occupation
    336      -0.4537      1.00000
    337      -0.3641      1.00000
    338      -0.3093      1.00000
    339      -0.2668      1.00000
    340      -0.2181      1.00000
    341      -0.0849      1.00000
    342       0.0547      0.00000
    343       1.7571      0.00000
    344       2.1653      0.00000
    345       2.6110      0.00000
    346       3.7225      0.00000
    347       3.9837      0.00000
```

The mean potential at the atoms differs from the perfect cell's so that +0.049 eV is added to each, and the perfect cell's highest filled level, −0.026 eV, is taken away. The shares are from VASP's projections on the atoms.

| Spin | Band | Level (eV) | Filling | Atoms spanned | Largest shares |
|---|---|---|---|---|---|
| up | 337 | −0.03 | 1.00 | 35.6 | Mn1 7%, Pb75 5%, Pb76 5% |
| up | 338 | 1.83 | 0.00 | 13 | Hg73 15%, Hg72 15%, Hg74 15% |
| down | 341 | −0.01 | 1.00 | 40.5 | Pb80 5%, Mn2 4%, Pb76 4% |
| down | 342 | 0.13 | 0.00 | 32.5 | Mn2 7%, Pb79 6%, Mn3 6% |
| down | 343 | 1.83 | 0.00 | 13.2 | Hg74 15%, Hg73 15%, Hg72 13% |

The orbital that holds the hole, or part of it, spans 32.5 atoms and lies near the valence band's edge, so the hole has gone to the band. From this start the defect doesn't localise that carrier, so this isn't counted as a charge state of its own. The carrier is taken as free, which leaves out any weaker binding.

##### Charge 0

VASP printed this energy after each step of the relaxation, in eV, and then these last iterations.

```
   1 F= -.17349862E+04 E0= -.17349862E+04  d E =-.145699E-20  mag=    -5.0000
   1 F= -.17353871E+04 E0= -.17353871E+04  d E =-.173539E+04  mag=    -5.0024
   2 F= -.17354078E+04 E0= -.17354078E+04  d E =-.173541E+04  mag=    -4.9969
   3 F= -.17354110E+04 E0= -.17354110E+04  d E =-.173541E+04  mag=    -4.9993
   4 F= -.17354131E+04 E0= -.17354131E+04  d E =-.173541E+04  mag=    -5.0017
   5 F= -.17354132E+04 E0= -.17354132E+04  d E =-.173541E+04  mag=    -5.0013
   6 F= -.17354143E+04 E0= -.17354143E+04  d E =-.173541E+04  mag=    -5.0017
   7 F= -.17354140E+04 E0= -.17354140E+04  d E =-.173541E+04  mag=    -4.9983
   8 F= -.17354147E+04 E0= -.17354147E+04  d E =-.173541E+04  mag=    -4.9993
   9 F= -.17354149E+04 E0= -.17354149E+04  d E =-.173541E+04  mag=    -5.0007
  10 F= -.17354150E+04 E0= -.17354150E+04  d E =-.173542E+04  mag=    -4.9999
   1 F= -.17354151E+04 E0= -.17354151E+04  d E =-.154190E-15  mag=    -5.0000
   1 F= -.17352437E+04 E0= -.17352437E+04  d E =-.161089E-24  mag=    -4.9998
   1 F= -.17354152E+04 E0= -.17354152E+04  d E =-.389376E-16  mag=    -5.0000

       N       E                     dE             d eps       ncg     rms          rms(c)
...
DAV:  13    -0.173542043169E+04   -0.77758E-03   -0.41828E-02  1695   0.283E-01    0.421E-01
DAV:  14    -0.173541991341E+04    0.51828E-03   -0.26622E-03  1635   0.956E-02    0.350E-01
DAV:  15    -0.173541589278E+04    0.40206E-02   -0.86728E-03  1620   0.278E-01    0.259E-01
DAV:  16    -0.173541520981E+04    0.68297E-03   -0.11248E-02  1665   0.212E-01    0.222E-01
DAV:  17    -0.173541535518E+04   -0.14537E-03   -0.42577E-03  1425   0.110E-01    0.124E-01
DAV:  18    -0.173541520147E+04    0.15371E-03   -0.40841E-04  1125   0.479E-02
   1 F= -.17354152E+04 E0= -.17354152E+04  d E =-.389376E-16  mag=    -5.0000

  free  energy   TOTEN  =     -1735.41520147 eV
  energy  without entropy=    -1735.41520147  energy(sigma->0) =    -1735.41520147
```

At this charge every ion could keep its nominal one. It started from PET-MAD's structure, slightly shaken. In 14 steps F fell by 0.43 eV, E0 ended at −1735.4152 eV, and the largest force ended at 0.022 eV/Å. The cell's moment is −5.00 μB, against 0.00 without the defect. The relaxation and the second sampling of k took 27 min of wall time on 60 CPU cores.

Its atoms are Mn 1 to 3, Br 4 to 51, Sr 52 to 55, Cs 56 to 71, Hg 72 to 74 and Pb 75 to 80. These are the relaxed atoms nearest to the defect, and any others that moved far, with the moments that VASP found in their spheres.

| Atom | From the defect (Å) | Offset x, y, z (Å) | Moved (Å) | Moment (μB) |
|---|---|---|---|---|
| Hg73 (the defect's) | 0.00 | 0.00 0.00 0.00 | 0.04 | 0.00 |
| Br30 | 2.77 | 2.02 1.09 −1.55 | 0.13 | 0.00 |
| Br34 | 2.77 | −2.00 1.12 −1.57 | 0.13 | 0.00 |
| Br35 | 2.78 | −0.03 −2.32 −1.52 | 0.09 | 0.00 |
| Br50 | 2.78 | 0.00 2.20 1.70 | 0.09 | 0.00 |
| Br36 | 2.82 | −1.97 −1.16 1.65 | 0.08 | 0.00 |
| Br40 | 2.83 | 1.94 −1.19 1.69 | 0.09 | 0.00 |
| Cs63 | 4.67 | 0.01 0.17 −4.67 | 0.03 | 0.00 |
| Cs62 | 4.68 | 0.01 4.33 −1.77 | 0.03 | 0.00 |
| Cs64 | 4.76 | 3.99 2.07 1.55 | 0.01 | 0.00 |
| Cs65 | 4.76 | 4.00 −2.16 −1.42 | 0.01 | 0.00 |
| Cs57 | 4.78 | −4.02 −2.15 −1.43 | 0.01 | 0.00 |
| Cs56 | 4.78 | −4.02 2.08 1.54 | 0.01 | 0.00 |
| Cs67 | 4.87 | 0.00 −4.50 1.85 | 0.01 | 0.00 |

VASP's levels round the last filled one were these, in eV.

```
 spin component 1
 k-point     1 :       0.2300    0.2700    0.0000
  band No.  band energies     occupation
    332      -0.4301      1.00000
    333      -0.3717      1.00000
    334      -0.3035      1.00000
    335      -0.2341      1.00000
    336      -0.1214      1.00000
    337      -0.0481      1.00000
    338       1.7950      0.00000
    339       2.1676      0.00000
    340       2.6395      0.00000
    341       3.7151      0.00000
    342       4.0012      0.00000
    343       4.0510      0.00000
 spin component 2
 k-point     1 :       0.2300    0.2700    0.0000
  band No.  band energies     occupation
    337      -0.3581      1.00000
    338      -0.3011      1.00000
    339      -0.2508      1.00000
    340      -0.2092      1.00000
    341      -0.0861      1.00000
    342       0.0426      1.00000
    343       1.7883      0.00000
    344       2.2260      0.00000
    345       2.6674      0.00000
    346       3.7385      0.00000
    347       4.0133      0.00000
    348       4.0747      0.00000
```

The mean potential at the atoms differs from the perfect cell's so that +0.015 eV is added to each, and the perfect cell's highest filled level, −0.026 eV, is taken away. The shares are from VASP's projections on the atoms.

| Spin | Band | Level (eV) | Filling | Atoms spanned | Largest shares |
|---|---|---|---|---|---|
| up | 337 | −0.01 | 1.00 | 32.5 | Mn1 9%, Br16 4%, Br12 4% |
| up | 338 | 1.84 | 0.00 | 12.8 | Hg73 15%, Hg72 15%, Hg74 14% |
| down | 342 | 0.08 | 1.00 | 33.7 | Mn2 7%, Pb79 6%, Br18 5% |
| down | 343 | 1.83 | 0.00 | 13.2 | Hg73 15%, Hg74 15%, Hg72 14% |

E_defect − E_perfect = −1735.4152 − (−1702.6288) = −32.786 eV.

With the second sampling of k the same atoms gave this.

```
   1 F= -.17354429E+04 E0= -.17354429E+04  d E =-.665438E-14  mag=    -5.0000
```

There the difference is −1735.4429 − (−1702.6527) = −32.790 eV. The error bar is √(0.004² + 0.001²), which is rounded to 0.01 eV.

Against the pure elements, with E_F = 0, E_f = −32.786 + (−13.122) − (−49.055) = 3.15 ± 0.01 eV. It becomes 3.15 + (−4.63) − (−1.46) = −0.02 eV when Br-rich and 3.15 + (−3.29) − (−0.14) = 0.00 eV when Br-poor.

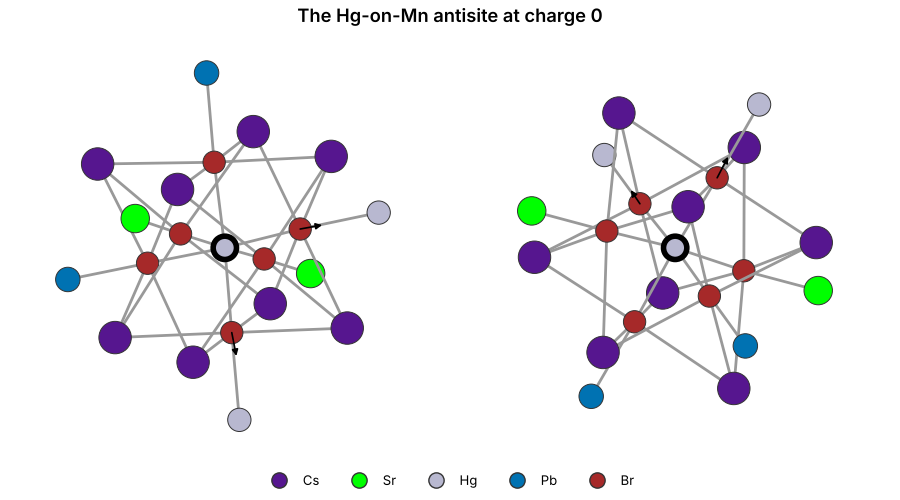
The relaxed atoms within 5.8 Å of the Hg-on-Mn antisite at charge 0, in two views. The defect's own atom has a thick black ring. An arrow starts at an atom's new place and shows the move that brought it there, 6 times enlarged, where that is over 0.1 Å.

##### Charge −1

VASP printed this energy after each step of the relaxation, in eV, and then these last iterations.

```
   1 F= -.17335192E+04 E0= -.17335192E+04  d E =-.587118E-08  mag=    -4.0000
   1 F= -.17337010E+04 E0= -.17337010E+04  d E =-.173370E+04  mag=    -4.0010
   2 F= -.17337310E+04 E0= -.17337310E+04  d E =-.173373E+04  mag=    -4.0002
   3 F= -.17337373E+04 E0= -.17337373E+04  d E =-.173374E+04  mag=    -3.9999
   4 F= -.17337420E+04 E0= -.17337420E+04  d E =-.173374E+04  mag=    -4.0003
   5 F= -.17337429E+04 E0= -.17337429E+04  d E =-.173374E+04  mag=    -4.0001
   6 F= -.17337438E+04 E0= -.17337438E+04  d E =-.173374E+04  mag=    -3.9998
   7 F= -.17337434E+04 E0= -.17337434E+04  d E =-.173374E+04  mag=    -4.0000
   1 F= -.17337447E+04 E0= -.17337447E+04  d E =-.337198E-09  mag=    -4.0000
   1 F= -.17337048E+04 E0= -.17337048E+04  d E =-.107452E-09  mag=    -4.0000
   1 F= -.17337445E+04 E0= -.17337445E+04  d E =-.241637E-09  mag=    -4.0000

       N       E                     dE             d eps       ncg     rms          rms(c)
...
DAV:   9    -0.173374638477E+04    0.17202E-01   -0.10520E-01  1695   0.608E-01    0.568E-01
DAV:  10    -0.173374683432E+04   -0.44955E-03   -0.30279E-02  1845   0.277E-01    0.449E-01
DAV:  11    -0.173374599973E+04    0.83459E-03   -0.22805E-03  1890   0.923E-02    0.303E-01
DAV:  12    -0.173374417416E+04    0.18256E-02   -0.89576E-03  1575   0.230E-01    0.232E-01
DAV:  13    -0.173374444666E+04   -0.27250E-03   -0.47736E-03  1620   0.974E-02    0.149E-01
DAV:  14    -0.173374446745E+04   -0.20786E-04   -0.30417E-04   945   0.363E-02
   1 F= -.17337445E+04 E0= -.17337445E+04  d E =-.241637E-09  mag=    -4.0000

  free  energy   TOTEN  =     -1733.74446745 eV
  energy  without entropy=    -1733.74446745  energy(sigma->0) =    -1733.74446745
```

It started from the perfect crystal's positions, with the bonds round one or two ions bent to hold the extra charge, slightly shaken. In 11 steps F fell by 0.23 eV, E0 ended at −1733.7445 eV, and the largest force ended at 0.039 eV/Å. The cell's moment is −4.00 μB, against 0.00 without the defect. The relaxation and the second sampling of k took 36 min of wall time on 60 CPU cores.

Its atoms are Mn 1 to 3, Br 4 to 51, Sr 52 to 55, Cs 56 to 71, Hg 72 to 74 and Pb 75 to 80. These are the relaxed atoms nearest to the defect, and any others that moved far, with the moments that VASP found in their spheres.

| Atom | From the defect (Å) | Offset x, y, z (Å) | Moved (Å) | Moment (μB) |
|---|---|---|---|---|
| Hg73 (the defect's) | 0.00 | 0.00 0.00 0.00 | 0.12 | 0.14 |
| Br34 | 2.77 | −2.00 1.10 −1.57 | 0.20 | 0.00 |
| Br30 | 2.80 | 2.05 1.09 −1.56 | 0.22 | 0.00 |
| Br50 | 2.85 | −0.01 2.20 1.82 | 0.16 | 0.03 |
| Br35 | 2.86 | −0.01 −2.46 −1.45 | 0.16 | 0.03 |
| Br40 | 2.88 | 1.97 −1.19 1.74 | 0.10 | 0.01 |
| Br36 | 2.88 | −1.99 −1.19 1.71 | 0.10 | 0.01 |
| Cs63 | 4.62 | 0.02 0.12 −4.62 | 0.05 | 0.00 |
| Cs62 | 4.62 | 0.02 4.29 −1.72 | 0.04 | 0.00 |
| Cs65 | 4.74 | 3.98 −2.18 −1.39 | 0.04 | 0.00 |
| Cs64 | 4.74 | 3.97 2.05 1.58 | 0.04 | 0.00 |
| Cs57 | 4.75 | −3.98 −2.18 −1.40 | 0.05 | 0.00 |
| Cs56 | 4.76 | −4.00 2.06 1.57 | 0.05 | 0.00 |
| Cs67 | 4.88 | 0.01 −4.51 1.86 | 0.07 | 0.00 |

VASP's levels round the last filled one were these, in eV.

```
 spin component 1
 k-point     1 :       0.2300    0.2700    0.0000
  band No.  band energies     occupation
    333      -0.3532      1.00000
    334      -0.2623      1.00000
    335      -0.2057      1.00000
    336      -0.0643      1.00000
    337       0.0077      1.00000
    338       1.5516      1.00000
    339       2.0692      0.00000
    340       2.5677      0.00000
    341       3.7373      0.00000
    342       4.0563      0.00000
    343       4.0944      0.00000
    344       4.1312      0.00000
 spin component 2
 k-point     1 :       0.2300    0.2700    0.0000
  band No.  band energies     occupation
    337      -0.3363      1.00000
    338      -0.2697      1.00000
    339      -0.1978      1.00000
    340      -0.1647      1.00000
    341      -0.0215      1.00000
    342       0.0966      1.00000
    343       1.7197      0.00000
    344       2.2567      0.00000
    345       2.7178      0.00000
    346       3.7765      0.00000
    347       4.0973      0.00000
    348       4.1514      0.00000
```

The mean potential at the atoms differs from the perfect cell's so that −0.007 eV is added to each, and the perfect cell's highest filled level, −0.026 eV, is taken away. The shares are from VASP's projections on the atoms.

| Spin | Band | Level (eV) | Filling | Atoms spanned | Largest shares |
|---|---|---|---|---|---|
| up | 338 | 1.57 | 1.00 | 12 | Hg73 18%, Hg72 16%, Hg74 11% |
| up | 339 | 2.09 | 0.00 | 10 | Hg74 24%, Hg72 17%, Br30 4% |
| down | 342 | 0.12 | 1.00 | 34.8 | Mn2 6%, Pb79 6%, Mn3 5% |
| down | 343 | 1.74 | 0.00 | 12.2 | Hg73 18%, Hg72 14%, Hg74 14% |

The orbital that holds the electron, or part of it, spans 12 atoms and lies near the conduction band's edge, so the electron has gone to the band. From this start the defect doesn't localise that carrier, so this isn't counted as a charge state of its own. The carrier is taken as free, which leaves out any weaker binding.

##### Its transition levels

Only charge 0 counts as a state of its own, so no level is found.

#### The Hg-on-Pb antisite, on site Pb2

##### Charge +2, started with one Pb oxidised by two

VASP printed this energy after each step of the relaxation, in eV, and then these last iterations.

```
   1 F= -.16937141E+04 E0= -.16937120E+04  d E =-.419345E-02  mag=    -0.1606
   1 F= -.16937905E+04 E0= -.16937903E+04  d E =-.169379E+04  mag=    -0.0113
   2 F= -.16938120E+04 E0= -.16938118E+04  d E =-.169381E+04  mag=    -0.0006
   3 F= -.16938250E+04 E0= -.16938249E+04  d E =-.169383E+04  mag=     0.0025
   4 F= -.16938322E+04 E0= -.16938322E+04  d E =-.169383E+04  mag=     0.0029
   5 F= -.16938393E+04 E0= -.16938393E+04  d E =-.169384E+04  mag=    -0.0014
   6 F= -.16938423E+04 E0= -.16938423E+04  d E =-.169384E+04  mag=    -0.0021
   7 F= -.16938444E+04 E0= -.16938444E+04  d E =-.169384E+04  mag=     0.0005
   8 F= -.16938443E+04 E0= -.16938443E+04  d E =-.169384E+04  mag=    -0.0006
   1 F= -.16938450E+04 E0= -.16938450E+04  d E =-.536098E-05  mag=    -0.0000
   1 F= -.16938349E+04 E0= -.16938349E+04  d E =-.266546E-04  mag=     0.0000
   1 F= -.16938450E+04 E0= -.16938450E+04  d E =-.794991E-05  mag=     0.0004
   1 F= -.16935857E+04 E0= -.16935857E+04  d E =-.290164E-08  mag=    -0.0011
   1 F= -.16938475E+04 E0= -.16938454E+04  d E =-.413124E-02  mag=    -9.8377

       N       E                     dE             d eps       ncg     rms          rms(c)
...
DAV:  17    -0.169384142731E+04    0.32056E-01   -0.70111E-02  1560   0.674E-01    0.106E+00
DAV:  18    -0.169384591542E+04   -0.44881E-02   -0.51941E-02  1712   0.397E-01    0.560E-01
DAV:  19    -0.169384742752E+04   -0.15121E-02   -0.98411E-03  1872   0.243E-01    0.368E-01
DAV:  20    -0.169384714125E+04    0.28628E-03   -0.48293E-03  1424   0.165E-01    0.218E-01
DAV:  21    -0.169384742188E+04   -0.28064E-03   -0.24111E-03  1664   0.894E-02    0.158E-01
DAV:  22    -0.169384749538E+04   -0.73491E-04   -0.31290E-04   840   0.463E-02
   1 F= -.16938475E+04 E0= -.16938454E+04  d E =-.413124E-02  mag=    -9.8377

  free  energy   TOTEN  =     -1693.84749538 eV
  energy  without entropy=    -1693.84336414  energy(sigma->0) =    -1693.84542976
```

It started from the atoms of charge 0, with that cation's neighbours drawn in. In 14 steps F fell by 0.13 eV, E0 ended at −1693.8454 eV, and the largest force ended at 0.043 eV/Å. The cell's moment is −9.84 μB, against 0.00 without the defect. The relaxation and the second sampling of k took 77 min of wall time on 16 CPU cores.

Its atoms are Mn 1 to 4, Br 5 to 52, Sr 53 to 56, Cs 57 to 72, Hg 73 to 75 and Pb 76 to 80. These are the relaxed atoms nearest to the defect, and any others that moved far, with the moments that VASP found in their spheres.

| Atom | From the defect (Å) | Offset x, y, z (Å) | Moved (Å) | Moment (μB) |
|---|---|---|---|---|
| Hg75 (the defect's) | 0.00 | 0.00 0.00 0.00 | 0.01 | −0.01 |
| Br33 | 2.72 | −0.02 2.24 1.55 | 0.21 | 0.00 |
| Br18 | 2.72 | −0.03 −2.22 −1.58 | 0.20 | −0.01 |
| Br47 | 2.91 | 2.09 −1.15 1.67 | 0.07 | −0.01 |
| Br37 | 2.91 | 2.05 1.18 −1.68 | 0.07 | 0.00 |
| Br19 | 2.91 | −2.08 −1.17 1.67 | 0.08 | 0.00 |
| Br17 | 2.94 | −2.11 1.16 −1.69 | 0.05 | −0.01 |
| Cs70 | 4.68 | 0.01 −4.32 1.80 | 0.10 | 0.00 |
| Cs69 | 4.69 | 0.00 −0.19 4.68 | 0.11 | 0.00 |
| Cs68 | 4.69 | 3.90 −2.14 −1.49 | 0.10 | 0.00 |
| Cs57 | 4.70 | −0.03 4.34 −1.80 | 0.09 | 0.00 |
| Cs58 | 4.70 | −0.02 0.21 −4.70 | 0.08 | 0.00 |
| Cs67 | 4.71 | 3.91 2.14 1.50 | 0.09 | 0.00 |
| Cs59 | 4.71 | −3.92 2.16 1.49 | 0.09 | 0.00 |

On the way, 1 of the magnetic ions' moments turned over, so this energy also has that change of spin order in it.

VASP's levels round the last filled one were these, in eV.

```
 spin component 1
 k-point     1 :       0.2300    0.2700    0.0000
  band No.  band energies     occupation
    328      -0.7330      1.00000
    329      -0.6107      1.00000
    330      -0.5346      1.00000
    331      -0.4417      1.00000
    332      -0.4076      1.00000
    333      -0.3201      1.00000
    334      -0.2216      0.07815
    335       1.6848      0.00000
    336       1.8187      0.00000
    337       1.9321      0.00000
    338       3.6489      0.00000
    339       3.7059      0.00000
 spin component 2
 k-point     1 :       0.2300    0.2700    0.0000
  band No.  band energies     occupation
    338      -0.5002      1.00000
    339      -0.4768      1.00000
    340      -0.4484      1.00000
    341      -0.3505      1.00000
    342      -0.3227      1.00000
    343      -0.2617      0.92185
    344      -0.1353      0.00000
    345       1.7438      0.00000
    346       1.8229      0.00000
    347       2.0557      0.00000
    348       3.7264      0.00000
    349       3.7639      0.00000
```

The mean potential at the atoms differs from the perfect cell's so that +0.143 eV is added to each, and the perfect cell's highest filled level, −0.026 eV, is taken away. The shares are from VASP's projections on the atoms.

| Spin | Band | Level (eV) | Filling | Atoms spanned | Largest shares |
|---|---|---|---|---|---|
| up | 333 | −0.15 | 1.00 | 29.5 | Pb78 7%, Mn1 6%, Br40 5% |
| up | 334 | −0.05 | 0.08 | 28.5 | Mn1 8%, Pb76 6%, Pb80 5% |
| up | 335 | 1.85 | 0.00 | 11.9 | Hg75 22%, Hg73 11%, Hg74 9% |
| down | 343 | −0.09 | 0.92 | 23.7 | Mn3 8%, Mn2 8%, Mn4 6% |
| down | 344 | 0.03 | 0.00 | 28.8 | Pb77 9%, Br23 7%, Br41 6% |
| down | 345 | 1.91 | 0.00 | 12.1 | Hg73 20%, Hg75 17%, Br45 5% |

The orbital that holds the hole, or part of it, spans 28.5 atoms and lies near the valence band's edge, so the hole has gone to the band. From this start the defect doesn't localise that carrier, so this isn't counted as a charge state of its own. The carrier is taken as free, which leaves out any weaker binding.

##### Charge +1

VASP printed this energy after each step of the relaxation, in eV, and then these last iterations.

```
   1 F= -.16932113E+04 E0= -.16932058E+04  d E =-.111009E-01  mag=    -0.1522
   1 F= -.16938666E+04 E0= -.16938610E+04  d E =-.169387E+04  mag=    -0.0959
   2 F= -.16939948E+04 E0= -.16939904E+04  d E =-.169399E+04  mag=    -0.5185
   3 F= -.16940250E+04 E0= -.16940236E+04  d E =-.169402E+04  mag=    -0.9071
   4 F= -.16940359E+04 E0= -.16940357E+04  d E =-.169404E+04  mag=    -0.9995
   5 F= -.16940390E+04 E0= -.16940390E+04  d E =-.169404E+04  mag=    -1.0102
   6 F= -.16940367E+04 E0= -.16940367E+04  d E =-.169404E+04  mag=    -0.9991
   7 F= -.16940418E+04 E0= -.16940418E+04  d E =-.169404E+04  mag=    -0.9973
   8 F= -.16940414E+04 E0= -.16940413E+04  d E =-.169404E+04  mag=    -1.0038
   9 F= -.16940433E+04 E0= -.16940433E+04  d E =-.169404E+04  mag=    -0.9979
  10 F= -.16940441E+04 E0= -.16940441E+04  d E =-.169404E+04  mag=    -0.9970
   1 F= -.16940448E+04 E0= -.16940448E+04  d E =-.221751E-04  mag=    -0.9996

       N       E                     dE             d eps       ncg     rms          rms(c)
DAV:   1    -0.169413425498E+04   -0.16941E+04   -0.28043E+00  1800   0.562E+00    0.259E+00
DAV:   2    -0.169411269444E+04    0.21561E-01   -0.32753E-01  1485   0.121E+00    0.156E+00
DAV:   3    -0.169405870421E+04    0.53990E-01   -0.77400E-02  1755   0.747E-01    0.799E-01
DAV:   4    -0.169404303770E+04    0.15667E-01   -0.86994E-02  1635   0.652E-01    0.346E-01
DAV:   5    -0.169404497284E+04   -0.19351E-02   -0.19993E-02  1695   0.271E-01    0.316E-01
DAV:   6    -0.169404484214E+04    0.13069E-03   -0.12024E-03  1470   0.816E-02
   1 F= -.16940448E+04 E0= -.16940448E+04  d E =-.221751E-04  mag=    -0.9996

  free  energy   TOTEN  =     -1694.04484214 eV
  energy  without entropy=    -1694.04481997  energy(sigma->0) =    -1694.04483106
```

It started from the perfect crystal's positions, with the bonds round one or two ions bent to hold the extra charge, slightly shaken. In 12 steps F fell by 0.83 eV, E0 ended at −1694.0448 eV, and the largest force ended at 0.026 eV/Å. The cell's moment is −1.00 μB, against 0.00 without the defect. The relaxation and the second sampling of k took 26 min of wall time on 60 CPU cores.

Its atoms are Mn 1 to 4, Br 5 to 52, Sr 53 to 56, Cs 57 to 72, Hg 73 to 75 and Pb 76 to 80. These are the relaxed atoms nearest to the defect, and any others that moved far, with the moments that VASP found in their spheres.

| Atom | From the defect (Å) | Offset x, y, z (Å) | Moved (Å) | Moment (μB) |
|---|---|---|---|---|
| Hg75 (the defect's) | 0.00 | 0.00 0.00 0.00 | 0.01 | 0.00 |
| Br33 | 2.76 | −0.01 2.27 1.56 | 0.18 | −0.01 |
| Br18 | 2.76 | −0.02 −2.26 −1.59 | 0.16 | −0.01 |
| Br37 | 2.86 | 2.02 1.16 −1.66 | 0.12 | 0.00 |
| Br19 | 2.86 | −2.03 −1.15 1.65 | 0.11 | −0.01 |
| Br47 | 2.91 | 2.08 −1.15 1.67 | 0.07 | −0.01 |
| Br17 | 2.93 | −2.10 1.15 −1.68 | 0.06 | 0.00 |
| Cs70 | 4.69 | 0.02 −4.33 1.79 | 0.08 | 0.00 |
| Cs58 | 4.70 | −0.03 0.18 −4.70 | 0.08 | 0.00 |
| Cs57 | 4.71 | −0.03 4.35 −1.80 | 0.08 | 0.00 |
| Cs67 | 4.71 | 3.92 2.13 1.52 | 0.09 | 0.00 |
| Cs59 | 4.71 | −3.92 2.16 1.48 | 0.09 | 0.00 |
| Cs69 | 4.72 | 0.01 −0.19 4.71 | 0.07 | 0.00 |
| Cs68 | 4.72 | 3.93 −2.15 −1.49 | 0.08 | 0.00 |

VASP's levels round the last filled one were these, in eV.

```
 spin component 1
 k-point     1 :       0.2300    0.2700    0.0000
  band No.  band energies     occupation
    333      -0.5437      1.00000
    334      -0.4468      1.00000
    335      -0.4097      1.00000
    336      -0.3743      1.00000
    337      -0.3303      1.00000
    338      -0.2709      1.00000
    339      -0.1160      0.00021
    340       1.7629      0.00000
    341       1.8949      0.00000
    342       2.0569      0.00000
    343       3.7595      0.00000
    344       3.7963      0.00000
 spin component 2
 k-point     1 :       0.2300    0.2700    0.0000
  band No.  band energies     occupation
    334      -0.4815      1.00000
    335      -0.4245      1.00000
    336      -0.4070      1.00000
    337      -0.3543      1.00000
    338      -0.2917      1.00000
    339      -0.2159      0.99979
    340       1.7524      0.00000
    341       1.8868      0.00000
    342       2.0467      0.00000
    343       3.6842      0.00000
    344       3.7210      0.00000
    345       3.8328      0.00000
```

The mean potential at the atoms differs from the perfect cell's so that +0.111 eV is added to each, and the perfect cell's highest filled level, −0.026 eV, is taken away. The shares are from VASP's projections on the atoms.

| Spin | Band | Level (eV) | Filling | Atoms spanned | Largest shares |
|---|---|---|---|---|---|
| up | 338 | −0.13 | 1.00 | 29.3 | Mn1 8%, Br11 7%, Br17 5% |
| up | 339 | 0.02 | 0.00 | 28.2 | Pb77 7%, Pb76 7%, Mn1 6% |
| up | 340 | 1.90 | 0.00 | 11.6 | Hg75 21%, Hg73 16%, Hg74 5% |
| down | 339 | −0.08 | 1.00 | 31.5 | Pb80 7%, Pb77 6%, Mn4 5% |
| down | 340 | 1.89 | 0.00 | 11.6 | Hg75 22%, Hg73 15%, Hg74 4% |

The orbital that holds the hole, or part of it, spans 28.2 atoms and lies near the valence band's edge, so the hole has gone to the band. From this start the defect doesn't localise that carrier, so this isn't counted as a charge state of its own. The carrier is taken as free, which leaves out any weaker binding.

##### Charge 0

VASP printed this energy after each step of the relaxation, in eV, and then these last iterations.

```
   1 F= -.16936151E+04 E0= -.16936151E+04  d E =-.443676E-20  mag=     0.0000
   1 F= -.16940776E+04 E0= -.16940776E+04  d E =-.169408E+04  mag=    -0.0000
   2 F= -.16941441E+04 E0= -.16941441E+04  d E =-.169414E+04  mag=    -0.0000
   3 F= -.16941654E+04 E0= -.16941654E+04  d E =-.169417E+04  mag=    -0.0000
   4 F= -.16941717E+04 E0= -.16941717E+04  d E =-.169417E+04  mag=    -0.0000
   5 F= -.16941748E+04 E0= -.16941748E+04  d E =-.169417E+04  mag=    -0.0000
   6 F= -.16941753E+04 E0= -.16941753E+04  d E =-.169418E+04  mag=     0.0000
   7 F= -.16941754E+04 E0= -.16941754E+04  d E =-.169418E+04  mag=     0.0000
   8 F= -.16941774E+04 E0= -.16941774E+04  d E =-.169418E+04  mag=     0.0000
   9 F= -.16941761E+04 E0= -.16941761E+04  d E =-.169418E+04  mag=     0.0000
  10 F= -.16941785E+04 E0= -.16941785E+04  d E =-.169418E+04  mag=     0.0000
  11 F= -.16941787E+04 E0= -.16941787E+04  d E =-.169418E+04  mag=     0.0000
   1 F= -.16941792E+04 E0= -.16941792E+04  d E =-.567163E-34  mag=    -0.0000

       N       E                     dE             d eps       ncg     rms          rms(c)
DAV:   1    -0.169425049957E+04   -0.16943E+04   -0.20894E+00  1755   0.475E+00    0.229E+00
DAV:   2    -0.169423220230E+04    0.18297E-01   -0.23801E-01  1515   0.106E+00    0.133E+00
DAV:   3    -0.169419039439E+04    0.41808E-01   -0.67413E-02  1800   0.629E-01    0.645E-01
DAV:   4    -0.169417831661E+04    0.12078E-01   -0.67513E-02  1590   0.542E-01    0.263E-01
DAV:   5    -0.169417936180E+04   -0.10452E-02   -0.14677E-02  1650   0.230E-01    0.255E-01
DAV:   6    -0.169417923519E+04    0.12661E-03   -0.11213E-03  1515   0.768E-02
   1 F= -.16941792E+04 E0= -.16941792E+04  d E =-.567163E-34  mag=    -0.0000

  free  energy   TOTEN  =     -1694.17923519 eV
  energy  without entropy=    -1694.17923519  energy(sigma->0) =    -1694.17923519
```

At this charge every ion could keep its nominal one. It started from PET-MAD's structure, slightly shaken. In 13 steps F fell by 0.56 eV, E0 ended at −1694.1792 eV, and the largest force ended at 0.031 eV/Å. The cell's moment is 0.00 μB, against 0.00 without the defect. The relaxation and the second sampling of k took 20 min of wall time on 60 CPU cores.

Its atoms are Mn 1 to 4, Br 5 to 52, Sr 53 to 56, Cs 57 to 72, Hg 73 to 75 and Pb 76 to 80. These are the relaxed atoms nearest to the defect, and any others that moved far, with the moments that VASP found in their spheres.

| Atom | From the defect (Å) | Offset x, y, z (Å) | Moved (Å) | Moment (μB) |
|---|---|---|---|---|
| Hg75 (the defect's) | 0.00 | 0.00 0.00 0.00 | 0.00 | 0.00 |
| Br33 | 2.74 | 0.00 2.25 1.57 | 0.18 | 0.00 |
| Br18 | 2.74 | 0.01 −2.25 −1.57 | 0.18 | 0.00 |
| Br19 | 2.88 | −2.03 −1.17 1.68 | 0.09 | −0.01 |
| Br37 | 2.89 | 2.04 1.17 −1.68 | 0.09 | 0.01 |
| Br17 | 2.89 | −2.07 1.15 −1.67 | 0.09 | 0.01 |
| Br47 | 2.89 | 2.07 −1.15 1.66 | 0.09 | −0.01 |
| Cs57 | 4.71 | −0.01 4.35 −1.80 | 0.07 | 0.00 |
| Cs70 | 4.71 | 0.01 −4.35 1.80 | 0.07 | 0.00 |
| Cs69 | 4.72 | 0.01 −0.20 4.72 | 0.07 | 0.00 |
| Cs58 | 4.72 | 0.00 0.20 −4.72 | 0.07 | 0.00 |
| Cs60 | 4.73 | −3.95 −2.13 −1.50 | 0.06 | 0.00 |
| Cs59 | 4.73 | −3.95 2.14 1.48 | 0.06 | 0.00 |
| Cs67 | 4.73 | 3.95 2.13 1.50 | 0.06 | 0.00 |

VASP's levels round the last filled one were these, in eV.

```
 spin component 1
 k-point     1 :       0.2300    0.2700    0.0000
  band No.  band energies     occupation
    334      -0.4313      1.00000
    335      -0.4112      1.00000
    336      -0.3617      1.00000
    337      -0.3178      1.00000
    338      -0.2694      1.00000
    339      -0.1516      1.00000
    340       1.8117      0.00000
    341       1.9124      0.00000
    342       2.1130      0.00000
    343       3.7538      0.00000
    344       3.7805      0.00000
    345       3.9493      0.00000
 spin component 2
 k-point     1 :       0.2300    0.2700    0.0000
  band No.  band energies     occupation
    334      -0.4341      1.00000
    335      -0.4143      1.00000
    336      -0.3627      1.00000
    337      -0.3181      1.00000
    338      -0.2703      1.00000
    339      -0.1523      1.00000
    340       1.8117      0.00000
    341       1.9122      0.00000
    342       2.1130      0.00000
    343       3.7541      0.00000
    344       3.7813      0.00000
    345       3.9497      0.00000
```

The mean potential at the atoms differs from the perfect cell's so that +0.077 eV is added to each, and the perfect cell's highest filled level, −0.026 eV, is taken away. The shares are from VASP's projections on the atoms.

| Spin | Band | Level (eV) | Filling | Atoms spanned | Largest shares |
|---|---|---|---|---|---|
| up | 339 | −0.05 | 1.00 | 29.8 | Pb76 7%, Mn1 6%, Pb77 6% |
| up | 340 | 1.92 | 0.00 | 12.6 | Hg75 21%, Hg74 10%, Hg73 10% |
| down | 339 | −0.05 | 1.00 | 30.3 | Pb80 7%, Pb77 6%, Mn4 6% |
| down | 340 | 1.92 | 0.00 | 12.5 | Hg75 21%, Hg74 10%, Hg73 10% |

E_defect − E_perfect = −1694.1792 − (−1702.6288) = 8.450 eV.

With the second sampling of k the same atoms gave this.

```
   1 F= -.16941859E+04 E0= -.16941859E+04  d E =-.574353E-14  mag=     0.0000
```

There the difference is −1694.1859 − (−1702.6527) = 8.467 eV. The error bar is √(0.017² + 0.002²), which is rounded to 0.02 eV.

Against the pure elements, with E_F = 0, E_f = 8.450 − (−49.055) + (−55.900) = 1.60 ± 0.02 eV. It becomes 1.60 − (−1.46) + (−3.05) = 0.01 eV when Br-rich and 1.60 − (−0.14) + (−1.71) = 0.03 eV when Br-poor.

##### Charge −1

VASP printed this energy after each step of the relaxation, in eV, and then these last iterations.

```
   1 F= -.16924078E+04 E0= -.16924078E+04  d E =-.575153E-15  mag=     1.0000
   1 F= -.16925644E+04 E0= -.16925644E+04  d E =-.169256E+04  mag=    -0.9999
   2 F= -.16926069E+04 E0= -.16926069E+04  d E =-.169261E+04  mag=    -1.0012
   3 F= -.16926114E+04 E0= -.16926114E+04  d E =-.169261E+04  mag=    -1.0002
   4 F= -.16926127E+04 E0= -.16926127E+04  d E =-.169261E+04  mag=    -0.9996
   5 F= -.16926020E+04 E0= -.16926020E+04  d E =-.169260E+04  mag=    -1.0005
   6 F= -.16926136E+04 E0= -.16926136E+04  d E =-.169261E+04  mag=    -0.9998
   7 F= -.16926139E+04 E0= -.16926139E+04  d E =-.169261E+04  mag=    -0.9999
   1 F= -.16926143E+04 E0= -.16926143E+04  d E =-.112733E-19  mag=    -1.0000
   1 F= -.16926063E+04 E0= -.16926063E+04  d E =-.337002E-15  mag=    -1.0000
   1 F= -.16926149E+04 E0= -.16926149E+04  d E =-.266945E-21  mag=    -1.0000

       N       E                     dE             d eps       ncg     rms          rms(c)
...
DAV:   8    -0.169261621762E+04    0.47828E-02   -0.95942E-03  1830   0.261E-01    0.161E-01
DAV:   9    -0.169261597989E+04    0.23772E-03   -0.64555E-03  1695   0.128E-01    0.148E-01
DAV:  10    -0.169261569401E+04    0.28588E-03   -0.43076E-04  1140   0.561E-02    0.104E-01
DAV:  11    -0.169261479373E+04    0.90028E-03   -0.22462E-03  1410   0.140E-01    0.763E-02
DAV:  12    -0.169261487618E+04   -0.82456E-04   -0.21048E-03  1545   0.685E-02    0.616E-02
DAV:  13    -0.169261487531E+04    0.87035E-06   -0.23889E-04   825   0.298E-02
   1 F= -.16926149E+04 E0= -.16926149E+04  d E =-.266945E-21  mag=    -1.0000

  free  energy   TOTEN  =     -1692.61487531 eV
  energy  without entropy=    -1692.61487531  energy(sigma->0) =    -1692.61487531
```

It has 1 electron more than the nominal charges would give. It started from the perfect crystal's positions, with the bonds round one or two ions bent to hold the extra charge, slightly shaken. In 11 steps F fell by 0.21 eV, E0 ended at −1692.6149 eV, and the largest force ended at 0.032 eV/Å. The cell's moment is −1.00 μB, against 0.00 without the defect. The relaxation and the second sampling of k took 18 min of wall time on 60 CPU cores.

Its atoms are Mn 1 to 4, Br 5 to 52, Sr 53 to 56, Cs 57 to 72, Hg 73 to 75 and Pb 76 to 80. These are the relaxed atoms nearest to the defect, and any others that moved far, with the moments that VASP found in their spheres.

| Atom | From the defect (Å) | Offset x, y, z (Å) | Moved (Å) | Moment (μB) |
|---|---|---|---|---|
| Hg75 (the defect's) | 0.00 | 0.00 0.00 0.00 | 0.07 | −0.34 |
| Br33 | 2.91 | 0.00 2.34 1.73 | 0.03 | −0.04 |
| Br18 | 2.94 | 0.00 −2.45 −1.61 | 0.01 | −0.04 |
| Br37 | 2.99 | 2.15 1.16 −1.73 | 0.07 | −0.03 |
| Br17 | 3.00 | −2.17 1.15 −1.72 | 0.07 | −0.03 |
| Br19 | 3.06 | −2.12 −1.27 1.81 | 0.04 | −0.05 |
| Br47 | 3.07 | 2.16 −1.26 1.79 | 0.05 | −0.04 |
| Cs57 | 4.61 | 0.00 4.27 −1.74 | 0.11 | 0.00 |
| Cs58 | 4.64 | 0.00 0.14 −4.64 | 0.10 | 0.00 |
| Cs67 | 4.67 | 3.91 2.05 1.53 | 0.12 | 0.00 |
| Cs59 | 4.67 | −3.91 2.07 1.51 | 0.12 | 0.00 |
| Cs60 | 4.69 | −3.91 −2.16 −1.43 | 0.11 | 0.00 |
| Cs68 | 4.69 | 3.91 −2.18 −1.41 | 0.12 | 0.00 |
| Cs69 | 4.73 | 0.00 −0.25 4.72 | 0.11 | 0.00 |

VASP's levels round the last filled one were these, in eV.

```
 spin component 1
 k-point     1 :       0.2300    0.2700    0.0000
  band No.  band energies     occupation
    334      -0.4225      1.00000
    335      -0.3493      1.00000
    336      -0.3335      1.00000
    337      -0.2565      1.00000
    338      -0.1621      1.00000
    339      -0.0726      1.00000
    340       1.7230      0.00000
    341       2.0069      0.00000
    342       2.2144      0.00000
    343       3.8664      0.00000
    344       3.8830      0.00000
    345       4.0100      0.00000
 spin component 2
 k-point     1 :       0.2300    0.2700    0.0000
  band No.  band energies     occupation
    335      -0.3685      1.00000
    336      -0.3456      1.00000
    337      -0.2746      1.00000
    338      -0.1826      1.00000
    339      -0.0893      1.00000
    340       1.3014      1.00000
    341       1.9734      0.00000
    342       2.2010      0.00000
    343       3.8573      0.00000
    344       3.8719      0.00000
    345       4.0021      0.00000
    346       4.2192      0.00000
```

The mean potential at the atoms differs from the perfect cell's so that +0.060 eV is added to each, and the perfect cell's highest filled level, −0.026 eV, is taken away. The shares are from VASP's projections on the atoms.

| Spin | Band | Level (eV) | Filling | Atoms spanned | Largest shares |
|---|---|---|---|---|---|
| up | 339 | 0.01 | 1.00 | 24 | Mn1 10%, Mn3 9%, Pb77 5% |
| up | 340 | 1.81 | 0.00 | 5.5 | Hg75 41%, Hg73 5%, Br33 5% |
| down | 340 | 1.39 | 1.00 | 5 | Hg75 42%, Br18 6%, Br33 6% |
| down | 341 | 2.06 | 0.00 | 8 | Hg73 31%, Hg74 9%, Br6 6% |

VASP's potentials at the atoms were these, in eV.

```
       1 -79.0049       2 -79.0285       3 -79.0049       4 -79.0270       5 -68.8762
       6 -69.3649       7 -68.8583       8 -68.6846       9 -69.1390      10 -68.6789
      11 -68.8303      12 -68.7659      13 -68.9942      14 -68.6769      15 -68.7414
      16 -68.6753      17 -68.7684      18 -68.9703      19 -68.6701      20 -68.6824
      21 -69.4137      22 -68.6800      23 -68.9945      24 -68.7514      25 -68.8291
      26 -68.6809      27 -68.7642      28 -68.6765      29 -68.8284      30 -69.4477
      31 -68.8285      32 -68.6789      33 -69.0095      34 -68.6758      35 -68.8647
      36 -68.7626      37 -68.7674      38 -68.6777      39 -68.7498      40 -68.6811
      41 -68.9960      42 -69.1371      43 -68.9983      44 -68.6745      45 -69.3643
      46 -68.6738      47 -68.6699      48 -68.7453      49 -68.8720      50 -68.6834
      51 -68.7693      52 -68.6810      53 -44.0136      54 -44.0119      55 -44.0179
      56 -44.0144      57 -55.1040      58 -55.0984      59 -55.1504      60 -55.1338
      61 -55.1520      62 -55.1497      63 -55.0980      64 -55.1047      65 -55.1454
      66 -55.1487      67 -55.1372      68 -55.1341      69 -55.0897      70 -55.0843
      71 -55.1055      72 -55.1047      73 -47.6224      74 -47.6662      75 -46.5814
      76-102.3442      77-102.5500      78-102.2719      79-102.2689      80-102.3413
```

The point-charge model gives +0.127 eV for the images. Beyond 7.99 Å the 26 far atoms' potentials differ from the model's by +0.047 V, with a scatter of 0.033 V. So E_corr = 0.127 − (−1)(0.047) = +0.175 eV.

E_defect − E_perfect = −1692.6149 − (−1702.6288) = 10.014 eV.

With the second sampling of k the same atoms gave this.

```
   1 F= -.16926400E+04 E0= -.16926400E+04  d E =-.688063E-12  mag=    -1.0000
```

There the difference is −1692.6400 − (−1702.6527) = 10.013 eV. The error bar is √(0.001² + 0.033² + 0.002²), which is rounded to 0.04 eV.

Against the pure elements, with E_F = 0, E_f = 10.014 + (0.175) − (−49.055) + (−55.900) + (−1)(0.128) = 3.21 ± 0.04 eV. It becomes 3.21 − (−1.46) + (−3.05) = 1.63 eV when Br-rich and 3.21 − (−0.14) + (−1.71) = 1.65 eV when Br-poor.

##### Its transition levels

Its lowest states cross where E_F = (3.21 − (1.60))/1 = 1.61 eV, from 0 to −1.

#### The Pb vacancy, on site Pb2

##### Charge +1

VASP printed this energy after each step of the relaxation, in eV, and then these last iterations.

```
   1 F= -.16409706E+04 E0= -.16409661E+04  d E =-.895879E-02  mag=     0.4749
   1 F= -.16417286E+04 E0= -.16417262E+04  d E =-.164173E+04  mag=    -1.1385
   2 F= -.16421741E+04 E0= -.16421737E+04  d E =-.164217E+04  mag=    -1.0222
   3 F= -.16424729E+04 E0= -.16424704E+04  d E =-.164247E+04  mag=    -0.7948
   4 F= -.16425648E+04 E0= -.16425601E+04  d E =-.164256E+04  mag=    -0.4210
   5 F= -.16427032E+04 E0= -.16426983E+04  d E =-.164270E+04  mag=    -0.4081
   6 F= -.16427671E+04 E0= -.16427627E+04  d E =-.164277E+04  mag=    -0.5266
   7 F= -.16428666E+04 E0= -.16428617E+04  d E =-.164287E+04  mag=    -0.4052
   8 F= -.16428883E+04 E0= -.16428833E+04  d E =-.164289E+04  mag=    -0.3299
   9 F= -.16429181E+04 E0= -.16429131E+04  d E =-.164292E+04  mag=    -0.3826
  10 F= -.16429252E+04 E0= -.16429203E+04  d E =-.164293E+04  mag=    -0.4042
  11 F= -.16429331E+04 E0= -.16429282E+04  d E =-.164293E+04  mag=    -0.4197
  12 F= -.16429361E+04 E0= -.16429315E+04  d E =-.164294E+04  mag=    -0.4524
  13 F= -.16429230E+04 E0= -.16429189E+04  d E =-.164292E+04  mag=    -0.5646
  14 F= -.16429412E+04 E0= -.16429369E+04  d E =-.164294E+04  mag=    -0.5334
  15 F= -.16429435E+04 E0= -.16429393E+04  d E =-.164294E+04  mag=    -0.5489
  16 F= -.16429466E+04 E0= -.16429426E+04  d E =-.164295E+04  mag=    -0.5985
  17 F= -.16429504E+04 E0= -.16429470E+04  d E =-.164295E+04  mag=    -0.6912
  18 F= -.16429527E+04 E0= -.16429499E+04  d E =-.164295E+04  mag=    -0.7589
  19 F= -.16429551E+04 E0= -.16429523E+04  d E =-.164296E+04  mag=    -0.7766
   1 F= -.16429562E+04 E0= -.16429536E+04  d E =-.527404E-02  mag=    -0.7798

       N       E                     dE             d eps       ncg     rms          rms(c)
...
DAV:   7    -0.164295753212E+04    0.32136E-02   -0.72115E-03  1665   0.215E-01    0.337E-01
DAV:   8    -0.164295694023E+04    0.59190E-03   -0.45280E-03  1680   0.134E-01    0.224E-01
DAV:   9    -0.164295662452E+04    0.31571E-03   -0.63427E-04  1290   0.628E-02    0.114E-01
DAV:  10    -0.164295638140E+04    0.24312E-03   -0.38620E-04  1065   0.531E-02    0.797E-02
DAV:  11    -0.164295621659E+04    0.16482E-03   -0.43233E-04  1095   0.548E-02    0.587E-02
DAV:  12    -0.164295623154E+04   -0.14951E-04   -0.30648E-04   960   0.309E-02
   1 F= -.16429562E+04 E0= -.16429536E+04  d E =-.527404E-02  mag=    -0.7798

  free  energy   TOTEN  =     -1642.95623154 eV
  energy  without entropy=    -1642.95095750  energy(sigma->0) =    -1642.95359452
```

It has 3 holes more than the nominal charges would give. It started from the perfect crystal's positions, with the bonds round one or two ions bent to hold the extra charge, slightly shaken. In 21 steps F fell by 1.99 eV, E0 ended at −1642.9536 eV, and the largest force ended at 0.055 eV/Å. The cell's moment is −0.78 μB, against 0.00 without the defect. The relaxation and the second sampling of k took 44 min of wall time on 60 CPU cores.

Its atoms are Mn 1 to 4, Br 5 to 52, Sr 53 to 56, Cs 57 to 72, Hg 73 to 74 and Pb 75 to 79. These are the relaxed atoms nearest to the defect, and any others that moved far, with the moments that VASP found in their spheres.

| Atom | From the defect (Å) | Offset x, y, z (Å) | Moved (Å) | Moment (μB) |
|---|---|---|---|---|
| Br33 | 2.80 | 0.07 2.30 1.60 | 0.15 | 0.01 |
| Br18 | 2.81 | −0.01 −2.26 −1.67 | 0.16 | −0.03 |
| Br19 | 2.98 | −2.14 −1.19 1.71 | 0.07 | 0.00 |
| Br47 | 3.13 | 2.23 −1.22 1.82 | 0.14 | 0.09 |
| Br37 | 3.13 | 2.22 1.26 −1.81 | 0.16 | −0.09 |
| Br17 | 3.13 | −2.24 1.22 −1.82 | 0.16 | −0.09 |
| Cs70 | 4.55 | −0.02 −4.23 1.69 | 0.24 | 0.00 |
| Cs69 | 4.59 | −0.03 −0.13 4.59 | 0.21 | 0.00 |
| Cs59 | 4.61 | −3.82 2.12 1.48 | 0.19 | 0.00 |
| Cs57 | 4.62 | 0.01 4.29 −1.72 | 0.15 | 0.00 |
| Cs60 | 4.66 | −3.88 −2.12 −1.48 | 0.13 | 0.00 |
| Cs58 | 4.66 | 0.02 0.13 −4.66 | 0.13 | 0.00 |
| Cs68 | 4.67 | 3.85 −2.18 −1.50 | 0.15 | 0.00 |
| Cs67 | 4.70 | 3.89 2.16 1.54 | 0.12 | 0.00 |
| Mn1 | 5.63 | −3.98 2.28 −3.27 | 0.07 | 4.32 |

VASP's levels round the last filled one were these, in eV.

```
 spin component 1
 k-point     1 :       0.2300    0.2700    0.0000
  band No.  band energies     occupation
    327      -0.6958      1.00000
    328      -0.6162      1.00000
    329      -0.5432      1.00000
    330      -0.3704      1.00000
    331      -0.3323      1.00000
    332      -0.2664      1.00000
    333      -0.1488      0.10872
    334       0.0552      0.00000
    335       1.8403      0.00000
    336       2.0614      0.00000
    337       3.2492      0.00000
    338       3.3333      0.00000
 spin component 2
 k-point     1 :       0.2300    0.2700    0.0000
  band No.  band energies     occupation
    328      -0.6156      1.00000
    329      -0.5136      1.00000
    330      -0.3863      1.00000
    331      -0.3322      1.00000
    332      -0.2725      1.00000
    333      -0.1837      0.89128
    334      -0.0885      0.00000
    335       1.8314      0.00000
    336       2.0563      0.00000
    337       3.0823      0.00000
    338       3.1897      0.00000
    339       3.2092      0.00000
```

The mean potential at the atoms differs from the perfect cell's so that +0.220 eV is added to each, and the perfect cell's highest filled level, −0.026 eV, is taken away. The shares are from VASP's projections on the atoms.

| Spin | Band | Level (eV) | Filling | Atoms spanned | Largest shares |
|---|---|---|---|---|---|
| up | 332 | −0.02 | 1.00 | 20.3 | Pb78 9%, Pb77 7%, Br52 7% |
| up | 333 | 0.10 | 0.11 | 8.4 | Mn1 27%, Br17 16%, Br11 10% |
| up | 334 | 0.30 | 0.00 | 5.9 | Mn3 34%, Br37 15%, Br31 11% |
| down | 333 | 0.06 | 0.89 | 7.4 | Mn2 28%, Br19 21%, Br25 8% |
| down | 334 | 0.16 | 0.00 | 8.1 | Mn4 28%, Br47 15%, Br29 10% |

VASP's potentials at the atoms were these, in eV.

```
       1 -80.0454       2 -79.2740       3 -80.2934       4 -80.1320       5 -69.0588
       6 -69.7167       7 -69.0692       8 -68.7011       9 -69.3095      10 -68.6894
      11 -69.2998      12 -68.9223      13 -69.2667      14 -68.7039      15 -68.8042
      16 -68.7046      17 -69.1306      18 -68.8223      19 -68.5633      20 -68.7313
      21 -69.8467      22 -68.7233      23 -69.2355      24 -68.8087      25 -69.0149
      26 -68.7007      27 -68.9273      28 -68.7244      29 -69.3153      30 -69.8397
      31 -69.3135      32 -68.7276      33 -68.7714      34 -68.7125      35 -69.2577
      36 -68.7175      37 -69.2203      38 -68.6953      39 -68.8064      40 -68.7287
      41 -69.4040      42 -69.2794      43 -69.3350      44 -68.7067      45 -69.6859
      46 -68.7142      47 -69.1750      48 -68.8117      49 -69.1472      50 -68.7255
      51 -68.7542      52 -68.7009      53 -44.0726      54 -44.0112      55 -44.0226
      56 -44.0817      57 -55.0328      58 -55.0172      59 -55.0307      60 -55.0230
      61 -55.1667      62 -55.1721      63 -55.1508      64 -55.1432      65 -55.2031
      66 -55.1733      67 -55.0709      68 -55.0859      69 -54.9840      70 -55.0024
      71 -55.1530      72 -55.1473      73 -48.0339      74 -48.2159      75-102.4641
      76-102.9087      77-102.3038      78-102.2685      79-102.4536
```

The point-charge model gives +0.127 eV for the images. Beyond 7.99 Å the 27 far atoms' potentials differ from the model's by +0.310 V, with a scatter of 0.163 V. So E_corr = 0.127 − (+1)(0.310) = −0.182 eV.

E_defect − E_perfect = −1642.9536 − (−1702.6288) = 59.675 eV.

With the second sampling of k the same atoms gave this.

```
   1 F= -.16429246E+04 E0= -.16429208E+04  d E =-.761117E-02  mag=    -0.6258
```

There the difference is −1642.9208 − (−1702.6527) = 59.732 eV. The error bar is √(0.057² + 0.163² + 0.002²), which is rounded to 0.17 eV.

Against the pure elements, with E_F = 0, E_f = 59.675 + (−0.182) + (−55.900) + (+1)(0.128) = 3.72 ± 0.17 eV. It becomes 3.72 + (−3.05) = 0.67 eV when Br-rich and 3.72 + (−1.71) = 2.02 eV when Br-poor.

##### Charge 0

VASP printed this energy after each step of the relaxation, in eV, and then these last iterations.

```
   1 F= -.16417352E+04 E0= -.16417336E+04  d E =-.328873E-02  mag=     0.0198
   1 F= -.16423502E+04 E0= -.16423484E+04  d E =-.164235E+04  mag=     0.0291
   2 F= -.16426720E+04 E0= -.16426702E+04  d E =-.164267E+04  mag=    -0.0322
   3 F= -.16428732E+04 E0= -.16428707E+04  d E =-.164287E+04  mag=     0.1261
   4 F= -.16429724E+04 E0= -.16429710E+04  d E =-.164297E+04  mag=     0.0793
   5 F= -.16430357E+04 E0= -.16430347E+04  d E =-.164304E+04  mag=     0.0371
   6 F= -.16430584E+04 E0= -.16430576E+04  d E =-.164306E+04  mag=     0.0442
   7 F= -.16430716E+04 E0= -.16430711E+04  d E =-.164307E+04  mag=     0.0287
   8 F= -.16430741E+04 E0= -.16430737E+04  d E =-.164307E+04  mag=     0.0099
   9 F= -.16430815E+04 E0= -.16430811E+04  d E =-.164308E+04  mag=     0.0178
  10 F= -.16430785E+04 E0= -.16430781E+04  d E =-.164308E+04  mag=     0.0215
  11 F= -.16430823E+04 E0= -.16430818E+04  d E =-.164308E+04  mag=     0.0207
  12 F= -.16430752E+04 E0= -.16430751E+04  d E =-.164308E+04  mag=     0.0024
  13 F= -.16430894E+04 E0= -.16430891E+04  d E =-.164309E+04  mag=     0.0122
  14 F= -.16430923E+04 E0= -.16430920E+04  d E =-.164309E+04  mag=     0.0070
  15 F= -.16430957E+04 E0= -.16430956E+04  d E =-.164310E+04  mag=     0.0039
  16 F= -.16430976E+04 E0= -.16430976E+04  d E =-.164310E+04  mag=    -0.0002
  17 F= -.16431088E+04 E0= -.16431088E+04  d E =-.164311E+04  mag=     0.0029
  18 F= -.16431100E+04 E0= -.16431100E+04  d E =-.164311E+04  mag=     0.0026
  19 F= -.16431145E+04 E0= -.16431145E+04  d E =-.164311E+04  mag=     0.0021
  20 F= -.16431215E+04 E0= -.16431215E+04  d E =-.164312E+04  mag=    -0.0011
  21 F= -.16431205E+04 E0= -.16431205E+04  d E =-.164312E+04  mag=    -0.0025
  22 F= -.16431271E+04 E0= -.16431271E+04  d E =-.164313E+04  mag=     0.0001
  23 F= -.16431285E+04 E0= -.16431285E+04  d E =-.164313E+04  mag=     0.0006
   1 F= -.16431302E+04 E0= -.16431302E+04  d E =-.425588E-10  mag=     0.0000
   1 F= -.16429449E+04 E0= -.16429449E+04  d E =-.298821E-04  mag=    -0.0002
   1 F= -.16431293E+04 E0= -.16431293E+04  d E =-.625852E-10  mag=     0.0004

       N       E                     dE             d eps       ncg     rms          rms(c)
...
DAV:  13    -0.164313827657E+04    0.97555E-02   -0.89114E-02  1800   0.545E-01    0.634E-01
DAV:  14    -0.164313374309E+04    0.45335E-02   -0.24006E-02  1860   0.303E-01    0.429E-01
DAV:  15    -0.164312987875E+04    0.38643E-02   -0.10019E-02  1590   0.217E-01    0.262E-01
DAV:  16    -0.164312915871E+04    0.72004E-03   -0.86034E-03  1710   0.169E-01    0.154E-01
DAV:  17    -0.164312934503E+04   -0.18631E-03   -0.23829E-03  1515   0.787E-02    0.124E-01
DAV:  18    -0.164312928392E+04    0.61104E-04   -0.19987E-04   900   0.333E-02
   1 F= -.16431293E+04 E0= -.16431293E+04  d E =-.625852E-10  mag=     0.0004

  free  energy   TOTEN  =     -1643.12928392 eV
  energy  without entropy=    -1643.12928392  energy(sigma->0) =    -1643.12928392
```

It has 2 holes more than the nominal charges would give. It started from PET-MAD's structure, with the bonds round one or two ions bent to hold the extra charge, slightly shaken. In 27 steps F fell by 1.39 eV, E0 ended at −1643.1293 eV, and the largest force ended at 0.040 eV/Å. The cell's moment is 0.00 μB, against 0.00 without the defect. The relaxation and the second sampling of k took 80 min of wall time on 60 CPU cores.

Its atoms are Mn 1 to 4, Br 5 to 52, Sr 53 to 56, Cs 57 to 72, Hg 73 to 74 and Pb 75 to 79. These are the relaxed atoms nearest to the defect, and any others that moved far, with the moments that VASP found in their spheres.

| Atom | From the defect (Å) | Offset x, y, z (Å) | Moved (Å) | Moment (μB) |
|---|---|---|---|---|
| Br18 | 2.83 | −0.12 −2.32 −1.61 | 0.17 | −0.01 |
| Br33 | 2.83 | −0.08 2.31 1.64 | 0.14 | 0.00 |
| Br37 | 2.97 | 2.10 1.20 −1.72 | 0.03 | 0.02 |
| Br47 | 3.01 | 2.12 −1.22 1.75 | 0.06 | −0.02 |
| Br19 | 3.13 | −2.22 −1.26 1.80 | 0.17 | 0.09 |
| Br17 | 3.14 | −2.25 1.23 −1.82 | 0.17 | −0.08 |
| Cs68 | 4.53 | 3.76 −2.10 −1.41 | 0.28 | 0.00 |
| Cs67 | 4.55 | 3.78 2.05 1.48 | 0.26 | 0.00 |
| Cs57 | 4.56 | 0.03 4.24 −1.68 | 0.23 | 0.00 |
| Cs58 | 4.59 | 0.04 0.12 −4.59 | 0.21 | 0.00 |
| Cs69 | 4.61 | 0.00 −0.14 4.60 | 0.18 | 0.00 |
| Cs70 | 4.61 | 0.03 −4.28 1.72 | 0.16 | 0.00 |
| Cs59 | 4.70 | −3.87 2.20 1.50 | 0.12 | 0.00 |
| Cs60 | 4.71 | −3.88 −2.17 −1.55 | 0.10 | 0.00 |
| Mn1 | 5.63 | −3.97 2.28 −3.27 | 0.08 | 4.21 |

VASP's levels round the last filled one were these, in eV.

```
 spin component 1
 k-point     1 :       0.2300    0.2700    0.0000
  band No.  band energies     occupation
    328      -0.6173      1.00000
    329      -0.5075      1.00000
    330      -0.3799      1.00000
    331      -0.3385      1.00000
    332      -0.2616      1.00000
    333      -0.1868      1.00000
    334       0.0094      0.00000
    335       1.8516      0.00000
    336       2.1480      0.00000
    337       3.0976      0.00000
    338       3.2065      0.00000
    339       3.2144      0.00000
 spin component 2
 k-point     1 :       0.2300    0.2700    0.0000
  band No.  band energies     occupation
    328      -0.5889      1.00000
    329      -0.5527      1.00000
    330      -0.3749      1.00000
    331      -0.3319      1.00000
    332      -0.2773      1.00000
    333      -0.1650      1.00000
    334       0.0461      0.00000
    335       1.8509      0.00000
    336       2.1398      0.00000
    337       3.1156      0.00000
    338       3.2264      0.00000
    339       3.2323      0.00000
```

The mean potential at the atoms differs from the perfect cell's so that +0.185 eV is added to each, and the perfect cell's highest filled level, −0.026 eV, is taken away. The shares are from VASP's projections on the atoms.

| Spin | Band | Level (eV) | Filling | Atoms spanned | Largest shares |
|---|---|---|---|---|---|
| up | 333 | 0.02 | 1.00 | 7 | Mn3 28%, Br37 22%, Br31 8% |
| up | 334 | 0.22 | 0.00 | 6.2 | Mn1 33%, Br17 15%, Br11 11% |
| down | 333 | 0.05 | 1.00 | 8 | Mn4 26%, Br47 20%, Br29 8% |
| down | 334 | 0.26 | 0.00 | 5.9 | Mn2 34%, Br19 15%, Br25 11% |

E_defect − E_perfect = −1643.1293 − (−1702.6288) = 59.500 eV.

With the second sampling of k the same atoms gave this.

```
   1 F= -.16431234E+04 E0= -.16431234E+04  d E =-.331276E-08  mag=     0.0000
```

There the difference is −1643.1234 − (−1702.6527) = 59.529 eV. The error bar is √(0.030² + 0.004²), which is rounded to 0.03 eV.

Against the pure elements, with E_F = 0, E_f = 59.500 + (−55.900) = 3.60 ± 0.03 eV. It becomes 3.60 + (−3.05) = 0.55 eV when Br-rich and 3.60 + (−1.71) = 1.89 eV when Br-poor.

##### Charge −1

VASP printed this energy after each step of the relaxation, in eV, and then these last iterations.

```
   1 F= -.16419215E+04 E0= -.16419191E+04  d E =-.484092E-02  mag=    -0.7995
   1 F= -.16426624E+04 E0= -.16426605E+04  d E =-.164266E+04  mag=    -0.8662
   2 F= -.16428688E+04 E0= -.16428673E+04  d E =-.164287E+04  mag=    -0.9054
   3 F= -.16430360E+04 E0= -.16430344E+04  d E =-.164304E+04  mag=    -0.8920
   4 F= -.16431243E+04 E0= -.16431225E+04  d E =-.164312E+04  mag=    -0.8737
   5 F= -.16431597E+04 E0= -.16431579E+04  d E =-.164316E+04  mag=    -0.8800
   6 F= -.16431733E+04 E0= -.16431728E+04  d E =-.164317E+04  mag=    -0.9700
   7 F= -.16431822E+04 E0= -.16431819E+04  d E =-.164318E+04  mag=    -0.9817
   8 F= -.16431893E+04 E0= -.16431893E+04  d E =-.164319E+04  mag=    -0.9986
   9 F= -.16431914E+04 E0= -.16431913E+04  d E =-.164319E+04  mag=    -0.9924
  10 F= -.16431919E+04 E0= -.16431919E+04  d E =-.164319E+04  mag=    -1.0066
  11 F= -.16431898E+04 E0= -.16431898E+04  d E =-.164319E+04  mag=    -1.0058
  12 F= -.16431954E+04 E0= -.16431954E+04  d E =-.164320E+04  mag=    -0.9944
  13 F= -.16431950E+04 E0= -.16431950E+04  d E =-.164320E+04  mag=    -0.9862
  14 F= -.16431970E+04 E0= -.16431970E+04  d E =-.164320E+04  mag=    -0.9977
   1 F= -.16431978E+04 E0= -.16431978E+04  d E =-.176255E-04  mag=    -1.0000
   1 F= -.16430072E+04 E0= -.16430070E+04  d E =-.402239E-03  mag=    -0.9911
   1 F= -.16431975E+04 E0= -.16431975E+04  d E =-.223845E-04  mag=    -1.0014

       N       E                     dE             d eps       ncg     rms          rms(c)
...
DAV:  12    -0.164320400612E+04    0.53032E-02   -0.41927E-02  1830   0.345E-01    0.565E-01
DAV:  13    -0.164320119288E+04    0.28132E-02   -0.58901E-03  2085   0.178E-01    0.373E-01
DAV:  14    -0.164319880677E+04    0.23861E-02   -0.38015E-03  1650   0.171E-01    0.201E-01
DAV:  15    -0.164319732743E+04    0.14793E-02   -0.58155E-03  1755   0.184E-01    0.152E-01
DAV:  16    -0.164319759592E+04   -0.26849E-03   -0.39066E-03  1605   0.960E-02    0.993E-02
DAV:  17    -0.164319751397E+04    0.81946E-04   -0.25554E-04   930   0.468E-02
   1 F= -.16431975E+04 E0= -.16431975E+04  d E =-.223845E-04  mag=    -1.0014

  free  energy   TOTEN  =     -1643.19751397 eV
  energy  without entropy=    -1643.19749159  energy(sigma->0) =    -1643.19750278
```

It has 1 hole more than the nominal charges would give. It started from the perfect crystal's positions, with the bonds round one or two ions bent to hold the extra charge, slightly shaken. In 18 steps F fell by 1.28 eV, E0 ended at −1643.1975 eV, and the largest force ended at 0.049 eV/Å. The cell's moment is −1.00 μB, against 0.00 without the defect. The relaxation and the second sampling of k took 33 min of wall time on 60 CPU cores.

Its atoms are Mn 1 to 4, Br 5 to 52, Sr 53 to 56, Cs 57 to 72, Hg 73 to 74 and Pb 75 to 79. These are the relaxed atoms nearest to the defect, and any others that moved far, with the moments that VASP found in their spheres.

| Atom | From the defect (Å) | Offset x, y, z (Å) | Moved (Å) | Moment (μB) |
|---|---|---|---|---|
| Br18 | 2.82 | 0.01 −2.29 −1.66 | 0.14 | −0.01 |
| Br33 | 2.83 | 0.02 2.34 1.59 | 0.11 | −0.01 |
| Br19 | 2.98 | −2.13 −1.19 1.71 | 0.06 | −0.03 |
| Br47 | 3.01 | 2.14 −1.20 1.74 | 0.02 | −0.03 |
| Br17 | 3.05 | −2.15 1.23 −1.78 | 0.10 | −0.02 |
| Br37 | 3.08 | 2.17 1.27 −1.79 | 0.13 | −0.06 |
| Cs70 | 4.53 | −0.01 −4.19 1.71 | 0.26 | 0.00 |
| Cs69 | 4.56 | −0.01 −0.17 4.55 | 0.24 | 0.00 |
| Cs59 | 4.57 | −3.79 2.11 1.42 | 0.24 | 0.00 |
| Cs60 | 4.59 | −3.83 −2.05 −1.48 | 0.21 | 0.00 |
| Cs68 | 4.60 | 3.82 −2.13 −1.42 | 0.20 | 0.00 |
| Cs67 | 4.61 | 3.82 2.07 1.52 | 0.19 | 0.00 |
| Cs57 | 4.63 | 0.00 4.29 −1.73 | 0.14 | 0.00 |
| Cs58 | 4.64 | 0.00 0.16 −4.63 | 0.14 | 0.00 |

VASP's levels round the last filled one were these, in eV.

```
 spin component 1
 k-point     1 :       0.2300    0.2700    0.0000
  band No.  band energies     occupation
    328      -0.5785      1.00000
    329      -0.5382      1.00000
    330      -0.3937      1.00000
    331      -0.3599      1.00000
    332      -0.2893      1.00000
    333      -0.1170      0.99990
    334      -0.0144      0.00020
    335       1.8729      0.00000
    336       2.1659      0.00000
    337       3.7682      0.00000
    338       3.8037      0.00000
    339       3.9001      0.00000
 spin component 2
 k-point     1 :       0.2300    0.2700    0.0000
  band No.  band energies     occupation
    329      -0.5116      1.00000
    330      -0.4059      1.00000
    331      -0.3462      1.00000
    332      -0.2967      1.00000
    333      -0.1766      1.00000
    334      -0.1167      0.99989
    335       1.8603      0.00000
    336       2.1486      0.00000
    337       3.4966      0.00000
    338       3.5400      0.00000
    339       3.5648      0.00000
    340       3.5962      0.00000
```

The mean potential at the atoms differs from the perfect cell's so that +0.145 eV is added to each, and the perfect cell's highest filled level, −0.026 eV, is taken away. The shares are from VASP's projections on the atoms.

| Spin | Band | Level (eV) | Filling | Atoms spanned | Largest shares |
|---|---|---|---|---|---|
| up | 333 | 0.05 | 1.00 | 11.4 | Mn1 21%, Br17 13%, Mn3 10% |
| up | 334 | 0.16 | 0.00 | 12.3 | Mn3 21%, Br37 11%, Mn1 8% |
| down | 334 | 0.05 | 1.00 | 12.2 | Mn4 19%, Br47 15%, Mn2 8% |
| down | 335 | 2.03 | 0.00 | 6.4 | Hg73 36%, Br6 8%, Br45 8% |

VASP's potentials at the atoms were these, in eV.

```
       1 -79.3273       2 -79.0591       3 -79.8335       4 -79.0379       5 -69.0178
       6 -69.5250       7 -69.0000       8 -68.7438       9 -69.2883      10 -68.7300
      11 -68.9341      12 -68.7870      13 -69.1830      14 -68.7512      15 -68.8375
      16 -68.7483      17 -68.6284      18 -68.7188      19 -68.4200      20 -68.7565
      21 -69.6383      22 -68.7441      23 -69.1531      24 -68.8177      25 -68.9328
      26 -68.7484      27 -68.8169      28 -68.7618      29 -68.8623      30 -69.6144
      31 -69.1468      32 -68.7715      33 -68.7044      34 -68.7546      35 -69.1284
      36 -68.8188      37 -68.9540      38 -68.7332      39 -68.8139      40 -68.7474
      41 -69.3492      42 -69.2556      43 -69.0892      44 -68.7498      45 -69.4851
      46 -68.7474      47 -68.4325      48 -68.8147      49 -68.9833      50 -68.7563
      51 -68.8044      52 -68.7360      53 -44.0741      54 -44.0853      55 -44.0855
      56 -44.0771      57 -55.0825      58 -55.0783      59 -55.0990      60 -55.0943
      61 -55.2452      62 -55.2342      63 -55.2187      64 -55.2050      65 -55.3083
      66 -55.2929      67 -55.1356      68 -55.1460      69 -55.0569      70 -55.0599
      71 -55.2100      72 -55.2024      73 -47.8234      74 -47.9024      75-102.4804
      76-102.7816      77-102.2938      78-102.2602      79-102.4661
```

The point-charge model gives +0.127 eV for the images. Beyond 7.99 Å the 25 far atoms' potentials differ from the model's by +0.174 V, with a scatter of 0.061 V. So E_corr = 0.127 − (−1)(0.174) = +0.302 eV.

E_defect − E_perfect = −1643.1975 − (−1702.6288) = 59.431 eV.

With the second sampling of k the same atoms gave this.

```
   1 F= -.16432052E+04 E0= -.16432052E+04  d E =-.220325E-04  mag=    -0.9997
```

There the difference is −1643.2052 − (−1702.6527) = 59.448 eV. The error bar is √(0.016² + 0.061² + 0.002²), which is rounded to 0.07 eV.

Against the pure elements, with E_F = 0, E_f = 59.431 + (0.302) + (−55.900) + (−1)(0.128) = 3.70 ± 0.07 eV. It becomes 3.70 + (−3.05) = 0.65 eV when Br-rich and 3.70 + (−1.71) = 2.00 eV when Br-poor.

##### Charge −2

VASP printed this energy after each step of the relaxation, in eV, and then these last iterations.

```
   1 F= -.16424750E+04 E0= -.16424750E+04  d E =-.470763E-13  mag=    -0.0000
   1 F= -.16430907E+04 E0= -.16430907E+04  d E =-.164309E+04  mag=     0.0000
   2 F= -.16432092E+04 E0= -.16432092E+04  d E =-.164321E+04  mag=    -0.0000
   3 F= -.16432248E+04 E0= -.16432248E+04  d E =-.164322E+04  mag=    -0.0000
   4 F= -.16432285E+04 E0= -.16432285E+04  d E =-.164323E+04  mag=    -0.0000
   5 F= -.16432294E+04 E0= -.16432294E+04  d E =-.164323E+04  mag=    -0.0000
   6 F= -.16432307E+04 E0= -.16432307E+04  d E =-.164323E+04  mag=    -0.0000
   7 F= -.16432305E+04 E0= -.16432305E+04  d E =-.164323E+04  mag=    -0.0000
   8 F= -.16432315E+04 E0= -.16432315E+04  d E =-.164323E+04  mag=    -0.0000
   1 F= -.16432324E+04 E0= -.16432324E+04  d E =-.736806E-64  mag=    -0.0000

       N       E                     dE             d eps       ncg     rms          rms(c)
...
DAV:   4    -0.164323211731E+04    0.31549E-01   -0.16225E-01  1605   0.857E-01    0.416E-01
DAV:   5    -0.164323458312E+04   -0.24658E-02   -0.41323E-02  1680   0.395E-01    0.491E-01
DAV:   6    -0.164323427185E+04    0.31127E-03   -0.36898E-03  1695   0.122E-01    0.349E-01
DAV:   7    -0.164323351623E+04    0.75562E-03   -0.73054E-04  1290   0.709E-02    0.285E-01
DAV:   8    -0.164323240197E+04    0.11143E-02   -0.15081E-03  1485   0.126E-01    0.891E-02
DAV:   9    -0.164323241534E+04   -0.13376E-04   -0.14689E-03  1605   0.560E-02
   1 F= -.16432324E+04 E0= -.16432324E+04  d E =-.736806E-64  mag=    -0.0000

  free  energy   TOTEN  =     -1643.23241534 eV
  energy  without entropy=    -1643.23241534  energy(sigma->0) =    -1643.23241534
```

At this charge every ion could keep its nominal one. It started from the perfect crystal's positions, slightly shaken. In 10 steps F fell by 0.76 eV, E0 ended at −1643.2324 eV, and the largest force ended at 0.022 eV/Å. The cell's moment is 0.00 μB, against 0.00 without the defect. The relaxation and the second sampling of k took 29 min of wall time on 60 CPU cores.

Its atoms are Mn 1 to 4, Br 5 to 52, Sr 53 to 56, Cs 57 to 72, Hg 73 to 74 and Pb 75 to 79. These are the relaxed atoms nearest to the defect, and any others that moved far, with the moments that VASP found in their spheres.

| Atom | From the defect (Å) | Offset x, y, z (Å) | Moved (Å) | Moment (μB) |
|---|---|---|---|---|
| Br33 | 2.83 | 0.00 2.32 1.62 | 0.10 | 0.00 |
| Br18 | 2.83 | 0.00 −2.32 −1.62 | 0.10 | 0.00 |
| Br19 | 3.00 | −2.11 −1.21 1.75 | 0.03 | −0.02 |
| Br37 | 3.00 | 2.12 1.21 −1.75 | 0.03 | 0.02 |
| Br17 | 3.01 | −2.13 1.21 −1.75 | 0.04 | 0.02 |
| Br47 | 3.01 | 2.13 −1.21 1.75 | 0.04 | −0.02 |
| Cs59 | 4.57 | −3.81 2.08 1.42 | 0.23 | 0.00 |
| Cs67 | 4.57 | 3.82 2.05 1.45 | 0.22 | 0.00 |
| Cs60 | 4.57 | −3.81 −2.05 −1.46 | 0.22 | 0.00 |
| Cs70 | 4.57 | −0.01 −4.23 1.73 | 0.21 | 0.00 |
| Cs57 | 4.57 | 0.01 4.23 −1.74 | 0.21 | 0.00 |
| Cs68 | 4.57 | 3.81 −2.08 −1.42 | 0.23 | 0.00 |
| Cs69 | 4.58 | −0.01 −0.18 4.58 | 0.20 | 0.00 |
| Cs58 | 4.59 | 0.01 0.18 −4.58 | 0.20 | 0.00 |

VASP's levels round the last filled one were these, in eV.

```
 spin component 1
 k-point     1 :       0.2300    0.2700    0.0000
  band No.  band energies     occupation
    329      -0.4904      1.00000
    330      -0.3996      1.00000
    331      -0.3531      1.00000
    332      -0.2895      1.00000
    333      -0.1274      1.00000
    334      -0.0480      1.00000
    335       1.9148      0.00000
    336       2.2001      0.00000
    337       3.8234      0.00000
    338       3.8313      0.00000
    339       3.9491      0.00000
    340       4.2017      0.00000
 spin component 2
 k-point     1 :       0.2300    0.2700    0.0000
  band No.  band energies     occupation
    329      -0.4896      1.00000
    330      -0.3994      1.00000
    331      -0.3529      1.00000
    332      -0.2895      1.00000
    333      -0.1268      1.00000
    334      -0.0474      1.00000
    335       1.9148      0.00000
    336       2.2002      0.00000
    337       3.8233      0.00000
    338       3.8313      0.00000
    339       3.9491      0.00000
    340       4.2006      0.00000
```

The mean potential at the atoms differs from the perfect cell's so that +0.106 eV is added to each, and the perfect cell's highest filled level, −0.026 eV, is taken away. The shares are from VASP's projections on the atoms.

| Spin | Band | Level (eV) | Filling | Atoms spanned | Largest shares |
|---|---|---|---|---|---|
| up | 334 | 0.08 | 1.00 | 15.3 | Mn3 14%, Mn1 12%, Br37 10% |
| up | 335 | 2.05 | 0.00 | 6.7 | Hg73 35%, Br45 7%, Br6 6% |
| down | 334 | 0.09 | 1.00 | 15.2 | Mn2 14%, Mn4 12%, Br19 10% |
| down | 335 | 2.05 | 0.00 | 6.7 | Hg73 35%, Br6 7%, Br45 6% |

VASP's potentials at the atoms were these, in eV.

```
       1 -79.0111       2 -79.0106       3 -79.0125       4 -79.0110       5 -68.9609
       6 -69.4159       7 -68.9651       8 -68.7803       9 -69.2196      10 -68.7736
      11 -68.8431      12 -68.8342      13 -69.0525      14 -68.7735      15 -68.8305
      16 -68.7750      17 -68.4221      18 -68.6936      19 -68.4076      20 -68.7781
      21 -69.4932      22 -68.7784      23 -69.0568      24 -68.8394      25 -68.8511
      26 -68.7825      27 -68.8333      28 -68.7718      29 -68.8432      30 -69.4914
      31 -68.8516      32 -68.7834      33 -68.6924      34 -68.7744      35 -68.9615
      36 -68.8322      37 -68.4084      38 -68.7764      39 -68.8350      40 -68.7753
      41 -69.0596      42 -69.2197      43 -69.0515      44 -68.7728      45 -69.4164
      46 -68.7726      47 -68.4210      48 -68.8323      49 -68.9667      50 -68.7824
      51 -68.8404      52 -68.7766      53 -44.1115      54 -44.1056      55 -44.1144
      56 -44.1072      57 -55.1178      58 -55.1157      59 -55.1623      60 -55.1683
      61 -55.2873      62 -55.2899      63 -55.2452      64 -55.2342      65 -55.2920
      66 -55.2866      67 -55.1671      68 -55.1642      69 -55.1144      70 -55.1184
      71 -55.2343      72 -55.2430      73 -47.7113      74 -47.7343      75-102.4590
      76-102.6206      77-102.2906      78-102.2885      79-102.4591
```

The point-charge model gives +0.510 eV for the images. Beyond 7.99 Å the 26 far atoms' potentials differ from the model's by +0.093 V, with a scatter of 0.073 V. So E_corr = 0.510 − (−2)(0.093) = +0.695 eV.

E_defect − E_perfect = −1643.2324 − (−1702.6288) = 59.396 eV.

With the second sampling of k the same atoms gave this.

```
   1 F= -.16432407E+04 E0= -.16432407E+04  d E =-.107489E-11  mag=    -0.0000
```

There the difference is −1643.2407 − (−1702.6527) = 59.412 eV. The error bar is √(0.016² + 0.147² + 0.001²), which is rounded to 0.15 eV.

Against the pure elements, with E_F = 0, E_f = 59.396 + (0.695) + (−55.900) + (−2)(0.128) = 3.93 ± 0.15 eV. It becomes 3.93 + (−3.05) = 0.88 eV when Br-rich and 3.93 + (−1.71) = 2.23 eV when Br-poor.

##### Its transition levels

Its lowest states cross where E_F = (3.70 − (3.60))/1 = 0.11 eV, from 0 to −1 and E_F = (3.93 − (3.70))/1 = 0.23 eV, from −1 to −2.

#### The Pb interstitial, from void 42

##### Charge +2

VASP printed this energy after each step of the relaxation, in eV, and then these last iterations.

```
   1 F= -.17588370E+04 E0= -.17588370E+04  d E =-.686126E-13  mag=     0.0000
   1 F= -.17595628E+04 E0= -.17595628E+04  d E =-.175956E+04  mag=    -0.0000
   2 F= -.17601078E+04 E0= -.17601078E+04  d E =-.176011E+04  mag=    -0.0000
   3 F= -.17604420E+04 E0= -.17604420E+04  d E =-.176044E+04  mag=     0.0000
   4 F= -.17606364E+04 E0= -.17606364E+04  d E =-.176064E+04  mag=     0.0000
   5 F= -.17607478E+04 E0= -.17607478E+04  d E =-.176075E+04  mag=     0.0000
   6 F= -.17608133E+04 E0= -.17608133E+04  d E =-.176081E+04  mag=     0.0000
   7 F= -.17608691E+04 E0= -.17608691E+04  d E =-.176087E+04  mag=     0.0000
   8 F= -.17609024E+04 E0= -.17609024E+04  d E =-.176090E+04  mag=     0.0000
   9 F= -.17609395E+04 E0= -.17609395E+04  d E =-.176094E+04  mag=    -0.0000
  10 F= -.17609705E+04 E0= -.17609705E+04  d E =-.176097E+04  mag=    -0.0000
  11 F= -.17609986E+04 E0= -.17609986E+04  d E =-.176100E+04  mag=    -0.0000
  12 F= -.17610235E+04 E0= -.17610235E+04  d E =-.176102E+04  mag=    -0.0000
  13 F= -.17610477E+04 E0= -.17610477E+04  d E =-.176105E+04  mag=    -0.0000
  14 F= -.17610372E+04 E0= -.17610372E+04  d E =-.176104E+04  mag=     0.0000
  15 F= -.17610550E+04 E0= -.17610550E+04  d E =-.176105E+04  mag=    -0.0000
  16 F= -.17610936E+04 E0= -.17610936E+04  d E =-.176109E+04  mag=     0.0000
  17 F= -.17611296E+04 E0= -.17611296E+04  d E =-.176113E+04  mag=     0.0000
  18 F= -.17611356E+04 E0= -.17611356E+04  d E =-.176114E+04  mag=     0.0000
  19 F= -.17611662E+04 E0= -.17611662E+04  d E =-.176117E+04  mag=     0.0000
  20 F= -.17611776E+04 E0= -.17611776E+04  d E =-.176118E+04  mag=     0.0000
  21 F= -.17611948E+04 E0= -.17611948E+04  d E =-.176119E+04  mag=     0.0000
  22 F= -.17612015E+04 E0= -.17612015E+04  d E =-.176120E+04  mag=     0.0000
  23 F= -.17612048E+04 E0= -.17612048E+04  d E =-.176120E+04  mag=     0.0000
  24 F= -.17612101E+04 E0= -.17612101E+04  d E =-.176121E+04  mag=    -0.0000
  25 F= -.17612207E+04 E0= -.17612207E+04  d E =-.176122E+04  mag=     0.0000
  26 F= -.17612228E+04 E0= -.17612228E+04  d E =-.176122E+04  mag=     0.0000
  27 F= -.17612260E+04 E0= -.17612260E+04  d E =-.176123E+04  mag=     0.0000
  28 F= -.17612314E+04 E0= -.17612314E+04  d E =-.176123E+04  mag=     0.0000
  29 F= -.17612337E+04 E0= -.17612337E+04  d E =-.176123E+04  mag=     0.0000
  30 F= -.17612334E+04 E0= -.17612334E+04  d E =-.176123E+04  mag=     0.0000
  31 F= -.17612360E+04 E0= -.17612360E+04  d E =-.176124E+04  mag=     0.0000
  32 F= -.17612380E+04 E0= -.17612380E+04  d E =-.176124E+04  mag=     0.0000
  33 F= -.17612384E+04 E0= -.17612384E+04  d E =-.176124E+04  mag=     0.0000
   1 F= -.17612384E+04 E0= -.17612384E+04  d E =-.480466E-24  mag=     0.0000

       N       E                     dE             d eps       ncg     rms          rms(c)
...
DAV:   4    -0.176123689170E+04    0.41104E-01   -0.28148E-01  1560   0.901E-01    0.379E-01
DAV:   5    -0.176124092169E+04   -0.40300E-02   -0.54742E-02  1875   0.429E-01    0.549E-01
DAV:   6    -0.176124051993E+04    0.40175E-03   -0.67863E-03  1560   0.179E-01    0.243E-01
DAV:   7    -0.176123870535E+04    0.18146E-02   -0.47054E-03  1560   0.158E-01    0.128E-01
DAV:   8    -0.176123836659E+04    0.33876E-03   -0.24515E-03  1680   0.102E-01    0.104E-01
DAV:   9    -0.176123838534E+04   -0.18748E-04   -0.98157E-04  1350   0.498E-02
   1 F= -.17612384E+04 E0= -.17612384E+04  d E =-.480466E-24  mag=     0.0000

  free  energy   TOTEN  =     -1761.23838534 eV
  energy  without entropy=    -1761.23838534  energy(sigma->0) =    -1761.23838534
```

At this charge every ion could keep its nominal one. It started from PET-MAD's structure, slightly shaken. In 35 steps F fell by 2.40 eV, E0 ended at −1761.2384 eV, and the largest force ended at 0.024 eV/Å. The cell's moment is 0.00 μB, against 0.00 without the defect. The relaxation and the second sampling of k took 78 min of wall time on 60 CPU cores.

Its atoms are Mn 1 to 4, Br 5 to 52, Sr 53 to 56, Cs 57 to 72, Hg 73 to 74 and Pb 75 to 81. These are the relaxed atoms nearest to the defect, and any others that moved far, with the moments that VASP found in their spheres.

| Atom | From the defect (Å) | Offset x, y, z (Å) | Moved (Å) | Moment (μB) |
|---|---|---|---|---|
| Pb81 (the defect's) | 0.00 | 0.00 0.00 0.00 |  | 0.00 |
| Br15 | 2.87 | −0.72 1.41 −2.39 | 0.48 | −0.01 |
| Br44 | 2.92 | 1.42 2.50 0.47 | 0.43 | 0.00 |
| Br5 | 3.07 | 0.99 −1.91 −2.19 | 0.31 | −0.01 |
| Br40 | 3.11 | −2.38 1.63 1.16 | 0.70 | 0.00 |
| Br45 | 3.27 | 2.98 −1.04 0.84 | 0.27 | 0.00 |
| Cs71 | 3.54 | −2.25 −1.81 2.04 | 1.65 | 0.00 |
| Br25 | 3.55 | −2.65 −1.74 −1.60 | 0.80 | −0.01 |
| Br46 | 3.61 | 0.27 0.08 3.60 | 0.52 | 0.00 |
| Mn2 | 4.03 | −1.10 −1.14 −3.70 | 0.06 | −4.57 |
| Sr55 | 4.07 | −1.18 3.86 −0.50 | 0.25 | 0.00 |
| Cs69 | 4.22 | 3.22 1.12 −2.49 | 0.42 | 0.00 |
| Pb80 | 4.35 | 2.99 1.23 2.91 | 0.15 | 0.00 |
| Br7 | 4.39 | 0.54 −4.13 1.38 | 0.51 | 0.01 |
| Br21 | 5.88 | −5.59 −1.37 1.19 | 0.54 | 0.00 |
| Br11 | 6.08 | −3.30 −4.93 1.34 | 0.50 | 0.01 |
| Br27 | 6.15 | −1.35 −3.71 4.71 | 0.47 | 0.01 |
| Br24 | 6.19 | −1.23 −3.38 −5.03 | 0.33 | −0.02 |
| Br42 | 6.28 | 2.54 3.57 4.50 | 0.38 | 0.00 |
| Br36 | 6.31 | −1.29 5.97 1.56 | 0.34 | 0.01 |
| Br30 | 7.42 | −4.81 −5.23 −2.16 | 0.45 | 0.00 |
| Br31 | 8.80 | −7.28 −4.80 1.17 | 0.30 | 0.01 |

These pairs are much closer than any of their kind in the perfect crystal: Cs–Pb at 3.54 Å and Sr–Pb at 4.07 Å.

VASP's levels round the last filled one were these, in eV.

```
 spin component 1
 k-point     1 :       0.2300    0.2700    0.0000
  band No.  band energies     occupation
    341      -0.2767      1.00000
    342      -0.2466      1.00000
    343      -0.2175      1.00000
    344      -0.1461      1.00000
    345       0.0063      1.00000
    346       0.0828      1.00000
    347       2.1075      0.00000
    348       2.2700      0.00000
    349       3.2357      0.00000
    350       3.7454      0.00000
    351       3.8234      0.00000
    352       3.9030      0.00000
 spin component 2
 k-point     1 :       0.2300    0.2700    0.0000
  band No.  band energies     occupation
    341      -0.3400      1.00000
    342      -0.2008      1.00000
    343      -0.1643      1.00000
    344      -0.1183      1.00000
    345      -0.0153      1.00000
    346       0.1080      1.00000
    347       2.1022      0.00000
    348       2.2496      0.00000
    349       3.2497      0.00000
    350       3.7564      0.00000
    351       3.8065      0.00000
    352       3.9007      0.00000
```

The mean potential at the atoms differs from the perfect cell's so that −0.111 eV is added to each, and the perfect cell's highest filled level, −0.026 eV, is taken away. The shares are from VASP's projections on the atoms.

| Spin | Band | Level (eV) | Filling | Atoms spanned | Largest shares |
|---|---|---|---|---|---|
| up | 346 | 0.00 | 1.00 | 30.2 | Mn3 8%, Mn1 7%, Pb79 5% |
| up | 347 | 2.02 | 0.00 | 9.5 | Hg73 24%, Hg74 17%, Br6 6% |
| down | 346 | 0.02 | 1.00 | 18.4 | Mn4 16%, Br43 8%, Br49 7% |
| down | 347 | 2.02 | 0.00 | 8.8 | Hg73 27%, Hg74 15%, Br6 7% |

VASP's potentials at the atoms were these, in eV.

```
       1 -78.9064       2 -78.9654       3 -78.9072       4 -78.7989       5 -69.0614
       6 -69.2204       7 -68.7054       8 -68.3989       9 -68.8652      10 -68.4418
      11 -68.6631      12 -68.4775      13 -68.6947      14 -68.4700      15 -69.3400
      16 -68.5426      17 -68.7288      18 -68.9522      19 -68.7175      20 -68.4858
      21 -69.3673      22 -68.6440      23 -68.7994      24 -68.6217      25 -68.6868
      26 -68.7204      27 -68.6094      28 -68.3336      29 -68.5639      30 -69.2306
      31 -68.5712      32 -68.4145      33 -68.8666      34 -68.3161      35 -68.7615
      36 -68.6483      37 -68.7031      38 -68.4247      39 -68.4780      40 -68.9312
      41 -68.7371      42 -68.9936      43 -68.6749      44 -69.3079      45 -69.4939
      46 -68.6617      47 -68.7397      48 -68.4980      49 -68.4709      50 -68.5451
      51 -68.5057      52 -68.3449      53 -43.7581      54 -43.8625      55 -43.9928
      56 -43.8585      57 -54.8102      58 -54.7515      59 -54.8093      60 -54.8248
      61 -54.7627      62 -54.7401      63 -54.7597      64 -54.6510      65 -54.8334
      66 -54.8534      67 -54.7140      68 -54.9135      69 -54.7949      70 -54.8112
      71 -54.7980      72 -54.6824      73 -47.5202      74 -47.5330      75-102.0381
      76-102.3299      77-102.2889      78-102.0717      79-102.3345      80-102.2731
      81-102.9739
```

The point-charge model gives +0.510 eV for the images. Beyond 7.99 Å the 21 far atoms' potentials differ from the model's by −0.109 V, with a scatter of 0.084 V. So E_corr = 0.510 − (+2)(−0.109) = +0.729 eV.

E_defect − E_perfect = −1761.2384 − (−1702.6288) = −58.610 eV.

With the second sampling of k the same atoms gave this.

```
   1 F= -.17612567E+04 E0= -.17612567E+04  d E =-.260859E-11  mag=    -0.0000
```

There the difference is −1761.2567 − (−1702.6527) = −58.604 eV. The error bar is √(0.006² + 0.168² + 0.002²), which is rounded to 0.17 eV.

Against the pure elements, with E_F = 0, E_f = −58.610 + (0.729) − (−55.900) + (+2)(0.128) = −1.72 ± 0.17 eV. It becomes −1.72 − (−3.05) = 1.33 eV when Br-rich and −1.72 − (−1.71) = −0.02 eV when Br-poor.

##### Charge +1

VASP printed this energy after each step of the relaxation, in eV, and then these last iterations.

```
   1 F= -.17582451E+04 E0= -.17582451E+04  d E =-.270612E-55  mag=    -1.0004
   1 F= -.17587181E+04 E0= -.17587181E+04  d E =-.175872E+04  mag=    -0.9995
   2 F= -.17588470E+04 E0= -.17588470E+04  d E =-.175885E+04  mag=    -0.9997
   3 F= -.17589102E+04 E0= -.17589102E+04  d E =-.175891E+04  mag=    -1.0004
   4 F= -.17589664E+04 E0= -.17589664E+04  d E =-.175897E+04  mag=    -1.0002
   5 F= -.17590066E+04 E0= -.17590066E+04  d E =-.175901E+04  mag=    -0.9998
   6 F= -.17590592E+04 E0= -.17590592E+04  d E =-.175906E+04  mag=    -1.0000
   7 F= -.17590742E+04 E0= -.17590742E+04  d E =-.175907E+04  mag=    -1.0001
   8 F= -.17591080E+04 E0= -.17591080E+04  d E =-.175911E+04  mag=    -1.0001
   9 F= -.17591212E+04 E0= -.17591212E+04  d E =-.175912E+04  mag=    -1.0000
  10 F= -.17591411E+04 E0= -.17591411E+04  d E =-.175914E+04  mag=    -1.0000
  11 F= -.17591537E+04 E0= -.17591537E+04  d E =-.175915E+04  mag=    -1.0001
  12 F= -.17591596E+04 E0= -.17591596E+04  d E =-.175916E+04  mag=    -1.0000
  13 F= -.17591635E+04 E0= -.17591635E+04  d E =-.175916E+04  mag=    -0.9999
  14 F= -.17591659E+04 E0= -.17591659E+04  d E =-.175917E+04  mag=    -1.0000
  15 F= -.17591679E+04 E0= -.17591679E+04  d E =-.175917E+04  mag=    -1.0001
  16 F= -.17591694E+04 E0= -.17591694E+04  d E =-.175917E+04  mag=    -1.0000
  17 F= -.17591712E+04 E0= -.17591712E+04  d E =-.175917E+04  mag=    -0.9999
   1 F= -.17591725E+04 E0= -.17591725E+04  d E =-.135446E-18  mag=    -1.0000
   1 F= -.17590673E+04 E0= -.17590673E+04  d E =-.235224E-13  mag=    -1.0002
   1 F= -.17591740E+04 E0= -.17591740E+04  d E =-.275494E-26  mag=    -1.0000

       N       E                     dE             d eps       ncg     rms          rms(c)
...
DAV:  12    -0.175917584891E+04    0.56604E-02   -0.73439E-02  1800   0.503E-01    0.652E-01
DAV:  13    -0.175917556282E+04    0.28609E-03   -0.17406E-02  1725   0.227E-01    0.452E-01
DAV:  14    -0.175917474757E+04    0.81525E-03   -0.22748E-03  1710   0.103E-01    0.396E-01
DAV:  15    -0.175917392731E+04    0.82026E-03   -0.32714E-03  1545   0.114E-01    0.157E-01
DAV:  16    -0.175917406913E+04   -0.14182E-03   -0.17838E-03  1635   0.665E-02    0.105E-01
DAV:  17    -0.175917402535E+04    0.43784E-04   -0.11997E-04   810   0.297E-02
   1 F= -.17591740E+04 E0= -.17591740E+04  d E =-.275494E-26  mag=    -1.0000

  free  energy   TOTEN  =     -1759.17402535 eV
  energy  without entropy=    -1759.17402535  energy(sigma->0) =    -1759.17402535
```

It has 1 electron more than the nominal charges would give. It started from PET-MAD's structure, with the bonds round one or two ions bent to hold the extra charge, slightly shaken. In 21 steps F fell by 0.93 eV, E0 ended at −1759.1740 eV, and the largest force ended at 0.038 eV/Å. The cell's moment is −1.00 μB, against 0.00 without the defect. The relaxation and the second sampling of k took 41 min of wall time on 60 CPU cores.

Its atoms are Mn 1 to 4, Br 5 to 52, Sr 53 to 56, Cs 57 to 72, Hg 73 to 74 and Pb 75 to 81. These are the relaxed atoms nearest to the defect, and any others that moved far, with the moments that VASP found in their spheres.

| Atom | From the defect (Å) | Offset x, y, z (Å) | Moved (Å) | Moment (μB) |
|---|---|---|---|---|
| Pb81 (the defect's) | 0.00 | 0.00 0.00 0.00 |  | −0.03 |
| Br45 | 2.82 | 2.63 0.99 0.24 | 1.25 | −0.07 |
| Br5 | 2.88 | 0.02 −1.03 −2.69 | 0.46 | −0.04 |
| Br7 | 3.08 | −0.45 −2.79 1.24 | 0.55 | −0.04 |
| Hg73 | 3.09 | 2.20 −2.12 −0.47 | 0.28 | −0.26 |
| Br15 | 3.29 | −1.64 2.17 −1.86 | 0.67 | −0.02 |
| Br46 | 3.37 | −0.30 0.87 3.24 | 1.17 | 0.00 |
| Cs71 | 3.57 | −3.19 −0.11 1.60 | 1.41 | 0.00 |
| Mn2 | 4.31 | −2.07 0.26 −3.78 | 0.08 | −4.58 |
| Br44 | 4.33 | 0.63 4.24 0.63 | 0.09 | 0.00 |
| Pb80 | 4.36 | 2.10 2.71 2.70 | 0.14 | 0.00 |
| Br25 | 4.39 | −3.81 −0.84 −2.02 | 0.32 | −0.01 |
| Cs69 | 4.40 | 1.98 2.87 −2.69 | 0.58 | 0.00 |
| Br49 | 4.95 | 4.12 −1.08 −2.51 | 0.36 | −0.04 |
| Br6 | 5.19 | 1.89 −4.44 −1.89 | 0.37 | −0.06 |
| Br11 | 5.55 | −4.23 −3.37 1.22 | 0.38 | 0.01 |
| Br27 | 5.55 | −2.39 −2.28 4.46 | 0.46 | 0.01 |
| Br16 | 6.28 | 4.64 3.81 1.82 | 0.47 | 0.00 |
| Br21 | 6.55 | −6.49 0.21 0.85 | 0.49 | 0.00 |
| Br23 | 6.62 | −3.97 1.57 −5.06 | 0.41 | −0.01 |
| Br42 | 6.87 | 1.61 4.73 4.71 | 0.61 | 0.00 |
| Br13 | 8.08 | −3.92 −5.69 4.18 | 0.33 | 0.01 |
| Br48 | 8.21 | −1.87 3.05 7.39 | 0.35 | −0.02 |

These pairs are much closer than any of their kind in the perfect crystal: Hg–Pb at 3.09 Å and Cs–Pb at 3.57 Å.

VASP's levels round the last filled one were these, in eV.

```
 spin component 1
 k-point     1 :       0.2300    0.2700    0.0000
  band No.  band energies     occupation
    341      -0.2801      1.00000
    342      -0.2262      1.00000
    343      -0.1817      1.00000
    344      -0.1188      1.00000
    345       0.0200      1.00000
    346       0.1103      1.00000
    347       1.3998      0.00000
    348       2.1437      0.00000
    349       3.4155      0.00000
    350       3.5593      0.00000
    351       3.7656      0.00000
    352       3.8783      0.00000
 spin component 2
 k-point     1 :       0.2300    0.2700    0.0000
  band No.  band energies     occupation
    342      -0.2336      1.00000
    343      -0.1647      1.00000
    344      -0.1087      1.00000
    345      -0.0311      1.00000
    346       0.0604      1.00000
    347       0.9006      1.00000
    348       2.1389      0.00000
    349       3.2772      0.00000
    350       3.5300      0.00000
    351       3.7485      0.00000
    352       3.8389      0.00000
    353       3.9284      0.00000
```

The mean potential at the atoms differs from the perfect cell's so that −0.128 eV is added to each, and the perfect cell's highest filled level, −0.026 eV, is taken away. The shares are from VASP's projections on the atoms.

| Spin | Band | Level (eV) | Filling | Atoms spanned | Largest shares |
|---|---|---|---|---|---|
| up | 346 | 0.01 | 1.00 | 27.7 | Br9 7%, Pb75 7%, Pb76 7% |
| up | 347 | 1.30 | 0.00 | 5.9 | Hg73 37%, Br45 8%, Br6 8% |
| down | 347 | 0.80 | 1.00 | 6.9 | Hg73 34%, Br45 8%, Br6 8% |
| down | 348 | 2.04 | 0.00 | 5.1 | Hg74 41%, Br21 8%, Br30 8% |

VASP's potentials at the atoms were these, in eV.

```
       1 -78.9303       2 -78.9894       3 -78.9509       4 -78.8613       5 -69.1935
       6 -68.8155       7 -69.0190       8 -68.5016       9 -68.7846      10 -68.4722
      11 -68.7054      12 -68.4851      13 -68.7624      14 -68.4122      15 -68.8978
      16 -68.4656      17 -68.7735      18 -69.0329      19 -68.7939      20 -68.5632
      21 -69.3331      22 -68.5120      23 -68.8670      24 -68.5915      25 -68.7423
      26 -68.3836      27 -68.6076      28 -68.3396      29 -68.6545      30 -69.1657
      31 -68.6431      32 -68.4061      33 -68.9841      34 -68.3520      35 -68.9256
      36 -68.5959      37 -68.8058      38 -68.4855      39 -68.4643      40 -68.5169
      41 -68.8545      42 -68.8466      43 -68.7323      44 -68.4286      45 -69.3575
      46 -68.7527      47 -68.7796      48 -68.4669      49 -68.4829      50 -68.6181
      51 -68.5413      52 -68.4414      53 -43.8063      54 -43.7761      55 -43.8309
      56 -43.9996      57 -54.8169      58 -54.8552      59 -54.8717      60 -54.8185
      61 -54.8210      62 -54.7913      63 -54.7894      64 -54.7554      65 -54.8037
      66 -54.7328      67 -54.7851      68 -54.8416      69 -54.8125      70 -54.7943
      71 -54.9288      72 -54.7599      73 -47.0081      74 -47.5024      75-101.9668
      76-102.3301      77-102.1964      78-102.1241      79-102.4167      80-102.0270
      81-102.8562
```

The point-charge model gives +0.127 eV for the images. Beyond 7.99 Å the 19 far atoms' potentials differ from the model's by −0.119 V, with a scatter of 0.076 V. So E_corr = 0.127 − (+1)(−0.119) = +0.247 eV.

E_defect − E_perfect = −1759.1740 − (−1702.6288) = −56.545 eV.

With the second sampling of k the same atoms gave this.

```
   1 F= -.17592040E+04 E0= -.17592040E+04  d E =-.393002E-63  mag=    -1.0000
```

There the difference is −1759.2040 − (−1702.6527) = −56.551 eV. The error bar is √(0.006² + 0.076² + 0.002²), which is rounded to 0.08 eV.

Against the pure elements, with E_F = 0, E_f = −56.545 + (0.247) − (−55.900) + (+1)(0.128) = −0.27 ± 0.08 eV. It becomes −0.27 − (−3.05) = 2.78 eV when Br-rich and −0.27 − (−1.71) = 1.44 eV when Br-poor.

##### Charge 0

VASP printed this energy after each step of the relaxation, in eV, and then these last iterations.

```
   1 F= -.17570643E+04 E0= -.17570643E+04  d E =-.107774E-34  mag=    -0.0000
   1 F= -.17577139E+04 E0= -.17577139E+04  d E =-.175771E+04  mag=     0.0002
   2 F= -.17578427E+04 E0= -.17578427E+04  d E =-.175784E+04  mag=     0.0000
   3 F= -.17579156E+04 E0= -.17579156E+04  d E =-.175792E+04  mag=    -0.0000
   4 F= -.17579888E+04 E0= -.17579888E+04  d E =-.175799E+04  mag=     0.0003
   5 F= -.17580419E+04 E0= -.17580419E+04  d E =-.175804E+04  mag=    -0.0000
   6 F= -.17580932E+04 E0= -.17580932E+04  d E =-.175809E+04  mag=     0.0000
   7 F= -.17581317E+04 E0= -.17581317E+04  d E =-.175813E+04  mag=    -0.0000
   8 F= -.17581595E+04 E0= -.17581595E+04  d E =-.175816E+04  mag=     0.0000
   9 F= -.17581843E+04 E0= -.17581843E+04  d E =-.175818E+04  mag=     0.0001
  10 F= -.17581988E+04 E0= -.17581988E+04  d E =-.175820E+04  mag=     0.0000
  11 F= -.17582070E+04 E0= -.17582070E+04  d E =-.175821E+04  mag=     0.0001
  12 F= -.17582123E+04 E0= -.17582123E+04  d E =-.175821E+04  mag=    -0.0001
  13 F= -.17582206E+04 E0= -.17582206E+04  d E =-.175822E+04  mag=     0.0001
  14 F= -.17582258E+04 E0= -.17582258E+04  d E =-.175823E+04  mag=     0.0000
  15 F= -.17582340E+04 E0= -.17582340E+04  d E =-.175823E+04  mag=    -0.0000
  16 F= -.17582378E+04 E0= -.17582378E+04  d E =-.175824E+04  mag=    -0.0001
  17 F= -.17582499E+04 E0= -.17582499E+04  d E =-.175825E+04  mag=    -0.0000
  18 F= -.17582473E+04 E0= -.17582473E+04  d E =-.175825E+04  mag=     0.0000
  19 F= -.17582561E+04 E0= -.17582561E+04  d E =-.175826E+04  mag=     0.0000
  20 F= -.17582613E+04 E0= -.17582613E+04  d E =-.175826E+04  mag=    -0.0000
  21 F= -.17582663E+04 E0= -.17582663E+04  d E =-.175827E+04  mag=    -0.0000
  22 F= -.17582734E+04 E0= -.17582734E+04  d E =-.175827E+04  mag=    -0.0000
  23 F= -.17582766E+04 E0= -.17582766E+04  d E =-.175828E+04  mag=    -0.0000
  24 F= -.17582791E+04 E0= -.17582791E+04  d E =-.175828E+04  mag=    -0.0000
  25 F= -.17582836E+04 E0= -.17582836E+04  d E =-.175828E+04  mag=     0.0000
  26 F= -.17582863E+04 E0= -.17582863E+04  d E =-.175829E+04  mag=     0.0000
  27 F= -.17582891E+04 E0= -.17582891E+04  d E =-.175829E+04  mag=     0.0001
  28 F= -.17582911E+04 E0= -.17582911E+04  d E =-.175829E+04  mag=     0.0000
   1 F= -.17582908E+04 E0= -.17582908E+04  d E =-.392174E-51  mag=    -0.0000

       N       E                     dE             d eps       ncg     rms          rms(c)
...
DAV:   5    -0.175829845536E+04   -0.12601E-01   -0.16910E-01  1770   0.799E-01    0.963E-01
DAV:   6    -0.175829749950E+04    0.95586E-03   -0.16626E-02  1785   0.288E-01    0.525E-01
DAV:   7    -0.175829246466E+04    0.50348E-02   -0.12566E-02  1590   0.275E-01    0.338E-01
DAV:   8    -0.175829080842E+04    0.16562E-02   -0.70336E-03  1920   0.190E-01    0.128E-01
DAV:   9    -0.175829090442E+04   -0.95999E-04   -0.30320E-03  1485   0.826E-02    0.137E-01
DAV:  10    -0.175829077177E+04    0.13265E-03   -0.16137E-04   825   0.357E-02
   1 F= -.17582908E+04 E0= -.17582908E+04  d E =-.392174E-51  mag=    -0.0000

  free  energy   TOTEN  =     -1758.29077177 eV
  energy  without entropy=    -1758.29077177  energy(sigma->0) =    -1758.29077177
```

It has 2 electrons more than the nominal charges would give. It started from PET-MAD's structure, with the bonds round one or two ions bent to hold the extra charge, slightly shaken. In 30 steps F fell by 1.23 eV, E0 ended at −1758.2908 eV, and the largest force ended at 0.033 eV/Å. The cell's moment is 0.00 μB, against 0.00 without the defect. The relaxation and the second sampling of k took 41 min of wall time on 60 CPU cores.

Its atoms are Mn 1 to 4, Br 5 to 52, Sr 53 to 56, Cs 57 to 72, Hg 73 to 74 and Pb 75 to 81. These are the relaxed atoms nearest to the defect, and any others that moved far, with the moments that VASP found in their spheres.

| Atom | From the defect (Å) | Offset x, y, z (Å) | Moved (Å) | Moment (μB) |
|---|---|---|---|---|
| Pb81 (the defect's) | 0.00 | 0.00 0.00 0.00 |  | 0.00 |
| Hg73 | 2.77 | 1.85 −2.01 −0.43 | 0.40 | 0.00 |
| Br45 | 2.90 | 2.51 1.44 0.04 | 1.83 | 0.00 |
| Br5 | 2.92 | −0.41 −0.81 −2.78 | 0.42 | −0.01 |
| Br7 | 3.19 | −0.98 −2.81 1.16 | 0.64 | 0.01 |
| Br46 | 3.34 | −0.68 0.83 3.17 | 1.18 | 0.00 |
| Cs71 | 3.69 | −3.47 −0.05 1.25 | 1.13 | 0.00 |
| Br15 | 3.92 | −2.50 2.21 −2.05 | 0.44 | −0.02 |
| Pb80 | 4.14 | 1.66 2.78 2.58 | 0.24 | 0.00 |
| Br44 | 4.23 | 0.02 4.19 0.56 | 0.19 | 0.00 |
| Cs69 | 4.25 | 1.19 2.96 −2.81 | 0.80 | 0.00 |
| Mn2 | 4.65 | −2.54 0.24 −3.89 | 0.10 | −4.57 |
| Br49 | 4.78 | 3.88 −1.14 −2.56 | 0.42 | −0.02 |
| Cs57 | 4.84 | 1.50 −2.25 4.01 | 0.08 | 0.00 |
| Br27 | 5.71 | −2.87 −2.31 4.37 | 0.48 | 0.02 |
| Br19 | 5.79 | −0.82 1.70 −5.47 | 0.45 | −0.01 |
| Br11 | 5.88 | −4.71 −3.35 1.11 | 0.37 | 0.01 |
| Cs70 | 6.07 | 1.90 −2.08 −5.38 | 0.39 | 0.00 |
| Br16 | 6.26 | 3.79 4.62 1.88 | 1.37 | 0.00 |
| Br42 | 6.65 | 0.86 4.54 4.78 | 0.96 | 0.00 |
| Br12 | 6.72 | −2.26 −6.28 0.83 | 0.42 | 0.02 |
| Br10 | 6.90 | −1.04 6.19 −2.87 | 0.31 | 0.00 |
| Br21 | 6.93 | −6.89 0.19 0.76 | 0.44 | 0.00 |
| Br23 | 7.06 | −4.51 1.36 −5.26 | 0.31 | −0.01 |

These pairs are much closer than any of their kind in the perfect crystal: Hg–Pb at 2.77 Å and Cs–Pb at 3.69 Å.

VASP's levels round the last filled one were these, in eV.

```
 spin component 1
 k-point     1 :       0.2300    0.2700    0.0000
  band No.  band energies     occupation
    342      -0.1909      1.00000
    343      -0.1594      1.00000
    344      -0.1024      1.00000
    345      -0.0017      1.00000
    346       0.1123      1.00000
    347       0.6740      1.00000
    348       2.1432      0.00000
    349       3.3511      0.00000
    350       3.6681      0.00000
    351       3.7688      0.00000
    352       3.8376      0.00000
    353       3.9827      0.00000
 spin component 2
 k-point     1 :       0.2300    0.2700    0.0000
  band No.  band energies     occupation
    342      -0.2169      1.00000
    343      -0.1947      1.00000
    344      -0.0781      1.00000
    345      -0.0408      1.00000
    346       0.0641      1.00000
    347       0.6220      1.00000
    348       2.1428      0.00000
    349       3.3477      0.00000
    350       3.7058      0.00000
    351       3.7620      0.00000
    352       3.8189      0.00000
    353       3.9645      0.00000
```

The mean potential at the atoms differs from the perfect cell's so that −0.145 eV is added to each, and the perfect cell's highest filled level, −0.026 eV, is taken away. The shares are from VASP's projections on the atoms.

| Spin | Band | Level (eV) | Filling | Atoms spanned | Largest shares |
|---|---|---|---|---|---|
| up | 347 | 0.56 | 1.00 | 8.3 | Hg73 28%, Pb81 11%, Br35 10% |
| up | 348 | 2.02 | 0.00 | 5.1 | Hg74 41%, Br21 7%, Br30 7% |
| down | 347 | 0.50 | 1.00 | 8.2 | Hg73 29%, Pb81 11%, Br49 8% |
| down | 348 | 2.02 | 0.00 | 5.2 | Hg74 41%, Br21 7%, Br30 7% |

E_defect − E_perfect = −1758.2908 − (−1702.6288) = −55.662 eV.

With the second sampling of k the same atoms gave this.

```
   1 F= -.17583221E+04 E0= -.17583221E+04  d E =-.108297E-21  mag=    -0.0000
```

There the difference is −1758.3221 − (−1702.6527) = −55.669 eV. The error bar is √(0.007² + 0.003²), which is rounded to 0.01 eV.

Against the pure elements, with E_F = 0, E_f = −55.662 − (−55.900) = 0.24 ± 0.01 eV. It becomes 0.24 − (−3.05) = 3.29 eV when Br-rich and 0.24 − (−1.71) = 1.94 eV when Br-poor.

##### Charge −1

VASP printed this energy after each step of the relaxation, in eV, and then these last iterations.

```
   1 F= -.17550730E+04 E0= -.17550730E+04  d E =-.375436E-39  mag=     1.0003
   1 F= -.17557749E+04 E0= -.17557749E+04  d E =-.175577E+04  mag=     1.0000
   2 F= -.17559136E+04 E0= -.17559136E+04  d E =-.175591E+04  mag=     1.0000
   3 F= -.17559920E+04 E0= -.17559920E+04  d E =-.175599E+04  mag=     1.0000
   4 F= -.17560741E+04 E0= -.17560741E+04  d E =-.175607E+04  mag=     1.0000
   5 F= -.17561359E+04 E0= -.17561359E+04  d E =-.175614E+04  mag=     1.0000
   6 F= -.17561985E+04 E0= -.17561985E+04  d E =-.175620E+04  mag=     1.0000
   7 F= -.17562368E+04 E0= -.17562368E+04  d E =-.175624E+04  mag=     1.0000
   8 F= -.17562718E+04 E0= -.17562718E+04  d E =-.175627E+04  mag=     1.0000
   9 F= -.17562911E+04 E0= -.17562911E+04  d E =-.175629E+04  mag=     1.0000
  10 F= -.17562983E+04 E0= -.17562983E+04  d E =-.175630E+04  mag=     1.0000
  11 F= -.17563065E+04 E0= -.17563065E+04  d E =-.175631E+04  mag=     1.0000
  12 F= -.17563113E+04 E0= -.17563113E+04  d E =-.175631E+04  mag=     1.0000
  13 F= -.17563176E+04 E0= -.17563176E+04  d E =-.175632E+04  mag=     1.0000
  14 F= -.17563197E+04 E0= -.17563197E+04  d E =-.175632E+04  mag=     1.0000
  15 F= -.17563245E+04 E0= -.17563245E+04  d E =-.175632E+04  mag=     1.0000
  16 F= -.17563265E+04 E0= -.17563265E+04  d E =-.175633E+04  mag=     1.0000
  17 F= -.17563317E+04 E0= -.17563317E+04  d E =-.175633E+04  mag=     1.0000
  18 F= -.17563375E+04 E0= -.17563375E+04  d E =-.175634E+04  mag=     1.0000
  19 F= -.17563432E+04 E0= -.17563432E+04  d E =-.175634E+04  mag=     1.0000
  20 F= -.17563483E+04 E0= -.17563483E+04  d E =-.175635E+04  mag=     1.0000
  21 F= -.17563591E+04 E0= -.17563591E+04  d E =-.175636E+04  mag=     1.0000
  22 F= -.17563607E+04 E0= -.17563607E+04  d E =-.175636E+04  mag=     1.0000
  23 F= -.17563677E+04 E0= -.17563677E+04  d E =-.175637E+04  mag=     1.0000
  24 F= -.17563767E+04 E0= -.17563767E+04  d E =-.175638E+04  mag=     1.0000
  25 F= -.17563820E+04 E0= -.17563820E+04  d E =-.175638E+04  mag=     1.0000
  26 F= -.17563909E+04 E0= -.17563909E+04  d E =-.175639E+04  mag=     1.0000
  27 F= -.17563904E+04 E0= -.17563904E+04  d E =-.175639E+04  mag=     1.0000
  28 F= -.17563951E+04 E0= -.17563951E+04  d E =-.175640E+04  mag=     1.0000
  29 F= -.17564013E+04 E0= -.17564013E+04  d E =-.175640E+04  mag=     1.0000
  30 F= -.17564088E+04 E0= -.17564088E+04  d E =-.175641E+04  mag=     1.0000
  31 F= -.17564146E+04 E0= -.17564146E+04  d E =-.175641E+04  mag=     1.0000
  32 F= -.17564167E+04 E0= -.17564167E+04  d E =-.175642E+04  mag=     1.0000
  33 F= -.17564202E+04 E0= -.17564202E+04  d E =-.175642E+04  mag=     1.0000
   1 F= -.17564230E+04 E0= -.17564230E+04  d E =-.338587E-11  mag=     1.0000
   1 F= -.17563055E+04 E0= -.17563055E+04  d E =-.192800E-22  mag=     1.0000
   1 F= -.17564220E+04 E0= -.17564220E+04  d E =-.121254E-12  mag=     1.0000
   1 F= -.17564256E+04 E0= -.17564256E+04  d E =-.171264E-13  mag=     1.0000

       N       E                     dE             d eps       ncg     rms          rms(c)
...
DAV:   8    -0.175642499669E+04    0.76886E-02   -0.30056E-02  1832   0.407E-01    0.469E-01
DAV:   9    -0.175642638584E+04   -0.13891E-02   -0.19802E-02  1520   0.215E-01    0.369E-01
DAV:  10    -0.175642594967E+04    0.43616E-03   -0.13733E-03  1360   0.998E-02    0.294E-01
DAV:  11    -0.175642549952E+04    0.45015E-03   -0.33439E-03  1448   0.128E-01    0.938E-02
DAV:  12    -0.175642562119E+04   -0.12167E-03   -0.17813E-03  1632   0.712E-02    0.687E-02
DAV:  13    -0.175642562905E+04   -0.78591E-05   -0.14981E-04   824   0.316E-02
   1 F= -.17564256E+04 E0= -.17564256E+04  d E =-.171264E-13  mag=     1.0000

  free  energy   TOTEN  =     -1756.42562905 eV
  energy  without entropy=    -1756.42562905  energy(sigma->0) =    -1756.42562905
```

It has 3 electrons more than the nominal charges would give. It started from PET-MAD's structure, with the bonds round one or two ions bent to hold the extra charge, slightly shaken. In 38 steps F fell by 1.35 eV, E0 ended at −1756.4256 eV, and the largest force ended at 0.039 eV/Å. The cell's moment is 1.00 μB, against 0.00 without the defect. The relaxation and the second sampling of k took 208 min of wall time on 16 CPU cores.

Its atoms are Mn 1 to 4, Br 5 to 52, Sr 53 to 56, Cs 57 to 72, Hg 73 to 74 and Pb 75 to 81. These are the relaxed atoms nearest to the defect, and any others that moved far, with the moments that VASP found in their spheres.

| Atom | From the defect (Å) | Offset x, y, z (Å) | Moved (Å) | Moment (μB) |
|---|---|---|---|---|
| Pb81 (the defect's) | 0.00 | 0.00 0.00 0.00 |  | 0.01 |
| Hg73 | 2.77 | 1.90 −1.98 −0.38 | 0.38 | 0.00 |
| Br45 | 2.91 | 2.50 1.48 0.18 | 1.76 | 0.00 |
| Br5 | 2.92 | −0.13 −0.66 −2.84 | 0.64 | −0.01 |
| Br7 | 3.18 | −0.87 −2.78 1.27 | 0.63 | 0.02 |
| Br46 | 3.39 | −0.66 0.87 3.20 | 1.14 | 0.00 |
| Cs71 | 3.72 | −3.48 −0.09 1.31 | 1.22 | 0.00 |
| Br15 | 3.78 | −2.30 2.24 −1.99 | 0.44 | −0.02 |
| Cs69 | 4.28 | 1.36 2.95 −2.78 | 0.75 | 0.00 |
| Pb80 | 4.29 | 1.73 2.79 2.77 | 0.27 | 0.00 |
| Br44 | 4.37 | −0.04 4.27 0.93 | 0.52 | 0.00 |
| Mn2 | 4.55 | −2.34 0.31 −3.90 | 0.09 | −4.55 |
| Br25 | 4.64 | −3.92 −1.01 −2.27 | 0.44 | 0.03 |
| Br49 | 4.79 | 3.92 −1.11 −2.52 | 0.40 | −0.01 |
| Br40 | 5.54 | −4.04 3.46 1.55 | 0.30 | 0.00 |
| Cs63 | 5.65 | 5.62 −0.25 0.62 | 0.35 | 0.00 |
| Br27 | 5.73 | −2.75 −2.29 4.48 | 0.47 | 0.02 |
| Br19 | 5.82 | −0.77 1.89 −5.45 | 0.61 | −0.01 |
| Br11 | 5.83 | −4.53 −3.46 1.22 | 0.38 | 0.05 |
| Cs70 | 6.12 | 2.02 −2.13 −5.37 | 0.47 | 0.00 |
| Br16 | 6.36 | 3.76 4.72 1.99 | 1.49 | 0.00 |
| Br24 | 6.36 | −2.23 −1.72 −5.71 | 0.34 | −0.02 |
| Br39 | 6.41 | 5.57 2.38 −2.08 | 0.30 | −0.01 |
| Hg74 | 6.69 | −6.36 −1.92 −0.74 | 0.15 | 0.34 |
| Br12 | 6.74 | −2.07 −6.34 0.97 | 0.41 | 0.02 |

These pairs are much closer than any of their kind in the perfect crystal: Hg–Pb at 2.77 Å, Cs–Pb at 3.72 Å and Cs–Hg at 3.98 Å.

VASP's levels round the last filled one were these, in eV.

```
 spin component 1
 k-point     1 :       0.2300    0.2700    0.0000
  band No.  band energies     occupation
    343      -0.1432      1.00000
    344      -0.0667      1.00000
    345       0.0590      1.00000
    346       0.1296      1.00000
    347       0.6831      1.00000
    348       1.5537      1.00000
    349       3.3803      0.00000
    350       3.6387      0.00000
    351       3.7646      0.00000
    352       3.8329      0.00000
    353       4.0152      0.00000
    354       4.1116      0.00000
 spin component 2
 k-point     1 :       0.2300    0.2700    0.0000
  band No.  band energies     occupation
    342      -0.2149      1.00000
    343      -0.1678      1.00000
    344      -0.0669      1.00000
    345       0.0328      1.00000
    346       0.1238      1.00000
    347       0.6356      1.00000
    348       2.0135      0.00000
    349       3.3749      0.00000
    350       3.6591      0.00000
    351       3.8034      0.00000
    352       3.8351      0.00000
    353       3.9999      0.00000
```

The mean potential at the atoms differs from the perfect cell's so that −0.172 eV is added to each, and the perfect cell's highest filled level, −0.026 eV, is taken away. The shares are from VASP's projections on the atoms.

| Spin | Band | Level (eV) | Filling | Atoms spanned | Largest shares |
|---|---|---|---|---|---|
| up | 347 | 0.54 | 1.00 | 8.5 | Hg73 28%, Pb81 10%, Br35 10% |
| up | 348 | 1.41 | 1.00 | 4.8 | Hg74 43%, Br21 8%, Br30 7% |
| up | 349 | 3.23 | 0.00 | 6.1 | Pb81 34%, Hg73 18%, Pb75 8% |
| down | 347 | 0.49 | 1.00 | 8.4 | Hg73 29%, Pb81 10%, Br49 9% |
| down | 348 | 1.87 | 0.00 | 4.3 | Hg74 46%, Br21 7%, Br30 7% |

VASP's potentials at the atoms were these, in eV.

```
       1 -78.7091       2 -78.8130       3 -78.7836       4 -78.7182       5 -69.0206
       6 -68.6288       7 -68.6438       8 -68.5435       9 -68.7608      10 -68.5801
      11 -68.4404      12 -68.4262      13 -68.7175      14 -68.6161      15 -68.6739
      16 -68.5436      17 -68.7713      18 -68.9188      19 -68.8373      20 -68.6524
      21 -68.8753      22 -68.6013      23 -68.8854      24 -68.5998      25 -68.6335
      26 -68.4636      27 -68.5499      28 -68.4936      29 -68.5389      30 -68.7544
      31 -68.4241      32 -68.5676      33 -68.9012      34 -68.4583      35 -68.7652
      36 -68.5762      37 -68.8206      38 -68.5708      39 -68.3934      40 -68.5438
      41 -68.8719      42 -68.7951      43 -68.7317      44 -68.5038      45 -68.9697
      46 -68.7494      47 -68.7512      48 -68.4532      49 -68.3860      50 -68.5992
      51 -68.5864      52 -68.5410      53 -43.9615      54 -43.9067      55 -43.8556
      56 -44.0416      57 -54.9251      58 -54.9445      59 -54.9309      60 -54.8050
      61 -54.9286      62 -54.8092      63 -54.7463      64 -54.8611      65 -54.8254
      66 -54.6691      67 -54.8828      68 -54.9122      69 -54.8889      70 -54.8071
      71 -54.8788      72 -54.8215      73 -46.6115      74 -46.4004      75-102.1137
      76-102.3481      77-102.0665      78-102.0236      79-102.3058      80-102.0718
      81-102.4351
```

The point-charge model gives +0.127 eV for the images. Beyond 7.99 Å the 21 far atoms' potentials differ from the model's by −0.224 V, with a scatter of 0.134 V. So E_corr = 0.127 − (−1)(−0.224) = −0.096 eV.

E_defect − E_perfect = −1756.4256 − (−1702.6288) = −53.797 eV.

With the second sampling of k the same atoms gave this.

```
   1 F= -.17564441E+04 E0= -.17564441E+04  d E =-.164124E-14  mag=     1.0000
```

There the difference is −1756.4441 − (−1702.6527) = −53.791 eV. The error bar is √(0.005² + 0.134² + 0.004²), which is rounded to 0.14 eV.

Against the pure elements, with E_F = 0, E_f = −53.797 + (−0.096) − (−55.900) + (−1)(0.128) = 1.88 ± 0.14 eV. It becomes 1.88 − (−3.05) = 4.93 eV when Br-rich and 1.88 − (−1.71) = 3.58 eV when Br-poor.

##### Its transition levels

Its lowest states cross where E_F = (0.24 − (−1.72))/2 = 0.98 eV, from +2 to 0 and E_F = (1.88 − (0.24))/1 = 1.64 eV, from 0 to −1.

#### The Pb-on-Cs antisite, on site Cs2

##### Charge +1

VASP printed this energy after each step of the relaxation, in eV, and then these last iterations.

```
   1 F= -.17309821E+04 E0= -.17309821E+04  d E =-.365891E-33  mag=    -0.0000
   1 F= -.17316245E+04 E0= -.17316245E+04  d E =-.173162E+04  mag=    -0.0000
   2 F= -.17318796E+04 E0= -.17318796E+04  d E =-.173188E+04  mag=    -0.0000
   3 F= -.17319499E+04 E0= -.17319499E+04  d E =-.173195E+04  mag=    -0.0000
   4 F= -.17320451E+04 E0= -.17320451E+04  d E =-.173205E+04  mag=    -0.0000
   5 F= -.17321813E+04 E0= -.17321813E+04  d E =-.173218E+04  mag=    -0.0000
   6 F= -.17322411E+04 E0= -.17322411E+04  d E =-.173224E+04  mag=    -0.0000
   7 F= -.17322511E+04 E0= -.17322511E+04  d E =-.173225E+04  mag=     0.0000
   8 F= -.17322926E+04 E0= -.17322926E+04  d E =-.173229E+04  mag=    -0.0000
   9 F= -.17323089E+04 E0= -.17323089E+04  d E =-.173231E+04  mag=     0.0000
  10 F= -.17323172E+04 E0= -.17323172E+04  d E =-.173232E+04  mag=     0.0000
  11 F= -.17323233E+04 E0= -.17323233E+04  d E =-.173232E+04  mag=     0.0000
  12 F= -.17323287E+04 E0= -.17323287E+04  d E =-.173233E+04  mag=     0.0000
  13 F= -.17323315E+04 E0= -.17323315E+04  d E =-.173233E+04  mag=     0.0000
  14 F= -.17323370E+04 E0= -.17323370E+04  d E =-.173234E+04  mag=     0.0000
  15 F= -.17323338E+04 E0= -.17323338E+04  d E =-.173233E+04  mag=    -0.0000
  16 F= -.17323380E+04 E0= -.17323380E+04  d E =-.173234E+04  mag=    -0.0000
  17 F= -.17323481E+04 E0= -.17323481E+04  d E =-.173235E+04  mag=     0.0000
  18 F= -.17323533E+04 E0= -.17323533E+04  d E =-.173235E+04  mag=     0.0000
  19 F= -.17323609E+04 E0= -.17323609E+04  d E =-.173236E+04  mag=     0.0000
  20 F= -.17323661E+04 E0= -.17323661E+04  d E =-.173237E+04  mag=     0.0000
  21 F= -.17323717E+04 E0= -.17323717E+04  d E =-.173237E+04  mag=     0.0000
  22 F= -.17323722E+04 E0= -.17323722E+04  d E =-.173237E+04  mag=     0.0000
  23 F= -.17323743E+04 E0= -.17323743E+04  d E =-.173237E+04  mag=     0.0000
  24 F= -.17323761E+04 E0= -.17323761E+04  d E =-.173238E+04  mag=     0.0000
  25 F= -.17323684E+04 E0= -.17323684E+04  d E =-.173237E+04  mag=     0.0000
  26 F= -.17323801E+04 E0= -.17323801E+04  d E =-.173238E+04  mag=     0.0000
  27 F= -.17323786E+04 E0= -.17323786E+04  d E =-.173238E+04  mag=     0.0000
  28 F= -.17323807E+04 E0= -.17323807E+04  d E =-.173238E+04  mag=     0.0000
  29 F= -.17323835E+04 E0= -.17323835E+04  d E =-.173238E+04  mag=     0.0000
  30 F= -.17323848E+04 E0= -.17323848E+04  d E =-.173238E+04  mag=    -0.0000
   1 F= -.17323868E+04 E0= -.17323868E+04  d E =-.129265E-22  mag=    -0.0000
   1 F= -.17323795E+04 E0= -.17323795E+04  d E =-.118134E-24  mag=    -0.0000
   1 F= -.17323886E+04 E0= -.17323886E+04  d E =-.103586E-22  mag=    -0.0000
   1 F= -.17323770E+04 E0= -.17323770E+04  d E =-.178468E-30  mag=    -0.0000
   1 F= -.17323850E+04 E0= -.17323850E+04  d E =-.200571E-20  mag=    -0.0000
   1 F= -.17322316E+04 E0= -.17322316E+04  d E =-.213803E-40  mag=    -0.0000
   1 F= -.17323886E+04 E0= -.17323886E+04  d E =-.203846E-26  mag=    -0.0000

       N       E                     dE             d eps       ncg     rms          rms(c)
...
DAV:  13    -0.173239346458E+04    0.29642E-02   -0.26400E-02  1590   0.290E-01    0.522E-01
DAV:  14    -0.173239209371E+04    0.13709E-02   -0.44952E-03  1905   0.126E-01    0.296E-01
DAV:  15    -0.173238912553E+04    0.29682E-02   -0.49253E-03  1635   0.211E-01    0.188E-01
DAV:  16    -0.173238881149E+04    0.31403E-03   -0.60815E-03  1755   0.141E-01    0.172E-01
DAV:  17    -0.173238864645E+04    0.16504E-03   -0.19030E-03  1575   0.827E-02    0.155E-01
DAV:  18    -0.173238856757E+04    0.78883E-04   -0.49322E-04  1185   0.545E-02
   1 F= -.17323886E+04 E0= -.17323886E+04  d E =-.203846E-26  mag=    -0.0000

  free  energy   TOTEN  =     -1732.38856757 eV
  energy  without entropy=    -1732.38856757  energy(sigma->0) =    -1732.38856757
```

At this charge every ion could keep its nominal one. It started from the perfect crystal's positions, slightly shaken. In 38 steps F fell by 1.41 eV, E0 ended at −1732.3886 eV, and the largest force ended at 0.060 eV/Å. The cell's moment is 0.00 μB, against 0.00 without the defect. The relaxation and the second sampling of k took 64 min of wall time on 60 CPU cores.

Its atoms are Mn 1 to 4, Br 5 to 52, Sr 53 to 56, Cs 57 to 71, Hg 72 to 73 and Pb 74 to 80. These are the relaxed atoms nearest to the defect, and any others that moved far, with the moments that VASP found in their spheres.

| Atom | From the defect (Å) | Offset x, y, z (Å) | Moved (Å) | Moment (μB) |
|---|---|---|---|---|
| Pb77 (the defect's) | 0.00 | 0.00 0.00 0.00 | 0.78 | 0.00 |
| Br11 | 3.13 | 1.49 2.74 0.13 | 0.10 | 0.01 |
| Br38 | 3.14 | 0.62 −2.03 −2.32 | 0.40 | 0.00 |
| Br13 | 3.15 | 1.16 0.41 2.90 | 0.57 | 0.01 |
| Br44 | 3.21 | −1.86 −2.57 0.48 | 1.50 | 0.00 |
| Br31 | 3.23 | −2.36 2.19 0.25 | 0.66 | 0.01 |
| Br12 | 3.23 | 3.19 −0.49 0.11 | 0.24 | 0.01 |
| Br30 | 3.39 | −0.39 1.75 −2.88 | 0.22 | 0.00 |
| Mn1 | 4.16 | 3.37 1.70 1.75 | 0.05 | 4.57 |
| Hg73 | 4.34 | −0.68 4.01 −1.53 | 0.11 | −0.01 |
| Br41 | 4.49 | −2.85 0.37 3.45 | 0.27 | 0.01 |
| Sr53 | 4.81 | 3.37 −3.06 −1.55 | 0.07 | 0.00 |
| Pb78 | 4.85 | −0.61 −0.68 −4.77 | 0.05 | 0.00 |
| Br10 | 4.97 | −3.21 −1.35 −3.55 | 0.14 | 0.00 |
| Br36 | 5.12 | −5.08 −0.48 0.34 | 0.49 | 0.01 |
| Br42 | 5.21 | −0.32 −3.38 3.96 | 0.71 | 0.00 |
| Br51 | 6.63 | −4.29 3.89 3.24 | 0.31 | 0.01 |
| Br33 | 6.92 | −0.61 −3.22 −6.09 | 0.38 | 0.00 |
| Br37 | 7.50 | −6.60 0.88 3.45 | 0.33 | 0.01 |
| Br15 | 7.60 | −4.29 −5.46 −3.08 | 0.31 | −0.01 |
| Br26 | 7.87 | 0.82 −6.95 3.60 | 0.35 | 0.00 |

VASP's levels round the last filled one were these, in eV.

```
 spin component 1
 k-point     1 :       0.2300    0.2700    0.0000
  band No.  band energies     occupation
    337      -0.4173      1.00000
    338      -0.3374      1.00000
    339      -0.2942      1.00000
    340      -0.2454      1.00000
    341      -0.1181      1.00000
    342      -0.0543      1.00000
    343       2.0160      0.00000
    344       2.1845      0.00000
    345       3.2974      0.00000
    346       3.4912      0.00000
    347       3.6762      0.00000
    348       3.7440      0.00000
 spin component 2
 k-point     1 :       0.2300    0.2700    0.0000
  band No.  band energies     occupation
    337      -0.3879      1.00000
    338      -0.3229      1.00000
    339      -0.2934      1.00000
    340      -0.2054      1.00000
    341      -0.1386      1.00000
    342      -0.0492      1.00000
    343       2.0157      0.00000
    344       2.1997      0.00000
    345       3.2870      0.00000
    346       3.4640      0.00000
    347       3.6468      0.00000
    348       3.7200      0.00000
```

The mean potential at the atoms differs from the perfect cell's so that −0.019 eV is added to each, and the perfect cell's highest filled level, −0.026 eV, is taken away. The shares are from VASP's projections on the atoms.

| Spin | Band | Level (eV) | Filling | Atoms spanned | Largest shares |
|---|---|---|---|---|---|
| up | 342 | −0.05 | 1.00 | 33.2 | Mn3 8%, Mn1 5%, Br41 5% |
| up | 343 | 2.02 | 0.00 | 7.5 | Hg73 32%, Hg72 10%, Br21 7% |
| down | 342 | −0.04 | 1.00 | 28.1 | Mn2 10%, Br19 6%, Pb79 5% |
| down | 343 | 2.02 | 0.00 | 9.2 | Hg73 27%, Hg72 14%, Br21 6% |

VASP's potentials at the atoms were these, in eV.

```
       1 -79.1089       2 -78.9944       3 -78.9826       4 -79.0590       5 -68.6573
       6 -69.2484       7 -68.7674       8 -68.6764       9 -68.9737      10 -68.5755
      11 -69.1322      12 -69.0470      13 -69.2460      14 -68.4193      15 -68.5636
      16 -68.6127      17 -68.9503      18 -68.9895      19 -68.8174      20 -68.5357
      21 -69.3119      22 -68.5086      23 -68.7822      24 -68.5527      25 -68.7467
      26 -68.5291      27 -68.7556      28 -68.5286      29 -68.9239      30 -69.5281
      31 -68.9707      32 -68.4499      33 -69.0464      34 -68.5454      35 -68.7004
      36 -68.5182      37 -68.8048      38 -68.9321      39 -68.7226      40 -68.5133
      41 -68.7769      42 -69.0125      43 -68.8845      44 -68.7284      45 -69.2389
      46 -68.5299      47 -68.8911      48 -68.6346      49 -68.7362      50 -68.5276
      51 -68.5995      52 -68.5553      53 -43.9897      54 -43.9526      55 -44.0660
      56 -43.9491      57 -54.9047      58 -54.9013      59 -55.0048      60 -54.9159
      61 -54.9399      62 -54.9450      63 -54.9160      64 -54.8541      65 -54.8603
      66 -54.9233      67 -54.9149      68 -55.0540      69 -54.8644      70 -54.8562
      71 -54.8986      72 -47.5247      73 -47.6297      74-102.2109      75-102.4897
      76-102.2158      77-103.1253      78-102.2769      79-102.4861      80-102.3411
```

The point-charge model gives +0.127 eV for the images. Beyond 7.99 Å the 24 far atoms' potentials differ from the model's by −0.019 V, with a scatter of 0.052 V. So E_corr = 0.127 − (+1)(−0.019) = +0.147 eV.

E_defect − E_perfect = −1732.3886 − (−1702.6288) = −29.760 eV.

With the second sampling of k the same atoms gave this.

```
   1 F= -.17323897E+04 E0= -.17323897E+04  d E =-.328091E-15  mag=    -0.0000
```

There the difference is −1732.3897 − (−1702.6527) = −29.737 eV. The error bar is √(0.023² + 0.052² + 0.006²), which is rounded to 0.06 eV.

Against the pure elements, with E_F = 0, E_f = −29.760 + (0.147) + (−24.561) − (−55.900) + (+1)(0.128) = 1.85 ± 0.06 eV. It becomes 1.85 + (−4.00) − (−3.05) = 0.91 eV when Br-rich and 1.85 + (−3.30) − (−1.71) = 0.26 eV when Br-poor.

##### Charge +1, another start, from the atoms of charge 0

VASP printed this energy after each step of the relaxation, in eV, and then these last iterations.

```
   1 F= -.17312949E+04 E0= -.17312893E+04  d E =-.112838E-01  mag=     1.0000
   1 F= -.17314076E+04 E0= -.17314020E+04  d E =-.173141E+04  mag=     1.0000
   2 F= -.17314423E+04 E0= -.17314366E+04  d E =-.173144E+04  mag=     1.0000
   3 F= -.17314514E+04 E0= -.17314457E+04  d E =-.173145E+04  mag=     1.0000
   4 F= -.17314546E+04 E0= -.17314490E+04  d E =-.173145E+04  mag=     1.0000
   5 F= -.17314567E+04 E0= -.17314511E+04  d E =-.173146E+04  mag=     1.0000
   1 F= -.17314581E+04 E0= -.17314524E+04  d E =-.112838E-01  mag=     1.0000
   1 F= -.17313446E+04 E0= -.17313390E+04  d E =-.112838E-01  mag=     1.0000
   1 F= -.17314598E+04 E0= -.17314541E+04  d E =-.112838E-01  mag=     1.0000
   1 F= -.17314596E+04 E0= -.17314539E+04  d E =-.112838E-01  mag=     1.0000
   1 F= -.17314570E+04 E0= -.17314513E+04  d E =-.112838E-01  mag=     1.0000

       N       E                     dE             d eps       ncg     rms          rms(c)
...
DAV:   8    -0.173145707533E+04    0.26845E-01   -0.37306E-02  1664   0.580E-01    0.280E-01
DAV:   9    -0.173145734677E+04   -0.27144E-03   -0.42206E-02  1728   0.316E-01    0.347E-01
DAV:  10    -0.173145776142E+04   -0.41465E-03   -0.52644E-03  1552   0.130E-01    0.283E-01
DAV:  11    -0.173145673886E+04    0.10226E-02   -0.44441E-03  1472   0.169E-01    0.168E-01
DAV:  12    -0.173145692572E+04   -0.18686E-03   -0.25816E-03  1728   0.930E-02    0.102E-01
DAV:  13    -0.173145696440E+04   -0.38680E-04   -0.40592E-04   896   0.431E-02
   1 F= -.17314570E+04 E0= -.17314513E+04  d E =-.112838E-01  mag=     1.0000

  free  energy   TOTEN  =     -1731.45696440 eV
  energy  without entropy=    -1731.44568061  energy(sigma->0) =    -1731.45132251
```

It started from an earlier relaxed structure of charge 0, whose atoms had ended in other places. In 11 steps F fell by 0.16 eV, E0 ended at −1731.4513 eV, and the largest force ended at 0.048 eV/Å. The cell's moment is 1.00 μB, against 0.00 without the defect. The relaxation and the second sampling of k took 89 min of wall time on 16 CPU cores.

Its atoms are Mn 1 to 4, Br 5 to 52, Sr 53 to 56, Cs 57 to 71, Hg 72 to 73 and Pb 74 to 80. These are the relaxed atoms nearest to the defect, and any others that moved far, with the moments that VASP found in their spheres.

| Atom | From the defect (Å) | Offset x, y, z (Å) | Moved (Å) | Moment (μB) |
|---|---|---|---|---|
| Pb77 (the defect's) | 0.00 | 0.00 0.00 0.00 | 0.80 | 0.00 |
| Br30 | 3.00 | −0.02 0.81 −2.88 | 0.97 | 0.03 |
| Br11 | 3.03 | 1.66 2.53 −0.04 | 0.30 | 0.02 |
| Br12 | 3.10 | 2.96 −0.86 −0.40 | 0.76 | 0.01 |
| Br31 | 3.18 | −2.17 2.31 −0.22 | 0.24 | 0.02 |
| Br13 | 3.32 | 1.73 0.33 2.82 | 0.10 | 0.01 |
| Br44 | 3.38 | −1.18 −3.09 −0.71 | 1.11 | 0.00 |
| Br41 | 3.44 | −2.22 0.08 2.63 | 0.34 | 0.01 |
| Mn1 | 4.17 | 3.72 1.38 1.27 | 0.06 | 4.58 |
| Hg73 | 4.26 | −0.28 3.64 −2.21 | 0.21 | 0.17 |
| Br36 | 4.50 | −4.42 −0.75 −0.34 | 0.17 | 0.02 |
| Br42 | 4.57 | 0.06 −3.40 3.05 | 0.37 | 0.00 |
| Mn3 | 4.63 | −4.23 1.38 1.25 | 0.07 | 4.58 |
| Cs65 | 4.67 | −0.37 3.62 2.93 | 0.24 | 0.00 |
| Br38 | 5.23 | 1.34 −3.13 −3.97 | 1.05 | 0.01 |
| Br17 | 6.13 | 5.55 0.00 2.61 | 0.36 | 0.02 |
| Br29 | 6.44 | −2.32 4.56 −3.91 | 0.35 | 0.03 |
| Cs68 | 7.20 | −0.34 −6.18 −3.69 | 0.31 | 0.00 |
| Br8 | 7.39 | −1.66 0.77 −7.16 | 0.39 | 0.01 |
| Br15 | 8.01 | −4.08 −5.94 −3.51 | 0.33 | −0.01 |
| Br33 | 8.04 | −0.62 −3.05 −7.41 | 0.64 | 0.02 |
| Br39 | 8.08 | 4.02 −6.01 −3.61 | 0.38 | −0.01 |

VASP's levels round the last filled one were these, in eV.

```
 spin component 1
 k-point     1 :       0.2300    0.2700    0.0000
  band No.  band energies     occupation
    337      -0.4184      1.00000
    338      -0.3664      1.00000
    339      -0.2998      1.00000
    340      -0.2175      1.00000
    341      -0.1509      1.00000
    342      -0.0793      1.00000
    343       1.5521      0.50000
    344       2.0892      0.00000
    345       3.4856      0.00000
    346       3.6157      0.00000
    347       3.6556      0.00000
    348       3.7034      0.00000
 spin component 2
 k-point     1 :       0.2300    0.2700    0.0000
  band No.  band energies     occupation
    337      -0.3649      1.00000
    338      -0.3308      1.00000
    339      -0.2564      1.00000
    340      -0.1894      1.00000
    341      -0.1151      1.00000
    342      -0.0093      0.50000
    343       1.8213      0.00000
    344       2.1213      0.00000
    345       3.4660      0.00000
    346       3.5987      0.00000
    347       3.6754      0.00000
    348       3.7020      0.00000
```

The mean potential at the atoms differs from the perfect cell's so that −0.010 eV is added to each, and the perfect cell's highest filled level, −0.026 eV, is taken away. The shares are from VASP's projections on the atoms.

| Spin | Band | Level (eV) | Filling | Atoms spanned | Largest shares |
|---|---|---|---|---|---|
| up | 342 | −0.06 | 1.00 | 35.2 | Pb78 6%, Mn3 5%, Pb79 5% |
| up | 343 | 1.57 | 0.50 | 4.6 | Hg73 44%, Br30 7%, Br21 7% |
| down | 342 | 0.01 | 0.50 | 27.1 | Pb76 7%, Br18 7%, Pb79 6% |
| down | 343 | 1.84 | 0.00 | 5.4 | Hg73 41%, Br29 7%, Br30 6% |

The defect, or an ion beside it, has taken one or more electrons from the host, each of which leaves a hole. The orbital that holds the hole, or part of it, spans 27.1 atoms and lies near the valence band's edge, so the hole has gone to the band. Another start for this charge left no carrier in a band, and that one counts as the defect's own state. Its cell's energy is 0.94 eV lower than this.

##### Charge 0

VASP printed this energy after each step of the relaxation, in eV, and then these last iterations.

```
   1 F= -.17301532E+04 E0= -.17301532E+04  d E =-.306631E-37  mag=     1.0000
   1 F= -.17303955E+04 E0= -.17303955E+04  d E =-.173040E+04  mag=     1.0026
   2 F= -.17304841E+04 E0= -.17304841E+04  d E =-.173048E+04  mag=     1.0021
   3 F= -.17305260E+04 E0= -.17305260E+04  d E =-.173053E+04  mag=     0.9987
   4 F= -.17305422E+04 E0= -.17305422E+04  d E =-.173054E+04  mag=     1.0014
   5 F= -.17305257E+04 E0= -.17305257E+04  d E =-.173053E+04  mag=     1.0002
   6 F= -.17305717E+04 E0= -.17305717E+04  d E =-.173057E+04  mag=     0.9996
   7 F= -.17305796E+04 E0= -.17305796E+04  d E =-.173058E+04  mag=     1.0001
   8 F= -.17305978E+04 E0= -.17305978E+04  d E =-.173060E+04  mag=     1.0011
   9 F= -.17306143E+04 E0= -.17306143E+04  d E =-.173061E+04  mag=     0.9996
  10 F= -.17306348E+04 E0= -.17306348E+04  d E =-.173063E+04  mag=     0.9999
  11 F= -.17306604E+04 E0= -.17306604E+04  d E =-.173066E+04  mag=     1.0002
  12 F= -.17307014E+04 E0= -.17307014E+04  d E =-.173070E+04  mag=     0.9996
  13 F= -.17307054E+04 E0= -.17307054E+04  d E =-.173071E+04  mag=     0.9989
  14 F= -.17307231E+04 E0= -.17307231E+04  d E =-.173072E+04  mag=     1.0005
  15 F= -.17307310E+04 E0= -.17307310E+04  d E =-.173073E+04  mag=     0.9999
  16 F= -.17307371E+04 E0= -.17307371E+04  d E =-.173074E+04  mag=     0.9999
  17 F= -.17307331E+04 E0= -.17307331E+04  d E =-.173073E+04  mag=     0.9998
  18 F= -.17307442E+04 E0= -.17307442E+04  d E =-.173074E+04  mag=     0.9999
   1 F= -.17307440E+04 E0= -.17307440E+04  d E =-.559099E-20  mag=     1.0000

       N       E                     dE             d eps       ncg     rms          rms(c)
...
DAV:   5    -0.173075188287E+04   -0.92324E-02   -0.13870E-01  1785   0.691E-01    0.806E-01
DAV:   6    -0.173075038791E+04    0.14950E-02   -0.10701E-02  1740   0.216E-01    0.461E-01
DAV:   7    -0.173074610904E+04    0.42789E-02   -0.77116E-03  1530   0.218E-01    0.332E-01
DAV:   8    -0.173074404754E+04    0.20615E-02   -0.59837E-03  1680   0.190E-01    0.103E-01
DAV:   9    -0.173074413682E+04   -0.89279E-04   -0.42247E-03  1590   0.934E-02    0.121E-01
DAV:  10    -0.173074400138E+04    0.13544E-03   -0.24855E-04   840   0.390E-02
   1 F= -.17307440E+04 E0= -.17307440E+04  d E =-.559099E-20  mag=     1.0000

  free  energy   TOTEN  =     -1730.74400138 eV
  energy  without entropy=    -1730.74400138  energy(sigma->0) =    -1730.74400138
```

It has 1 electron more than the nominal charges would give. It started from PET-MAD's structure, with the bonds round one or two ions bent to hold the extra charge, slightly shaken. In 20 steps F fell by 0.59 eV, E0 ended at −1730.7440 eV, and the largest force ended at 0.042 eV/Å. The cell's moment is 1.00 μB, against 0.00 without the defect. The relaxation and the second sampling of k took 29 min of wall time on 60 CPU cores.

Its atoms are Mn 1 to 4, Br 5 to 52, Sr 53 to 56, Cs 57 to 71, Hg 72 to 73 and Pb 74 to 80. These are the relaxed atoms nearest to the defect, and any others that moved far, with the moments that VASP found in their spheres.

| Atom | From the defect (Å) | Offset x, y, z (Å) | Moved (Å) | Moment (μB) |
|---|---|---|---|---|
| Pb77 (the defect's) | 0.00 | 0.00 0.00 0.00 | 0.81 | 0.00 |
| Br30 | 2.89 | 0.01 0.58 −2.83 | 1.22 | 0.05 |
| Br11 | 3.01 | 1.69 2.49 −0.05 | 0.33 | 0.03 |
| Br12 | 3.15 | 2.99 −0.88 −0.40 | 0.73 | 0.01 |
| Br31 | 3.15 | −2.17 2.28 −0.19 | 0.29 | 0.04 |
| Br13 | 3.36 | 1.77 0.32 2.83 | 0.10 | 0.01 |
| Br44 | 3.46 | −1.17 −3.17 −0.75 | 1.03 | 0.00 |
| Br41 | 3.47 | −2.25 0.05 2.64 | 0.31 | 0.01 |
| Mn1 | 4.16 | 3.73 1.37 1.24 | 0.09 | 4.58 |
| Hg73 | 4.31 | −0.26 3.59 −2.36 | 0.31 | 0.34 |
| Br36 | 4.49 | −4.41 −0.75 −0.40 | 0.16 | 0.02 |
| Br42 | 4.60 | 0.03 −3.43 3.06 | 0.38 | 0.00 |
| Mn3 | 4.60 | −4.22 1.37 1.23 | 0.09 | 4.58 |
| Cs65 | 4.65 | −0.36 3.64 2.87 | 0.23 | 0.00 |
| Br38 | 5.33 | 1.36 −3.18 −4.06 | 1.13 | 0.00 |
| Br17 | 6.11 | 5.56 −0.01 2.55 | 0.39 | 0.01 |
| Br29 | 6.57 | −2.38 4.62 −4.02 | 0.35 | 0.05 |
| Cs68 | 7.23 | −0.32 −6.19 −3.71 | 0.33 | 0.00 |
| Br8 | 7.43 | −1.66 0.81 −7.19 | 0.42 | 0.00 |
| Br15 | 7.99 | −4.02 −5.93 −3.54 | 0.37 | −0.01 |
| Br39 | 8.08 | 4.01 −6.00 −3.63 | 0.37 | −0.01 |
| Br33 | 8.10 | −0.61 −2.99 −7.50 | 0.70 | 0.00 |

VASP's levels round the last filled one were these, in eV.

```
 spin component 1
 k-point     1 :       0.2300    0.2700    0.0000
  band No.  band energies     occupation
    338      -0.3638      1.00000
    339      -0.2695      1.00000
    340      -0.1875      1.00000
    341      -0.1296      1.00000
    342      -0.0300      1.00000
    343       1.2190      1.00000
    344       2.0679      0.00000
    345       3.5229      0.00000
    346       3.6540      0.00000
    347       3.7022      0.00000
    348       3.7436      0.00000
    349       3.8356      0.00000
 spin component 2
 k-point     1 :       0.2300    0.2700    0.0000
  band No.  band energies     occupation
    337      -0.3515      1.00000
    338      -0.3001      1.00000
    339      -0.2280      1.00000
    340      -0.1795      1.00000
    341      -0.1040      1.00000
    342       0.0419      1.00000
    343       1.7631      0.00000
    344       2.1041      0.00000
    345       3.4901      0.00000
    346       3.6347      0.00000
    347       3.7006      0.00000
    348       3.7295      0.00000
```

The mean potential at the atoms differs from the perfect cell's so that −0.038 eV is added to each, and the perfect cell's highest filled level, −0.026 eV, is taken away. The shares are from VASP's projections on the atoms.

| Spin | Band | Level (eV) | Filling | Atoms spanned | Largest shares |
|---|---|---|---|---|---|
| up | 343 | 1.21 | 1.00 | 4.4 | Hg73 45%, Br30 8%, Br29 7% |
| up | 344 | 2.06 | 0.00 | 5.2 | Hg72 40%, Br45 9%, Br6 9% |
| down | 342 | 0.03 | 1.00 | 24.7 | Br18 8%, Pb79 7%, Pb76 7% |
| down | 343 | 1.75 | 0.00 | 4.8 | Hg73 43%, Br29 8%, Br25 6% |

E_defect − E_perfect = −1730.7440 − (−1702.6288) = −28.115 eV.

With the second sampling of k the same atoms gave this.

```
   1 F= -.17307448E+04 E0= -.17307448E+04  d E =-.202400E-32  mag=     1.0000
```

There the difference is −1730.7448 − (−1702.6527) = −28.092 eV. The error bar is √(0.023² + 0.004²), which is rounded to 0.03 eV.

Against the pure elements, with E_F = 0, E_f = −28.115 + (−24.561) − (−55.900) = 3.22 ± 0.03 eV. It becomes 3.22 + (−4.00) − (−3.05) = 2.28 eV when Br-rich and 3.22 + (−3.30) − (−1.71) = 1.63 eV when Br-poor.

##### Charge 0, another start, from the atoms of charge +1

VASP printed this energy after each step of the relaxation, in eV, and then these last iterations.

```
   1 F= -.17302947E+04 E0= -.17302947E+04  d E =-.337151E-10  mag=    -1.0006
   1 F= -.17305055E+04 E0= -.17305055E+04  d E =-.173051E+04  mag=    -1.0000
   2 F= -.17305438E+04 E0= -.17305438E+04  d E =-.173054E+04  mag=    -1.0000
   3 F= -.17305571E+04 E0= -.17305571E+04  d E =-.173056E+04  mag=    -1.0000
   4 F= -.17305876E+04 E0= -.17305876E+04  d E =-.173059E+04  mag=    -1.0000
   5 F= -.17302445E+04 E0= -.17302445E+04  d E =-.173024E+04  mag=    -1.0000
   6 F= -.17306095E+04 E0= -.17306095E+04  d E =-.173061E+04  mag=    -1.0000
   7 F= -.17306046E+04 E0= -.17306046E+04  d E =-.173060E+04  mag=    -1.0000
   8 F= -.17306283E+04 E0= -.17306283E+04  d E =-.173063E+04  mag=    -1.0000
   9 F= -.17306315E+04 E0= -.17306315E+04  d E =-.173063E+04  mag=    -1.0000
  10 F= -.17306361E+04 E0= -.17306361E+04  d E =-.173064E+04  mag=    -1.0000
  11 F= -.17306394E+04 E0= -.17306394E+04  d E =-.173064E+04  mag=    -1.0000
  12 F= -.17306379E+04 E0= -.17306379E+04  d E =-.173064E+04  mag=    -1.0000
  13 F= -.17306417E+04 E0= -.17306417E+04  d E =-.173064E+04  mag=    -1.0000
  14 F= -.17306428E+04 E0= -.17306428E+04  d E =-.173064E+04  mag=    -1.0000
  15 F= -.17306449E+04 E0= -.17306449E+04  d E =-.173064E+04  mag=    -1.0000
   1 F= -.17306454E+04 E0= -.17306454E+04  d E =-.780308E-30  mag=    -1.0000
   1 F= -.17306267E+04 E0= -.17306267E+04  d E =-.398752E-13  mag=    -1.0000
   1 F= -.17306434E+04 E0= -.17306434E+04  d E =-.672424E-21  mag=    -1.0000
   1 F= -.17303538E+04 E0= -.17303538E+04  d E =-.610556E-57  mag=     1.0017
   1 F= -.17306500E+04 E0= -.17306500E+04  d E =-.229111E-44  mag=    -0.9984

       N       E                     dE             d eps       ncg     rms          rms(c)
...
DAV:  13    -0.173066116367E+04   -0.32748E-02   -0.22460E-01  1760   0.672E-01    0.691E-01
DAV:  14    -0.173065816310E+04    0.30006E-02   -0.17992E-02  1696   0.261E-01    0.515E-01
DAV:  15    -0.173064827268E+04    0.98904E-02   -0.29756E-02  1616   0.514E-01    0.335E-01
DAV:  16    -0.173064983605E+04   -0.15634E-02   -0.44363E-02  1800   0.356E-01    0.177E-01
DAV:  17    -0.173065007694E+04   -0.24088E-03   -0.92678E-03  1440   0.169E-01    0.207E-01
DAV:  18    -0.173064996680E+04    0.11014E-03   -0.89549E-04  1344   0.534E-02
   1 F= -.17306500E+04 E0= -.17306500E+04  d E =-.229111E-44  mag=    -0.9984

  free  energy   TOTEN  =     -1730.64996680 eV
  energy  without entropy=    -1730.64996680  energy(sigma->0) =    -1730.64996680
```

It has 1 electron more than the nominal charges would give. It started from an earlier relaxed structure of charge +1, whose atoms had ended in other places. In 21 steps F fell by 0.36 eV, E0 ended at −1730.6500 eV, and the largest force ended at 0.037 eV/Å. The cell's moment is −1.00 μB, against 0.00 without the defect. The relaxation and the second sampling of k took 120 min of wall time on 16 CPU cores.

Its atoms are Mn 1 to 4, Br 5 to 52, Sr 53 to 56, Cs 57 to 71, Hg 72 to 73 and Pb 74 to 80. These are the relaxed atoms nearest to the defect, and any others that moved far, with the moments that VASP found in their spheres.

| Atom | From the defect (Å) | Offset x, y, z (Å) | Moved (Å) | Moment (μB) |
|---|---|---|---|---|
| Pb77 (the defect's) | 0.00 | 0.00 0.00 0.00 | 0.84 | 0.00 |
| Br30 | 3.09 | −0.19 1.46 −2.71 | 0.52 | −0.05 |
| Br11 | 3.12 | 1.51 2.71 0.35 | 0.06 | −0.01 |
| Br31 | 3.13 | −2.43 1.94 0.39 | 0.84 | −0.02 |
| Br38 | 3.20 | 0.57 −2.27 −2.19 | 0.38 | 0.00 |
| Br13 | 3.24 | 1.18 0.30 3.00 | 0.61 | 0.01 |
| Br12 | 3.26 | 3.23 −0.48 0.13 | 0.30 | 0.01 |
| Br44 | 3.29 | −1.90 −2.61 0.63 | 1.50 | 0.00 |
| Mn1 | 4.19 | 3.36 1.65 1.88 | 0.07 | 4.56 |
| Hg73 | 4.24 | −0.77 3.95 −1.33 | 0.21 | −0.34 |
| Pb78 | 4.69 | −0.57 −0.77 −4.59 | 0.09 | −0.02 |
| Br41 | 4.69 | −2.93 0.31 3.65 | 0.38 | 0.01 |
| Sr53 | 4.79 | 3.37 −3.09 −1.41 | 0.07 | 0.00 |
| Br10 | 4.81 | −3.20 −1.30 −3.35 | 0.25 | 0.00 |
| Br36 | 5.28 | −5.21 −0.60 0.57 | 0.66 | 0.01 |
| Br42 | 5.43 | −0.44 −3.47 4.15 | 0.76 | 0.00 |
| Br21 | 6.20 | −0.73 6.15 0.36 | 0.31 | −0.07 |
| Br51 | 6.62 | −4.23 3.88 3.29 | 0.39 | 0.01 |
| Br33 | 6.88 | −0.78 −3.30 −5.99 | 0.44 | 0.00 |
| Cs62 | 7.07 | −0.52 3.99 −5.81 | 0.33 | 0.00 |
| Br15 | 7.52 | −4.23 −5.46 −2.99 | 0.36 | −0.02 |
| Br37 | 7.65 | −6.66 1.01 3.63 | 0.52 | 0.01 |
| Br26 | 7.93 | 0.86 −6.96 3.70 | 0.37 | 0.00 |
| Br18 | 8.83 | 7.66 −2.84 3.35 | 0.36 | −0.01 |

VASP's levels round the last filled one were these, in eV.

```
 spin component 1
 k-point     1 :       0.2300    0.2700    0.0000
  band No.  band energies     occupation
    337      -0.4147      1.00000
    338      -0.3506      1.00000
    339      -0.2804      1.00000
    340      -0.1886      1.00000
    341      -0.1093      1.00000
    342       0.0127      1.00000
    343       1.8582      0.00000
    344       2.1210      0.00000
    345       3.5130      0.00000
    346       3.5586      0.00000
    347       3.7045      0.00000
    348       3.7920      0.00000
 spin component 2
 k-point     1 :       0.2300    0.2700    0.0000
  band No.  band energies     occupation
    338      -0.3200      1.00000
    339      -0.2647      1.00000
    340      -0.2007      1.00000
    341      -0.1092      1.00000
    342       0.0462      1.00000
    343       1.4532      1.00000
    344       2.0980      0.00000
    345       3.4999      0.00000
    346       3.5313      0.00000
    347       3.6504      0.00000
    348       3.7291      0.00000
    349       3.8435      0.00000
```

The mean potential at the atoms differs from the perfect cell's so that −0.043 eV is added to each, and the perfect cell's highest filled level, −0.026 eV, is taken away. The shares are from VASP's projections on the atoms.

| Spin | Band | Level (eV) | Filling | Atoms spanned | Largest shares |
|---|---|---|---|---|---|
| up | 342 | 0.00 | 1.00 | 25.2 | Br33 8%, Pb79 8%, Pb78 7% |
| up | 343 | 1.84 | 0.00 | 4.7 | Hg73 43%, Br21 9%, Br30 7% |
| down | 343 | 1.44 | 1.00 | 4.9 | Hg73 42%, Br21 9%, Br30 8% |
| down | 344 | 2.08 | 0.00 | 5.3 | Hg72 40%, Br45 9%, Br6 8% |

E_defect − E_perfect = −1730.6500 − (−1702.6288) = −28.021 eV.

With the second sampling of k the same atoms gave this.

```
   1 F= -.17306304E+04 E0= -.17306304E+04  d E =-.228350E-29  mag=    -0.9998
```

There the difference is −1730.6304 − (−1702.6527) = −27.978 eV. The error bar is √(0.044² + 0.002²), which is rounded to 0.05 eV.

Against the pure elements, with E_F = 0, E_f = −28.021 + (−24.561) − (−55.900) = 3.32 ± 0.05 eV. It becomes 3.32 + (−4.00) − (−3.05) = 2.37 eV when Br-rich and 3.32 + (−3.30) − (−1.71) = 1.73 eV when Br-poor. The first start shown for this charge has a formation energy lower by 0.094 eV, and that one counts.

##### Charge −1

VASP printed this energy after each step of the relaxation, in eV, and then these last iterations.

```
   1 F= -.17271809E+04 E0= -.17271809E+04  d E =-.220110E-15  mag=     2.0000
   1 F= -.17276496E+04 E0= -.17276473E+04  d E =-.172765E+04  mag=     1.8244
   2 F= -.17277167E+04 E0= -.17277112E+04  d E =-.172772E+04  mag=     1.2074
   3 F= -.17279322E+04 E0= -.17279266E+04  d E =-.172793E+04  mag=     1.0776
   4 F= -.17280411E+04 E0= -.17280370E+04  d E =-.172804E+04  mag=     0.4225
   5 F= -.17278930E+04 E0= -.17278930E+04  d E =-.172789E+04  mag=     0.0000
   6 F= -.17281321E+04 E0= -.17281320E+04  d E =-.172813E+04  mag=     0.0012
   7 F= -.17282588E+04 E0= -.17282588E+04  d E =-.172826E+04  mag=    -0.0000
   8 F= -.17283687E+04 E0= -.17283687E+04  d E =-.172837E+04  mag=    -0.0000
   9 F= -.17284272E+04 E0= -.17284272E+04  d E =-.172843E+04  mag=    -0.0000
  10 F= -.17286104E+04 E0= -.17286104E+04  d E =-.172861E+04  mag=    -0.0000
  11 F= -.17286787E+04 E0= -.17286787E+04  d E =-.172868E+04  mag=     0.0000
  12 F= -.17287564E+04 E0= -.17287564E+04  d E =-.172876E+04  mag=     0.0000
  13 F= -.17287877E+04 E0= -.17287877E+04  d E =-.172879E+04  mag=    -0.0000
  14 F= -.17288414E+04 E0= -.17288414E+04  d E =-.172884E+04  mag=     0.0000
  15 F= -.17288697E+04 E0= -.17288697E+04  d E =-.172887E+04  mag=     0.0000
  16 F= -.17288907E+04 E0= -.17288907E+04  d E =-.172889E+04  mag=    -0.0000
  17 F= -.17288968E+04 E0= -.17288968E+04  d E =-.172890E+04  mag=     0.0000
  18 F= -.17289248E+04 E0= -.17289248E+04  d E =-.172892E+04  mag=     0.0000
  19 F= -.17289149E+04 E0= -.17289149E+04  d E =-.172891E+04  mag=    -0.0000
  20 F= -.17289294E+04 E0= -.17289294E+04  d E =-.172893E+04  mag=    -0.0000
  21 F= -.17288657E+04 E0= -.17288657E+04  d E =-.172887E+04  mag=    -0.0000
  22 F= -.17289510E+04 E0= -.17289510E+04  d E =-.172895E+04  mag=    -0.0000
  23 F= -.17289585E+04 E0= -.17289585E+04  d E =-.172896E+04  mag=     0.0000
  24 F= -.17289522E+04 E0= -.17289522E+04  d E =-.172895E+04  mag=    -0.0000
  25 F= -.17289578E+04 E0= -.17289578E+04  d E =-.172896E+04  mag=    -0.0000
  26 F= -.17289597E+04 E0= -.17289597E+04  d E =-.172896E+04  mag=    -0.0000
  27 F= -.17289797E+04 E0= -.17289797E+04  d E =-.172898E+04  mag=    -0.0000
  28 F= -.17289661E+04 E0= -.17289661E+04  d E =-.172897E+04  mag=     0.0000
  29 F= -.17289943E+04 E0= -.17289943E+04  d E =-.172899E+04  mag=     0.0000
  30 F= -.17289520E+04 E0= -.17289520E+04  d E =-.172895E+04  mag=    -0.0000
  31 F= -.17290089E+04 E0= -.17290089E+04  d E =-.172901E+04  mag=     0.0000
  32 F= -.17290110E+04 E0= -.17290110E+04  d E =-.172901E+04  mag=     0.0000
  33 F= -.17289766E+04 E0= -.17289766E+04  d E =-.172898E+04  mag=    -0.0000
  34 F= -.17290139E+04 E0= -.17290139E+04  d E =-.172901E+04  mag=    -0.0000
  35 F= -.17290185E+04 E0= -.17290185E+04  d E =-.172902E+04  mag=     0.0000
  36 F= -.17289975E+04 E0= -.17289975E+04  d E =-.172900E+04  mag=     0.0000
  37 F= -.17290047E+04 E0= -.17290047E+04  d E =-.172900E+04  mag=    -0.0000
  38 F= -.17290098E+04 E0= -.17290098E+04  d E =-.172901E+04  mag=     0.0000
  39 F= -.17290235E+04 E0= -.17290235E+04  d E =-.172902E+04  mag=    -0.0000
  40 F= -.17290322E+04 E0= -.17290322E+04  d E =-.172903E+04  mag=     0.0000
  41 F= -.17290476E+04 E0= -.17290476E+04  d E =-.172905E+04  mag=     0.0000
  42 F= -.17290284E+04 E0= -.17290284E+04  d E =-.172903E+04  mag=    -0.0000
  43 F= -.17290767E+04 E0= -.17290767E+04  d E =-.172908E+04  mag=     0.0000
  44 F= -.17290027E+04 E0= -.17290027E+04  d E =-.172900E+04  mag=    -0.0000
  45 F= -.17291124E+04 E0= -.17291124E+04  d E =-.172911E+04  mag=     0.0000
  46 F= -.17291227E+04 E0= -.17291227E+04  d E =-.172912E+04  mag=     0.0000
  47 F= -.17291004E+04 E0= -.17291004E+04  d E =-.172910E+04  mag=     0.0000
  48 F= -.17291337E+04 E0= -.17291337E+04  d E =-.172913E+04  mag=     0.0000
  49 F= -.17291440E+04 E0= -.17291440E+04  d E =-.172914E+04  mag=     0.0000
  50 F= -.17290511E+04 E0= -.17290511E+04  d E =-.172905E+04  mag=    -0.0000
  51 F= -.17291555E+04 E0= -.17291555E+04  d E =-.172916E+04  mag=     0.0000
  52 F= -.17291609E+04 E0= -.17291609E+04  d E =-.172916E+04  mag=     0.0000
  53 F= -.17291607E+04 E0= -.17291607E+04  d E =-.172916E+04  mag=     0.0000
  54 F= -.17291085E+04 E0= -.17291085E+04  d E =-.172911E+04  mag=    -0.0000
  55 F= -.17291604E+04 E0= -.17291604E+04  d E =-.172916E+04  mag=    -0.0000
  56 F= -.17291711E+04 E0= -.17291711E+04  d E =-.172917E+04  mag=     0.0000
  57 F= -.17291150E+04 E0= -.17291150E+04  d E =-.172912E+04  mag=    -0.0000
  58 F= -.17291844E+04 E0= -.17291844E+04  d E =-.172918E+04  mag=     0.0000
  59 F= -.17291860E+04 E0= -.17291860E+04  d E =-.172919E+04  mag=     0.0000
   1 F= -.17291872E+04 E0= -.17291872E+04  d E =-.176004E-35  mag=     0.0000

       N       E                     dE             d eps       ncg     rms          rms(c)
DAV:   1    -0.172918718743E+04   -0.17292E+04   -0.16063E-05   760   0.572E-03    0.256E-03
DAV:   2    -0.172918718773E+04   -0.29555E-06   -0.33463E-06   760   0.466E-03    0.274E-03
DAV:   3    -0.172918718785E+04   -0.11819E-06   -0.12624E-06   760   0.273E-03
   1 F= -.17291872E+04 E0= -.17291872E+04  d E =-.176004E-35  mag=     0.0000

  free  energy   TOTEN  =     -1729.18718785 eV
  energy  without entropy=    -1729.18718785  energy(sigma->0) =    -1729.18718785
```

It has 2 electrons more than the nominal charges would give. It started from the perfect crystal's positions, with the bonds round one or two ions bent to hold the extra charge, slightly shaken. In 61 steps F fell by 2.01 eV, E0 ended at −1729.1872 eV, and the largest force ended at 0.086 eV/Å. The cell's moment is 0.00 μB, against 0.00 without the defect. The relaxation and the second sampling of k took 366 min of wall time on 16 CPU cores.

Its atoms are Mn 1 to 4, Br 5 to 52, Sr 53 to 56, Cs 57 to 71, Hg 72 to 73 and Pb 74 to 80. These are the relaxed atoms nearest to the defect, and any others that moved far, with the moments that VASP found in their spheres.

| Atom | From the defect (Å) | Offset x, y, z (Å) | Moved (Å) | Moment (μB) |
|---|---|---|---|---|
| Pb77 (the defect's) | 0.00 | 0.00 0.00 0.00 | 1.09 | 0.00 |
| Br30 | 2.91 | −0.53 0.89 −2.72 | 1.46 | 0.00 |
| Br31 | 3.05 | −1.49 2.62 0.51 | 0.21 | 0.02 |
| Br11 | 3.10 | 2.53 1.68 0.66 | 0.96 | 0.02 |
| Br38 | 3.21 | 2.13 −1.63 −1.77 | 1.09 | 0.00 |
| Br36 | 3.25 | −3.21 −0.56 0.00 | 0.47 | 0.02 |
| Br41 | 3.34 | −1.13 0.10 3.14 | 0.51 | 0.01 |
| Br44 | 3.44 | −0.66 −3.35 0.41 | 0.91 | 0.00 |
| Hg73 | 4.00 | 1.03 3.54 −1.55 | 0.41 | 0.00 |
| Mn3 | 4.08 | −3.27 1.44 1.96 | 0.06 | 4.57 |
| Pb78 | 4.65 | 0.80 −1.06 −4.45 | 0.20 | 0.00 |
| Br10 | 4.79 | −1.42 −2.80 −3.62 | 1.20 | 0.00 |
| Sr55 | 4.80 | −3.19 −3.35 −1.30 | 0.12 | 0.00 |
| Br13 | 4.85 | 3.14 −0.10 3.69 | 0.57 | 0.01 |
| Cs64 | 5.04 | −3.77 1.96 −2.71 | 0.60 | 0.00 |
| Br12 | 5.46 | 5.34 −0.93 0.59 | 0.67 | 0.02 |
| Cs71 | 5.48 | 4.68 1.55 −2.38 | 0.39 | 0.00 |
| Br42 | 5.63 | 0.92 −3.66 4.17 | 0.73 | 0.00 |
| Cs67 | 5.78 | −2.94 −3.23 3.79 | 0.37 | 0.00 |
| Br37 | 5.98 | −4.92 0.01 3.40 | 0.43 | 0.01 |
| Br51 | 6.11 | −3.31 3.45 3.81 | 0.34 | 0.02 |
| Br52 | 6.19 | 2.98 0.81 −5.36 | 1.06 | 0.00 |
| Cs68 | 6.35 | 0.75 −5.66 −2.78 | 0.37 | 0.00 |
| Br27 | 6.56 | 4.28 3.53 3.51 | 0.47 | 0.01 |

VASP's levels round the last filled one were these, in eV.

```
 spin component 1
 k-point     1 :       0.2300    0.2700    0.0000
  band No.  band energies     occupation
    338      -0.3502      1.00000
    339      -0.2720      1.00000
    340      -0.2185      1.00000
    341      -0.1489      1.00000
    342      -0.0453      1.00000
    343       1.2050      1.00000
    344       2.0022      0.00000
    345       3.5508      0.00000
    346       3.6670      0.00000
    347       3.7077      0.00000
    348       3.7694      0.00000
    349       3.8610      0.00000
 spin component 2
 k-point     1 :       0.2300    0.2700    0.0000
  band No.  band energies     occupation
    338      -0.3125      1.00000
    339      -0.2368      1.00000
    340      -0.1853      1.00000
    341      -0.0328      1.00000
    342       0.0591      1.00000
    343       1.2822      1.00000
    344       2.0237      0.00000
    345       3.5013      0.00000
    346       3.6082      0.00000
    347       3.6833      0.00000
    348       3.7852      0.00000
    349       3.8571      0.00000
```

The mean potential at the atoms differs from the perfect cell's so that −0.056 eV is added to each, and the perfect cell's highest filled level, −0.026 eV, is taken away. The shares are from VASP's projections on the atoms.

| Spin | Band | Level (eV) | Filling | Atoms spanned | Largest shares |
|---|---|---|---|---|---|
| up | 343 | 1.17 | 1.00 | 3.5 | Hg73 51%, Br11 8%, Br25 8% |
| up | 344 | 1.97 | 0.00 | 5.1 | Hg72 41%, Br6 8%, Br45 8% |
| down | 343 | 1.25 | 1.00 | 4.2 | Hg73 46%, Br25 11%, Br11 6% |
| down | 344 | 1.99 | 0.00 | 5.3 | Hg72 40%, Br6 7%, Br45 7% |

VASP's potentials at the atoms were these, in eV.

```
       1 -78.9522       2 -78.7981       3 -79.1334       4 -78.8667       5 -68.7703
       6 -69.2552       7 -68.7571       8 -68.6754       9 -69.0601      10 -68.5934
      11 -68.7671      12 -68.6640      13 -68.8266      14 -68.6136      15 -68.4889
      16 -68.7345      17 -68.8742      18 -68.7846      19 -68.9650      20 -68.5570
      21 -68.4963      22 -68.5621      23 -68.7958      24 -68.5035      25 -68.3321
      26 -68.6608      27 -68.6694      28 -68.7025      29 -68.3999      30 -68.9845
      31 -69.0142      32 -68.6708      33 -68.8060      34 -68.6950      35 -68.9299
      36 -69.0256      37 -69.0348      38 -68.8509      39 -68.6170      40 -68.5943
      41 -69.0669      42 -69.0646      43 -68.8628      44 -68.7862      45 -69.2022
      46 -68.7118      47 -68.8959      48 -68.6165      49 -68.7684      50 -68.5674
      51 -68.7750      52 -68.5791      53 -44.1074      54 -44.1030      55 -44.0692
      56 -44.0653      57 -54.9794      58 -55.1009      59 -54.8793      60 -54.8656
      61 -54.9176      62 -54.9856      63 -54.9494      64 -54.7871      65 -54.9436
      66 -54.9657      67 -55.0975      68 -55.1035      69 -54.8775      70 -54.9939
      71 -54.8520      72 -47.5470      73 -45.3170      74-102.3863      75-102.4986
      76-102.0158      77-102.8791      78-102.1460      79-102.4325      80-102.4328
```

The point-charge model gives +0.127 eV for the images. Beyond 7.99 Å the 24 far atoms' potentials differ from the model's by −0.098 V, with a scatter of 0.122 V. So E_corr = 0.127 − (−1)(−0.098) = +0.029 eV.

E_defect − E_perfect = −1729.1872 − (−1702.6288) = −26.558 eV.

With the second sampling of k the same atoms gave this.

```
   1 F= -.17291880E+04 E0= -.17291880E+04  d E =-.331483E-12  mag=     0.0000
```

There the difference is −1729.1880 − (−1702.6527) = −26.535 eV. The error bar is √(0.023² + 0.122² + 0.016²), which is rounded to 0.13 eV.

Against the pure elements, with E_F = 0, E_f = −26.558 + (0.029) + (−24.561) − (−55.900) + (−1)(0.128) = 4.68 ± 0.13 eV. It becomes 4.68 + (−4.00) − (−3.05) = 3.73 eV when Br-rich and 4.68 + (−3.30) − (−1.71) = 3.09 eV when Br-poor.

##### Its transition levels

Its lowest states cross where E_F = (3.22 − (1.85))/1 = 1.37 eV, from +1 to 0 and E_F = (4.68 − (3.22))/1 = 1.46 eV, from 0 to −1.

#### The Pb-on-Sr antisite, on site Sr2

##### Charge +2, started with one Pb oxidised by two

VASP printed this energy after each step of the relaxation, in eV, and then these last iterations.

```
   1 F= -.17397042E+04 E0= -.17396977E+04  d E =-.128510E-01  mag=     0.0012
   1 F= -.17398606E+04 E0= -.17398602E+04  d E =-.173986E+04  mag=     0.0002
   2 F= -.17398779E+04 E0= -.17398779E+04  d E =-.173988E+04  mag=     0.0000
   3 F= -.17398871E+04 E0= -.17398871E+04  d E =-.173989E+04  mag=    -0.0000
   4 F= -.17398891E+04 E0= -.17398891E+04  d E =-.173989E+04  mag=     0.0000
   5 F= -.17398908E+04 E0= -.17398908E+04  d E =-.173989E+04  mag=     0.0000
   6 F= -.17398917E+04 E0= -.17398917E+04  d E =-.173989E+04  mag=    -0.0000
   7 F= -.17398919E+04 E0= -.17398919E+04  d E =-.173989E+04  mag=     0.0000
   8 F= -.17398924E+04 E0= -.17398924E+04  d E =-.173989E+04  mag=    -0.0000
   9 F= -.17398914E+04 E0= -.17398914E+04  d E =-.173989E+04  mag=     0.0000
  10 F= -.17398935E+04 E0= -.17398935E+04  d E =-.173989E+04  mag=    -0.0000
  11 F= -.17398940E+04 E0= -.17398940E+04  d E =-.173989E+04  mag=     0.0000
  12 F= -.17398940E+04 E0= -.17398940E+04  d E =-.173989E+04  mag=     0.0000
   1 F= -.17398947E+04 E0= -.17398947E+04  d E =-.722617E-09  mag=     0.0000

       N       E                     dE             d eps       ncg     rms          rms(c)
DAV:   1    -0.173996022633E+04   -0.17400E+04   -0.20854E+00  1648   0.417E+00    0.244E+00
DAV:   2    -0.173994301475E+04    0.17212E-01   -0.23313E-01  1436   0.104E+00    0.142E+00
DAV:   3    -0.173990367817E+04    0.39337E-01   -0.62319E-02  1664   0.590E-01    0.682E-01
DAV:   4    -0.173989387158E+04    0.98066E-02   -0.59319E-02  1600   0.456E-01    0.296E-01
DAV:   5    -0.173989473965E+04   -0.86808E-03   -0.11609E-02  1668   0.201E-01    0.280E-01
DAV:   6    -0.173989473654E+04    0.31151E-05   -0.11146E-03  1288   0.760E-02
   1 F= -.17398947E+04 E0= -.17398947E+04  d E =-.722617E-09  mag=     0.0000

  free  energy   TOTEN  =     -1739.89473654 eV
  energy  without entropy=    -1739.89473654  energy(sigma->0) =    -1739.89473654
```

It started from the atoms of charge 0, with that cation's neighbours drawn in. In 14 steps F fell by 0.19 eV, E0 ended at −1739.8947 eV, and the largest force ended at 0.034 eV/Å. The cell's moment is 0.00 μB, against 0.00 without the defect. The relaxation and the second sampling of k took 76 min of wall time on 16 CPU cores.

Its atoms are Mn 1 to 4, Br 5 to 52, Sr 53 to 55, Cs 56 to 71, Hg 72 to 73 and Pb 74 to 80. These are the relaxed atoms nearest to the defect, and any others that moved far, with the moments that VASP found in their spheres.

| Atom | From the defect (Å) | Offset x, y, z (Å) | Moved (Å) | Moment (μB) |
|---|---|---|---|---|
| Pb77 (the defect's) | 0.00 | 0.00 0.00 0.00 | 0.00 | 0.00 |
| Br8 | 2.81 | 2.40 −0.77 1.23 | 0.26 | 0.00 |
| Br50 | 2.81 | −2.40 0.77 −1.23 | 0.26 | 0.00 |
| Br28 | 2.81 | −1.41 −1.34 2.02 | 0.21 | 0.00 |
| Br46 | 2.81 | 1.41 1.35 −2.02 | 0.21 | 0.00 |
| Br48 | 2.89 | −0.01 2.38 1.63 | 0.16 | 0.01 |
| Br27 | 2.89 | 0.02 −2.39 −1.63 | 0.15 | −0.01 |
| Cs58 | 5.09 | −0.01 −4.86 1.52 | 0.05 | 0.00 |
| Cs67 | 5.09 | 0.01 4.86 −1.52 | 0.05 | 0.00 |
| Cs56 | 5.10 | 3.99 −2.58 −1.83 | 0.03 | 0.00 |
| Cs69 | 5.10 | −3.99 2.59 1.83 | 0.03 | 0.00 |
| Cs64 | 5.14 | −4.05 −2.58 −1.84 | 0.04 | 0.00 |
| Cs61 | 5.14 | 4.05 2.58 1.84 | 0.04 | 0.00 |
| Cs70 | 5.15 | −0.01 −0.33 −5.13 | 0.01 | 0.00 |

VASP's levels round the last filled one were these, in eV.

```
 spin component 1
 k-point     1 :       0.2300    0.2700    0.0000
  band No.  band energies     occupation
    336      -0.4768      1.00000
    337      -0.3810      1.00000
    338      -0.3238      1.00000
    339      -0.2303      1.00000
    340      -0.1459      1.00000
    341      -0.0182      1.00000
    342       0.1487      0.00000
    343       1.9863      0.00000
    344       2.1800      0.00000
    345       3.5447      0.00000
    346       3.7787      0.00000
    347       3.8363      0.00000
 spin component 2
 k-point     1 :       0.2300    0.2700    0.0000
  band No.  band energies     occupation
    336      -0.4765      1.00000
    337      -0.3811      1.00000
    338      -0.3238      1.00000
    339      -0.2297      1.00000
    340      -0.1451      1.00000
    341      -0.0174      1.00000
    342       0.1481      0.00000
    343       1.9861      0.00000
    344       2.1797      0.00000
    345       3.5437      0.00000
    346       3.7787      0.00000
    347       3.8362      0.00000
```

The mean potential at the atoms differs from the perfect cell's so that +0.019 eV is added to each, and the perfect cell's highest filled level, −0.026 eV, is taken away. The shares are from VASP's projections on the atoms.

| Spin | Band | Level (eV) | Filling | Atoms spanned | Largest shares |
|---|---|---|---|---|---|
| up | 341 | 0.03 | 1.00 | 27.3 | Mn3 8%, Mn1 8%, Br41 5% |
| up | 342 | 0.19 | 0.00 | 17.2 | Pb77 15%, Br8 8%, Br50 8% |
| down | 341 | 0.03 | 1.00 | 27.3 | Mn2 8%, Mn4 8%, Br47 5% |
| down | 342 | 0.19 | 0.00 | 17.2 | Pb77 15%, Br50 8%, Br8 8% |

The orbital that holds the hole, or part of it, spans 17.2 atoms and lies near the valence band's edge, so the hole has gone to the band. From this start the defect doesn't localise that carrier, so this isn't counted as a charge state of its own. The carrier is taken as free, which leaves out any weaker binding.

##### Charge +1

VASP printed this energy after each step of the relaxation, in eV, and then these last iterations.

```
   1 F= -.17393482E+04 E0= -.17393480E+04  d E =-.481844E-03  mag=     0.9872
   1 F= -.17396275E+04 E0= -.17396275E+04  d E =-.173963E+04  mag=     0.9998
   2 F= -.17397478E+04 E0= -.17397478E+04  d E =-.173975E+04  mag=     1.0001
   3 F= -.17397999E+04 E0= -.17397999E+04  d E =-.173980E+04  mag=     1.0002
   4 F= -.17398103E+04 E0= -.17398103E+04  d E =-.173981E+04  mag=     1.0001
   5 F= -.17398145E+04 E0= -.17398145E+04  d E =-.173981E+04  mag=     0.9998
   1 F= -.17398163E+04 E0= -.17398163E+04  d E =-.746438E-06  mag=     1.0000
   1 F= -.17397678E+04 E0= -.17397678E+04  d E =-.293358E-06  mag=     1.0037
   1 F= -.17398170E+04 E0= -.17398170E+04  d E =-.600536E-06  mag=     1.0000

       N       E                     dE             d eps       ncg     rms          rms(c)
...
DAV:  13    -0.173981892056E+04   -0.11676E-02   -0.51499E-02  1688   0.364E-01    0.399E-01
DAV:  14    -0.173981908861E+04   -0.16805E-03   -0.74519E-03  1600   0.146E-01    0.369E-01
DAV:  15    -0.173981795608E+04    0.11325E-02   -0.12225E-03  1328   0.721E-02    0.323E-01
DAV:  16    -0.173981679266E+04    0.11634E-02   -0.58967E-03  1536   0.148E-01    0.232E-01
DAV:  17    -0.173981698722E+04   -0.19456E-03   -0.24062E-03  1600   0.764E-02    0.194E-01
DAV:  18    -0.173981695245E+04    0.34769E-04   -0.78185E-05   784   0.237E-02
   1 F= -.17398170E+04 E0= -.17398170E+04  d E =-.600536E-06  mag=     1.0000

  free  energy   TOTEN  =     -1739.81695245 eV
  energy  without entropy=    -1739.81695185  energy(sigma->0) =    -1739.81695215
```

It started from the perfect crystal's positions, with the bonds round one or two ions bent to hold the extra charge, slightly shaken. In 9 steps F fell by 0.47 eV, E0 ended at −1739.8169 eV, and the largest force ended at 0.041 eV/Å. The cell's moment is 1.00 μB, against 0.00 without the defect. The relaxation and the second sampling of k took 67 min of wall time on 16 CPU cores.

Its atoms are Mn 1 to 4, Br 5 to 52, Sr 53 to 55, Cs 56 to 71, Hg 72 to 73 and Pb 74 to 80. These are the relaxed atoms nearest to the defect, and any others that moved far, with the moments that VASP found in their spheres.

| Atom | From the defect (Å) | Offset x, y, z (Å) | Moved (Å) | Moment (μB) |
|---|---|---|---|---|
| Pb77 (the defect's) | 0.00 | 0.00 0.00 0.00 | 0.02 | 0.09 |
| Br50 | 2.89 | −2.52 0.75 −1.20 | 0.13 | 0.07 |
| Br46 | 2.89 | 1.40 1.37 −2.13 | 0.10 | 0.06 |
| Br8 | 2.89 | 2.51 −0.80 1.18 | 0.14 | 0.07 |
| Br28 | 2.89 | −1.39 −1.42 2.10 | 0.12 | 0.06 |
| Br48 | 2.98 | 0.01 2.45 1.70 | 0.04 | 0.03 |
| Br27 | 2.99 | 0.00 −2.46 −1.69 | 0.08 | 0.03 |
| Cs67 | 5.04 | 0.01 4.81 −1.51 | 0.02 | 0.00 |
| Cs69 | 5.06 | −3.97 2.56 1.82 | 0.02 | 0.00 |
| Cs58 | 5.07 | 0.00 −4.85 1.49 | 0.02 | 0.00 |
| Cs56 | 5.08 | 3.96 −2.59 −1.84 | 0.03 | 0.00 |
| Cs61 | 5.11 | 4.03 2.55 1.83 | 0.02 | 0.00 |
| Cs64 | 5.12 | −4.02 −2.60 −1.84 | 0.02 | 0.00 |
| Cs63 | 5.12 | 0.02 0.32 5.11 | 0.01 | 0.00 |

VASP's levels round the last filled one were these, in eV.

```
 spin component 1
 k-point     1 :       0.2300    0.2700    0.0000
  band No.  band energies     occupation
    337      -0.3644      1.00000
    338      -0.3074      1.00000
    339      -0.2360      1.00000
    340      -0.1516      1.00000
    341      -0.0227      1.00000
    342       0.0296      1.00000
    343       2.0045      0.00000
    344       2.1903      0.00000
    345       3.5526      0.00000
    346       3.7791      0.00000
    347       3.8708      0.00000
    348       3.9334      0.00000
 spin component 2
 k-point     1 :       0.2300    0.2700    0.0000
  band No.  band energies     occupation
    336      -0.4290      1.00000
    337      -0.3330      1.00000
    338      -0.2835      1.00000
    339      -0.2126      1.00000
    340      -0.1315      1.00000
    341      -0.0075      1.00000
    342       0.1551      0.00000
    343       2.0107      0.00000
    344       2.1947      0.00000
    345       3.5826      0.00000
    346       3.7914      0.00000
    347       3.8962      0.00000
```

The mean potential at the atoms differs from the perfect cell's so that −0.006 eV is added to each, and the perfect cell's highest filled level, −0.026 eV, is taken away. The shares are from VASP's projections on the atoms.

| Spin | Band | Level (eV) | Filling | Atoms spanned | Largest shares |
|---|---|---|---|---|---|
| up | 342 | 0.05 | 1.00 | 28.5 | Pb77 8%, Br8 6%, Br50 6% |
| up | 343 | 2.02 | 0.00 | 10.1 | Hg73 23%, Hg72 18%, Br30 5% |
| down | 341 | 0.01 | 1.00 | 29.7 | Mn2 8%, Mn4 7%, Pb75 5% |
| down | 342 | 0.17 | 0.00 | 18.8 | Pb77 13%, Br50 8%, Br8 8% |

The orbital that holds the hole, or part of it, spans 18.8 atoms and lies near the valence band's edge, so the hole has gone to the band. From this start the defect doesn't localise that carrier, so this isn't counted as a charge state of its own. The carrier is taken as free, which leaves out any weaker binding.

##### Charge 0

VASP printed this energy after each step of the relaxation, in eV, and then these last iterations.

```
   1 F= -.17396585E+04 E0= -.17396585E+04  d E =-.554849E-18  mag=    -0.0000
   1 F= -.17396879E+04 E0= -.17396879E+04  d E =-.173969E+04  mag=    -0.0000
   2 F= -.17396942E+04 E0= -.17396942E+04  d E =-.173969E+04  mag=    -0.0000
   3 F= -.17396952E+04 E0= -.17396952E+04  d E =-.173970E+04  mag=     0.0000
   4 F= -.17396953E+04 E0= -.17396953E+04  d E =-.173970E+04  mag=     0.0000
   5 F= -.17396960E+04 E0= -.17396960E+04  d E =-.173970E+04  mag=     0.0000
   6 F= -.17396959E+04 E0= -.17396959E+04  d E =-.173970E+04  mag=     0.0000
   7 F= -.17396963E+04 E0= -.17396963E+04  d E =-.173970E+04  mag=     0.0000
   1 F= -.17396966E+04 E0= -.17396966E+04  d E =-.189771E-15  mag=     0.0000

       N       E                     dE             d eps       ncg     rms          rms(c)
...
DAV:   4    -0.173969697760E+04    0.21542E-01   -0.10352E-01  1680   0.733E-01    0.298E-01
DAV:   5    -0.173969859746E+04   -0.16199E-02   -0.31594E-02  1785   0.335E-01    0.339E-01
DAV:   6    -0.173969811019E+04    0.48727E-03   -0.22142E-03  1620   0.118E-01    0.213E-01
DAV:   7    -0.173969729203E+04    0.81816E-03   -0.92911E-04  1260   0.863E-02    0.156E-01
DAV:   8    -0.173969654455E+04    0.74748E-03   -0.11524E-03  1440   0.119E-01    0.456E-02
DAV:   9    -0.173969656722E+04   -0.22668E-04   -0.13648E-03  1485   0.583E-02
   1 F= -.17396966E+04 E0= -.17396966E+04  d E =-.189771E-15  mag=     0.0000

  free  energy   TOTEN  =     -1739.69656722 eV
  energy  without entropy=    -1739.69656722  energy(sigma->0) =    -1739.69656722
```

At this charge every ion could keep its nominal one. It started from PET-MAD's structure, slightly shaken. In 9 steps F fell by 0.04 eV, E0 ended at −1739.6966 eV, and the largest force ended at 0.016 eV/Å. The cell's moment is 0.00 μB, against 0.00 without the defect. The relaxation and the second sampling of k took 42 min of wall time on 60 CPU cores.

Its atoms are Mn 1 to 4, Br 5 to 52, Sr 53 to 55, Cs 56 to 71, Hg 72 to 73 and Pb 74 to 80. These are the relaxed atoms nearest to the defect, and any others that moved far, with the moments that VASP found in their spheres.

| Atom | From the defect (Å) | Offset x, y, z (Å) | Moved (Å) | Moment (μB) |
|---|---|---|---|---|
| Pb77 (the defect's) | 0.00 | 0.00 0.00 0.00 | 0.00 | 0.00 |
| Br46 | 2.96 | 1.39 1.42 −2.19 | 0.04 | 0.00 |
| Br28 | 2.96 | −1.39 −1.43 2.19 | 0.03 | 0.00 |
| Br50 | 2.96 | −2.62 0.77 −1.15 | 0.03 | 0.00 |
| Br8 | 2.96 | 2.62 −0.77 1.15 | 0.02 | 0.00 |
| Br27 | 3.03 | −0.02 −2.50 −1.71 | 0.01 | 0.01 |
| Br48 | 3.04 | 0.03 2.51 1.71 | 0.02 | −0.01 |
| Cs67 | 5.02 | 0.01 4.80 −1.49 | 0.02 | 0.00 |
| Cs58 | 5.03 | −0.01 −4.80 1.49 | 0.02 | 0.00 |
| Cs69 | 5.05 | −3.95 2.56 1.82 | 0.02 | 0.00 |
| Cs56 | 5.05 | 3.95 −2.56 −1.82 | 0.02 | 0.00 |
| Cs61 | 5.09 | 4.01 2.57 1.81 | 0.02 | 0.00 |
| Cs64 | 5.10 | −4.01 −2.57 −1.82 | 0.02 | 0.00 |
| Cs63 | 5.12 | 0.01 0.34 5.11 | 0.01 | 0.00 |

VASP's levels round the last filled one were these, in eV.

```
 spin component 1
 k-point     1 :       0.2300    0.2700    0.0000
  band No.  band energies     occupation
    337      -0.3192      1.00000
    338      -0.2613      1.00000
    339      -0.1994      1.00000
    340      -0.1174      1.00000
    341      -0.0016      1.00000
    342       0.0956      1.00000
    343       2.0312      0.00000
    344       2.2076      0.00000
    345       3.5908      0.00000
    346       3.7746      0.00000
    347       3.9530      0.00000
    348       3.9748      0.00000
 spin component 2
 k-point     1 :       0.2300    0.2700    0.0000
  band No.  band energies     occupation
    337      -0.3191      1.00000
    338      -0.2619      1.00000
    339      -0.1993      1.00000
    340      -0.1167      1.00000
    341      -0.0013      1.00000
    342       0.0960      1.00000
    343       2.0312      0.00000
    344       2.2074      0.00000
    345       3.5912      0.00000
    346       3.7744      0.00000
    347       3.9528      0.00000
    348       3.9746      0.00000
```

The mean potential at the atoms differs from the perfect cell's so that −0.033 eV is added to each, and the perfect cell's highest filled level, −0.026 eV, is taken away. The shares are from VASP's projections on the atoms.

| Spin | Band | Level (eV) | Filling | Atoms spanned | Largest shares |
|---|---|---|---|---|---|
| up | 342 | 0.09 | 1.00 | 21.6 | Pb77 10%, Br8 8%, Br50 8% |
| up | 343 | 2.02 | 0.00 | 10.2 | Hg73 21%, Hg72 20%, Br30 5% |
| down | 342 | 0.09 | 1.00 | 21.7 | Pb77 10%, Br8 8%, Br50 8% |
| down | 343 | 2.02 | 0.00 | 10.2 | Hg73 21%, Hg72 20%, Br30 5% |

E_defect − E_perfect = −1739.6966 − (−1702.6288) = −37.068 eV.

With the second sampling of k the same atoms gave this.

```
   1 F= -.17397278E+04 E0= -.17397278E+04  d E =-.228716E-13  mag=    -0.0000
```

There the difference is −1739.7278 − (−1702.6527) = −37.075 eV. The error bar is √(0.007² + 0.003²), which is rounded to 0.01 eV.

Against the pure elements, with E_F = 0, E_f = −37.068 + (−14.832) − (−55.900) = 4.00 ± 0.01 eV. It becomes 4.00 + (−7.10) − (−3.05) = −0.05 eV when Br-rich and 4.00 + (−5.74) − (−1.71) = −0.04 eV when Br-poor.

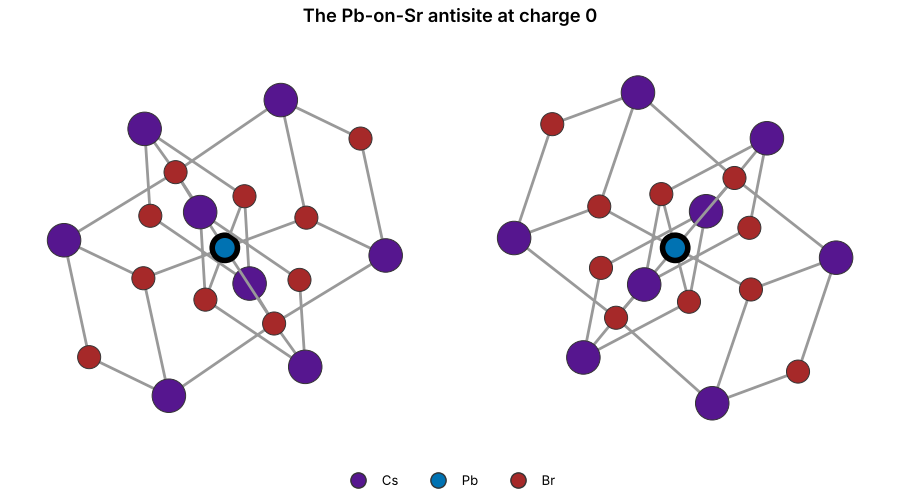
The relaxed atoms within 5.6 Å of the Pb-on-Sr antisite at charge 0, in two views. The defect's own atom has a thick black ring. No atom here has moved over 0.1 Å.

##### Charge −1

VASP printed this energy after each step of the relaxation, in eV, and then these last iterations.

```
   1 F= -.17373015E+04 E0= -.17373015E+04  d E =-.106764E-09  mag=     1.0009
   1 F= -.17376732E+04 E0= -.17376732E+04  d E =-.173767E+04  mag=    -0.9982
   2 F= -.17377828E+04 E0= -.17377828E+04  d E =-.173778E+04  mag=    -1.0014
   3 F= -.17377914E+04 E0= -.17377914E+04  d E =-.173779E+04  mag=    -1.0007
   4 F= -.17377933E+04 E0= -.17377933E+04  d E =-.173779E+04  mag=    -0.9989
   5 F= -.17377923E+04 E0= -.17377923E+04  d E =-.173779E+04  mag=    -0.9999
   6 F= -.17377944E+04 E0= -.17377944E+04  d E =-.173779E+04  mag=    -0.9996
   7 F= -.17377945E+04 E0= -.17377945E+04  d E =-.173779E+04  mag=    -0.9996
   8 F= -.17377956E+04 E0= -.17377956E+04  d E =-.173780E+04  mag=    -1.0002
   1 F= -.17377961E+04 E0= -.17377961E+04  d E =-.657682E-13  mag=    -1.0000

       N       E                     dE             d eps       ncg     rms          rms(c)
...
DAV:   6    -0.173779696511E+04    0.33163E-02   -0.12134E-02  1650   0.293E-01    0.222E-01
DAV:   7    -0.173779695393E+04    0.11184E-04   -0.63928E-03  1800   0.156E-01    0.175E-01
DAV:   8    -0.173779674398E+04    0.20995E-03   -0.51452E-04  1140   0.516E-02    0.125E-01
DAV:   9    -0.173779634185E+04    0.40213E-03   -0.28085E-04   945   0.596E-02    0.735E-02
DAV:  10    -0.173779610897E+04    0.23288E-03   -0.53856E-04  1125   0.570E-02    0.354E-02
DAV:  11    -0.173779605796E+04    0.51011E-04   -0.35951E-04   960   0.421E-02
   1 F= -.17377961E+04 E0= -.17377961E+04  d E =-.657682E-13  mag=    -1.0000

  free  energy   TOTEN  =     -1737.79605796 eV
  energy  without entropy=    -1737.79605796  energy(sigma->0) =    -1737.79605796
```

It started from the perfect crystal's positions, with the bonds round one or two ions bent to hold the extra charge, slightly shaken. In 10 steps F fell by 0.49 eV, E0 ended at −1737.7961 eV, and the largest force ended at 0.017 eV/Å. The cell's moment is −1.00 μB, against 0.00 without the defect. The relaxation and the second sampling of k took 29 min of wall time on 60 CPU cores.

Its atoms are Mn 1 to 4, Br 5 to 52, Sr 53 to 55, Cs 56 to 71, Hg 72 to 73 and Pb 74 to 80. These are the relaxed atoms nearest to the defect, and any others that moved far, with the moments that VASP found in their spheres.

| Atom | From the defect (Å) | Offset x, y, z (Å) | Moved (Å) | Moment (μB) |
|---|---|---|---|---|
| Pb77 (the defect's) | 0.00 | 0.00 0.00 0.00 | 0.01 | 0.00 |
| Br46 | 2.96 | 1.38 1.43 −2.19 | 0.02 | 0.00 |
| Br28 | 2.96 | −1.37 −1.44 2.19 | 0.02 | 0.00 |
| Br50 | 2.96 | −2.62 0.77 −1.13 | 0.01 | 0.00 |
| Br8 | 2.97 | 2.63 −0.78 1.13 | 0.01 | 0.00 |
| Br48 | 3.01 | 0.03 2.50 1.69 | 0.04 | −0.01 |
| Br27 | 3.03 | −0.02 −2.51 −1.70 | 0.02 | 0.01 |
| Cs67 | 5.02 | 0.01 4.79 −1.49 | 0.02 | 0.00 |
| Cs58 | 5.03 | 0.00 −4.80 1.50 | 0.02 | 0.00 |
| Cs69 | 5.05 | −3.95 2.55 1.85 | 0.04 | 0.00 |
| Cs56 | 5.06 | 3.95 −2.56 −1.85 | 0.04 | 0.00 |
| Cs64 | 5.10 | −4.01 −2.56 −1.84 | 0.03 | 0.00 |
| Cs61 | 5.10 | 4.02 2.55 1.84 | 0.03 | 0.00 |
| Cs63 | 5.13 | 0.01 0.35 5.12 | 0.02 | 0.00 |

VASP's levels round the last filled one were these, in eV.

```
 spin component 1
 k-point     1 :       0.2300    0.2700    0.0000
  band No.  band energies     occupation
    337      -0.2940      1.00000
    338      -0.2040      1.00000
    339      -0.1427      1.00000
    340      -0.0717      1.00000
    341       0.0692      1.00000
    342       0.1306      1.00000
    343       1.9843      0.00000
    344       2.1856      0.00000
    345       3.6236      0.00000
    346       3.8066      0.00000
    347       3.9711      0.00000
    348       4.0302      0.00000
 spin component 2
 k-point     1 :       0.2300    0.2700    0.0000
  band No.  band energies     occupation
    338      -0.2164      1.00000
    339      -0.1565      1.00000
    340      -0.0847      1.00000
    341       0.0600      1.00000
    342       0.1254      1.00000
    343       1.7743      1.00000
    344       1.9838      0.00000
    345       3.6125      0.00000
    346       3.7911      0.00000
    347       3.9620      0.00000
    348       4.0178      0.00000
    349       4.1039      0.00000
```

The mean potential at the atoms differs from the perfect cell's so that −0.060 eV is added to each, and the perfect cell's highest filled level, −0.026 eV, is taken away. The shares are from VASP's projections on the atoms.

| Spin | Band | Level (eV) | Filling | Atoms spanned | Largest shares |
|---|---|---|---|---|---|
| up | 342 | 0.10 | 1.00 | 26.1 | Pb77 8%, Br8 7%, Br50 7% |
| up | 343 | 1.95 | 0.00 | 9.3 | Hg73 23%, Hg72 20%, Br30 5% |
| down | 343 | 1.74 | 1.00 | 9.7 | Hg72 23%, Hg73 20%, Br45 5% |
| down | 344 | 1.95 | 0.00 | 10.1 | Hg73 22%, Hg72 19%, Br30 4% |

The orbital that holds the electron, or part of it, spans 9.7 atoms and lies near the conduction band's edge, so the electron has gone to the band. From this start the defect doesn't localise that carrier, so this isn't counted as a charge state of its own. The carrier is taken as free, which leaves out any weaker binding.

##### Its transition levels

Only charge 0 counts as a state of its own, so no level is found.

#### The Pb-on-Mn antisite, on site Mn1

##### Charge +2, started with one Pb oxidised by two

VASP printed this energy after each step of the relaxation, in eV, and then these last iterations.

```
   1 F= -.17437525E+04 E0= -.17437476E+04  d E =-.975004E-02  mag=    -4.4078
   1 F= -.17438406E+04 E0= -.17438379E+04  d E =-.174384E+04  mag=    -4.7934
   2 F= -.17438573E+04 E0= -.17438566E+04  d E =-.174386E+04  mag=    -4.9730
   3 F= -.17438621E+04 E0= -.17438617E+04  d E =-.174386E+04  mag=    -4.9908
   4 F= -.17438636E+04 E0= -.17438634E+04  d E =-.174386E+04  mag=    -4.9929
   5 F= -.17438639E+04 E0= -.17438638E+04  d E =-.174386E+04  mag=    -5.0062
   6 F= -.17438655E+04 E0= -.17438654E+04  d E =-.174387E+04  mag=    -4.9904
   7 F= -.17438657E+04 E0= -.17438656E+04  d E =-.174387E+04  mag=    -4.9907
   8 F= -.17438665E+04 E0= -.17438664E+04  d E =-.174387E+04  mag=    -4.9951
   1 F= -.17438670E+04 E0= -.17438670E+04  d E =-.121299E-03  mag=    -4.9980
   1 F= -.17436564E+04 E0= -.17436564E+04  d E =-.338176E-07  mag=    -4.9990
   1 F= -.17438663E+04 E0= -.17438663E+04  d E =-.509269E-04  mag=    -4.9989

       N       E                     dE             d eps       ncg     rms          rms(c)
...
DAV:  11    -0.174389800978E+04    0.64842E-02   -0.58591E-02  1832   0.404E-01    0.703E-01
DAV:  12    -0.174388093194E+04    0.17078E-01   -0.16199E-02  1608   0.344E-01    0.442E-01
DAV:  13    -0.174386333396E+04    0.17598E-01   -0.69519E-02  1584   0.598E-01    0.389E-01
DAV:  14    -0.174386647490E+04   -0.31409E-02   -0.41142E-02  1696   0.301E-01    0.208E-01
DAV:  15    -0.174386634748E+04    0.12742E-03   -0.19663E-03  1696   0.925E-02    0.148E-01
DAV:  16    -0.174386632816E+04    0.19326E-04   -0.98258E-04  1296   0.598E-02
   1 F= -.17438663E+04 E0= -.17438663E+04  d E =-.509269E-04  mag=    -4.9989

  free  energy   TOTEN  =     -1743.86632816 eV
  energy  without entropy=    -1743.86627723  energy(sigma->0) =    -1743.86630269
```

It started from the atoms of charge 0, with that cation's neighbours drawn in. In 12 steps F fell by 0.11 eV, E0 ended at −1743.8663 eV, and the largest force ended at 0.040 eV/Å. The cell's moment is −5.00 μB, against 0.00 without the defect. The relaxation and the second sampling of k took 59 min of wall time on 16 CPU cores.

Its atoms are Mn 1 to 3, Br 4 to 51, Sr 52 to 55, Cs 56 to 71, Hg 72 to 73 and Pb 74 to 80. These are the relaxed atoms nearest to the defect, and any others that moved far, with the moments that VASP found in their spheres.

| Atom | From the defect (Å) | Offset x, y, z (Å) | Moved (Å) | Moment (μB) |
|---|---|---|---|---|
| Pb77 (the defect's) | 0.00 | 0.00 0.00 0.00 | 0.03 | 0.01 |
| Br30 | 2.84 | 2.09 1.11 −1.58 | 0.19 | 0.03 |
| Br34 | 2.85 | −2.03 1.12 −1.64 | 0.21 | −0.01 |
| Br35 | 2.87 | −0.06 −2.37 −1.61 | 0.20 | 0.00 |
| Br50 | 2.88 | −0.01 2.31 1.72 | 0.19 | 0.00 |
| Br40 | 2.89 | 1.99 −1.19 1.74 | 0.15 | −0.02 |
| Br36 | 2.90 | −2.04 −1.18 1.70 | 0.18 | 0.04 |
| Cs63 | 4.75 | 0.05 0.18 −4.75 | 0.11 | 0.00 |
| Cs62 | 4.75 | 0.03 4.40 −1.79 | 0.09 | 0.00 |
| Cs64 | 4.85 | 4.06 2.13 1.57 | 0.09 | 0.00 |
| Cs57 | 4.85 | −4.08 −2.18 −1.46 | 0.10 | 0.00 |
| Cs65 | 4.85 | 4.07 −2.20 −1.45 | 0.09 | 0.00 |
| Cs56 | 4.87 | −4.08 2.16 1.54 | 0.11 | 0.00 |
| Cs67 | 4.92 | 0.01 −4.56 1.85 | 0.06 | 0.00 |

VASP's levels round the last filled one were these, in eV.

```
 spin component 1
 k-point     1 :       0.2300    0.2700    0.0000
  band No.  band energies     occupation
    332      -0.4432      1.00000
    333      -0.3510      1.00000
    334      -0.2668      1.00000
    335      -0.2062      1.00000
    336      -0.1245      1.00000
    337      -0.0281      1.00000
    338       0.0879      0.00051
    339       2.0043      0.00000
    340       2.1120      0.00000
    341       3.6713      0.00000
    342       3.7731      0.00000
    343       3.8455      0.00000
 spin component 2
 k-point     1 :       0.2300    0.2700    0.0000
  band No.  band energies     occupation
    337      -0.3948      1.00000
    338      -0.3217      1.00000
    339      -0.2504      1.00000
    340      -0.2061      1.00000
    341      -0.0996      1.00000
    342      -0.0051      0.99949
    343       0.1363      0.00000
    344       2.0354      0.00000
    345       2.1767      0.00000
    346       3.7114      0.00000
    347       3.8401      0.00000
    348       3.9888      0.00000
```

The mean potential at the atoms differs from the perfect cell's so that +0.003 eV is added to each, and the perfect cell's highest filled level, −0.026 eV, is taken away. The shares are from VASP's projections on the atoms.

| Spin | Band | Level (eV) | Filling | Atoms spanned | Largest shares |
|---|---|---|---|---|---|
| up | 337 | 0.00 | 1.00 | 34.9 | Pb78 6%, Mn1 6%, Pb79 5% |
| up | 338 | 0.12 | 0.00 | 27.4 | Pb74 7%, Pb75 7%, Mn1 6% |
| down | 342 | 0.02 | 1.00 | 31.7 | Pb75 7%, Pb74 6%, Mn3 5% |
| down | 343 | 0.17 | 0.00 | 29.4 | Pb77 7%, Mn2 6%, Pb79 6% |

The orbital that holds the hole, or part of it, spans 27.4 atoms and lies near the valence band's edge, so the hole has gone to the band. From this start the defect doesn't localise that carrier, so this isn't counted as a charge state of its own. The carrier is taken as free, which leaves out any weaker binding.

##### Charge +1

VASP printed this energy after each step of the relaxation, in eV, and then these last iterations.

```
   1 F= -.17412041E+04 E0= -.17412041E+04  d E =-.111352E-18  mag=    -4.0000
   1 F= -.17433780E+04 E0= -.17433780E+04  d E =-.174004E-17  mag=    -4.0000
   1 F= -.17436705E+04 E0= -.17436705E+04  d E =-.117426E-11  mag=    -4.0000
   1 F= -.17437733E+04 E0= -.17437733E+04  d E =-.452051E-08  mag=    -4.0000
   1 F= -.17437970E+04 E0= -.17437970E+04  d E =-.916125E-06  mag=    -4.0000
   1 F= -.17438024E+04 E0= -.17438024E+04  d E =-.203212E-04  mag=    -3.9943
   1 F= -.17438095E+04 E0= -.17438095E+04  d E =-.107384E-04  mag=    -4.0000
   1 F= -.17438073E+04 E0= -.17438073E+04  d E =-.994361E-06  mag=    -4.0000
   1 F= -.17438111E+04 E0= -.17438111E+04  d E =-.185898E-05  mag=    -4.0000
   1 F= -.17434623E+04 E0= -.17434620E+04  d E =-.458572E-03  mag=    -4.0091
   1 F= -.17438130E+04 E0= -.17438130E+04  d E =-.398223E-05  mag=    -4.0000

       N       E                     dE             d eps       ncg     rms          rms(c)
...
DAV:  19    -0.174381404311E+04    0.28187E-02   -0.12955E-02  1552   0.244E-01    0.327E-01
DAV:  20    -0.174381414999E+04   -0.10689E-03   -0.62749E-03  1640   0.125E-01    0.271E-01
DAV:  21    -0.174381381021E+04    0.33979E-03   -0.10132E-03  1400   0.627E-02    0.200E-01
DAV:  22    -0.174381331314E+04    0.49707E-03   -0.78158E-04  1256   0.627E-02    0.114E-01
DAV:  23    -0.174381298662E+04    0.32652E-03   -0.15978E-03  1640   0.768E-02    0.526E-02
DAV:  24    -0.174381302326E+04   -0.36638E-04   -0.53648E-04  1168   0.359E-02
   1 F= -.17438130E+04 E0= -.17438130E+04  d E =-.398223E-05  mag=    -4.0000

  free  energy   TOTEN  =     -1743.81302326 eV
  energy  without entropy=    -1743.81301928  energy(sigma->0) =    -1743.81302127
```

It started from the perfect crystal's positions, with the bonds round one or two ions bent to hold the extra charge, slightly shaken. In 11 steps F fell by 2.61 eV, E0 ended at −1743.8130 eV, and the largest force ended at 0.026 eV/Å. The cell's moment is −4.00 μB, against 0.00 without the defect. The relaxation and the second sampling of k took 206 min of wall time on 16 CPU cores.

Its atoms are Mn 1 to 3, Br 4 to 51, Sr 52 to 55, Cs 56 to 71, Hg 72 to 73 and Pb 74 to 80. These are the relaxed atoms nearest to the defect, and any others that moved far, with the moments that VASP found in their spheres.

| Atom | From the defect (Å) | Offset x, y, z (Å) | Moved (Å) | Moment (μB) |
|---|---|---|---|---|
| Pb77 (the defect's) | 0.00 | 0.00 0.00 0.00 | 0.02 | 0.04 |
| Br34 | 2.87 | −2.03 1.19 −1.64 | 0.23 | 0.02 |
| Br30 | 2.88 | 2.09 1.13 −1.61 | 0.22 | 0.04 |
| Br35 | 2.89 | −0.04 −2.41 −1.60 | 0.20 | 0.01 |
| Br50 | 2.89 | 0.03 2.30 1.76 | 0.20 | 0.01 |
| Br36 | 2.92 | −2.05 −1.18 1.71 | 0.20 | 0.05 |
| Br40 | 2.92 | 2.01 −1.20 1.75 | 0.18 | 0.02 |
| Cs63 | 4.75 | 0.03 0.18 −4.75 | 0.10 | 0.00 |
| Cs62 | 4.76 | 0.04 4.40 −1.80 | 0.09 | 0.00 |
| Cs64 | 4.83 | 4.06 2.09 1.58 | 0.08 | 0.00 |
| Cs65 | 4.83 | 4.07 −2.19 −1.42 | 0.08 | 0.00 |
| Cs57 | 4.84 | −4.06 −2.16 −1.50 | 0.09 | 0.00 |
| Cs56 | 4.84 | −4.07 2.14 1.53 | 0.08 | 0.00 |
| Cs67 | 4.89 | 0.03 −4.54 1.83 | 0.03 | 0.00 |

VASP's levels round the last filled one were these, in eV.

```
 spin component 1
 k-point     1 :       0.2300    0.2700    0.0000
  band No.  band energies     occupation
    333      -0.3434      1.00000
    334      -0.2667      1.00000
    335      -0.2043      1.00000
    336      -0.1198      1.00000
    337      -0.0371      1.00000
    338       0.0272      1.00000
    339       2.0423      0.00000
    340       2.1853      0.00000
    341       3.6687      0.00000
    342       3.7636      0.00000
    343       3.8450      0.00000
    344       3.9679      0.00000
 spin component 2
 k-point     1 :       0.2300    0.2700    0.0000
  band No.  band energies     occupation
    337      -0.3566      1.00000
    338      -0.2839      1.00000
    339      -0.2092      1.00000
    340      -0.1865      1.00000
    341      -0.0717      1.00000
    342       0.0451      0.99997
    343       0.1579      0.00003
    344       2.0925      0.00000
    345       2.2488      0.00000
    346       3.7519      0.00000
    347       3.8723      0.00000
    348       4.0177      0.00000
```

The mean potential at the atoms differs from the perfect cell's so that −0.027 eV is added to each, and the perfect cell's highest filled level, −0.026 eV, is taken away. The shares are from VASP's projections on the atoms.

| Spin | Band | Level (eV) | Filling | Atoms spanned | Largest shares |
|---|---|---|---|---|---|
| up | 338 | 0.03 | 1.00 | 32.2 | Mn1 7%, Pb75 6%, Pb74 6% |
| up | 339 | 2.04 | 0.00 | 7.3 | Hg73 33%, Br20 7%, Br29 7% |
| down | 342 | 0.04 | 1.00 | 31 | Pb75 7%, Pb74 6%, Mn3 6% |
| down | 343 | 0.16 | 0.00 | 29 | Mn2 7%, Pb79 6%, Br18 6% |

The orbital that holds the hole, or part of it, spans 29 atoms and lies near the valence band's edge, so the hole has gone to the band. From this start the defect doesn't localise that carrier, so this isn't counted as a charge state of its own. The carrier is taken as free, which leaves out any weaker binding.

##### Charge 0

VASP printed this energy after each step of the relaxation, in eV, and then these last iterations.

```
   1 F= -.17431776E+04 E0= -.17431776E+04  d E =-.738410E-17  mag=    -5.0000
   1 F= -.17435656E+04 E0= -.17435656E+04  d E =-.174357E+04  mag=    -4.9967
   2 F= -.17436472E+04 E0= -.17436472E+04  d E =-.174365E+04  mag=    -5.0059
   3 F= -.17436497E+04 E0= -.17436497E+04  d E =-.174365E+04  mag=    -5.0012
   4 F= -.17436509E+04 E0= -.17436509E+04  d E =-.174365E+04  mag=    -4.9992
   5 F= -.17436510E+04 E0= -.17436510E+04  d E =-.174365E+04  mag=    -4.9981
   6 F= -.17436518E+04 E0= -.17436518E+04  d E =-.174365E+04  mag=    -4.9992
   7 F= -.17436517E+04 E0= -.17436517E+04  d E =-.174365E+04  mag=    -5.0007
   1 F= -.17436525E+04 E0= -.17436525E+04  d E =-.168400E-14  mag=    -5.0000
   1 F= -.17435886E+04 E0= -.17435886E+04  d E =-.295104E-11  mag=    -4.9998
   1 F= -.17436525E+04 E0= -.17436525E+04  d E =-.923387E-17  mag=    -5.0000
   1 F= -.17436531E+04 E0= -.17436531E+04  d E =-.452780E-15  mag=    -5.0000
   1 F= -.17436132E+04 E0= -.17436132E+04  d E =-.158098E-11  mag=    -5.0000
   1 F= -.17436530E+04 E0= -.17436530E+04  d E =-.271167E-19  mag=    -5.0012

       N       E                     dE             d eps       ncg     rms          rms(c)
...
DAV:  12    -0.174368827866E+04    0.58489E-01   -0.38666E-02  1740   0.596E-01    0.123E+00
DAV:  13    -0.174363908114E+04    0.49198E-01   -0.16602E-01  1740   0.130E+00    0.951E-01
DAV:  14    -0.174365055376E+04   -0.11473E-01   -0.12423E-01  1665   0.484E-01    0.656E-01
DAV:  15    -0.174365256950E+04   -0.20157E-02   -0.81261E-03  2025   0.194E-01    0.445E-01
DAV:  16    -0.174365294028E+04   -0.37078E-03   -0.11961E-03  1455   0.759E-02    0.313E-01
DAV:  17    -0.174365303817E+04   -0.97890E-04   -0.11012E-03  1470   0.743E-02
   1 F= -.17436530E+04 E0= -.17436530E+04  d E =-.271167E-19  mag=    -5.0012

  free  energy   TOTEN  =     -1743.65303817 eV
  energy  without entropy=    -1743.65303817  energy(sigma->0) =    -1743.65303817
```

At this charge every ion could keep its nominal one. It started from PET-MAD's structure, slightly shaken. In 14 steps F fell by 0.48 eV, E0 ended at −1743.6530 eV, and the largest force ended at 0.030 eV/Å. The cell's moment is −5.00 μB, against 0.00 without the defect. The relaxation and the second sampling of k took 27 min of wall time on 60 CPU cores.

Its atoms are Mn 1 to 3, Br 4 to 51, Sr 52 to 55, Cs 56 to 71, Hg 72 to 73 and Pb 74 to 80. These are the relaxed atoms nearest to the defect, and any others that moved far, with the moments that VASP found in their spheres.

| Atom | From the defect (Å) | Offset x, y, z (Å) | Moved (Å) | Moment (μB) |
|---|---|---|---|---|
| Pb77 (the defect's) | 0.00 | 0.00 0.00 0.00 | 0.05 | 0.00 |
| Br34 | 2.91 | −2.07 1.20 −1.65 | 0.28 | 0.00 |
| Br35 | 2.91 | −0.02 −2.46 −1.56 | 0.22 | 0.00 |
| Br30 | 2.91 | 2.13 1.15 −1.62 | 0.28 | 0.00 |
| Br50 | 2.91 | 0.01 2.27 1.82 | 0.22 | 0.00 |
| Br36 | 2.92 | −2.05 −1.19 1.70 | 0.17 | 0.00 |
| Br40 | 2.92 | 2.00 −1.19 1.77 | 0.17 | 0.00 |
| Cs63 | 4.73 | 0.03 0.17 −4.73 | 0.11 | 0.00 |
| Cs62 | 4.74 | 0.03 4.39 −1.80 | 0.10 | 0.00 |
| Cs65 | 4.81 | 4.04 −2.18 −1.43 | 0.06 | 0.00 |
| Cs64 | 4.81 | 4.03 2.09 1.58 | 0.06 | 0.00 |
| Cs57 | 4.82 | −4.05 −2.16 −1.46 | 0.07 | 0.00 |
| Cs56 | 4.83 | −4.06 2.11 1.56 | 0.06 | 0.00 |
| Cs67 | 4.90 | −0.01 −4.53 1.86 | 0.02 | 0.00 |

VASP's levels round the last filled one were these, in eV.

```
 spin component 1
 k-point     1 :       0.2300    0.2700    0.0000
  band No.  band energies     occupation
    333      -0.3406      1.00000
    334      -0.2517      1.00000
    335      -0.1727      1.00000
    336      -0.0842      1.00000
    337      -0.0005      1.00000
    338       0.0729      1.00000
    339       2.1239      0.00000
    340       2.2461      0.00000
    341       3.7379      0.00000
    342       3.8494      0.00000
    343       3.9529      0.00000
    344       4.1072      0.00000
 spin component 2
 k-point     1 :       0.2300    0.2700    0.0000
  band No.  band energies     occupation
    338      -0.2806      1.00000
    339      -0.1903      1.00000
    340      -0.1775      1.00000
    341      -0.0603      1.00000
    342       0.0525      1.00000
    343       0.1674      1.00000
    344       2.1469      0.00000
    345       2.3062      0.00000
    346       3.7709      0.00000
    347       3.8869      0.00000
    348       4.0372      0.00000
    349       4.1317      0.00000
```

The mean potential at the atoms differs from the perfect cell's so that −0.060 eV is added to each, and the perfect cell's highest filled level, −0.026 eV, is taken away. The shares are from VASP's projections on the atoms.

| Spin | Band | Level (eV) | Filling | Atoms spanned | Largest shares |
|---|---|---|---|---|---|
| up | 338 | 0.04 | 1.00 | 34.2 | Mn1 7%, Pb77 6%, Pb75 4% |
| up | 339 | 2.09 | 0.00 | 10.1 | Hg73 24%, Hg72 16%, Br29 5% |
| down | 343 | 0.13 | 1.00 | 28.3 | Mn2 8%, Br18 6%, Pb79 6% |
| down | 344 | 2.11 | 0.00 | 10.9 | Hg72 21%, Hg73 19%, Br44 4% |

E_defect − E_perfect = −1743.6530 − (−1702.6288) = −41.024 eV.

With the second sampling of k the same atoms gave this.

```
   1 F= -.17436700E+04 E0= -.17436700E+04  d E =-.199270E-17  mag=    -5.0000
```

There the difference is −1743.6700 − (−1702.6527) = −41.017 eV. The error bar is √(0.007² + 0.001²), which is rounded to 0.01 eV.

Against the pure elements, with E_F = 0, E_f = −41.024 + (−13.122) − (−55.900) = 1.75 ± 0.01 eV. It becomes 1.75 + (−4.63) − (−3.05) = 0.17 eV when Br-rich and 1.75 + (−3.29) − (−1.71) = 0.17 eV when Br-poor.

##### Charge −1

VASP printed this energy after each step of the relaxation, in eV, and then these last iterations.

```
   1 F= -.17410583E+04 E0= -.17410583E+04  d E =-.652684E-05  mag=    -3.9999
   1 F= -.17415505E+04 E0= -.17415498E+04  d E =-.174155E+04  mag=   -14.0091
   2 F= -.17416169E+04 E0= -.17416165E+04  d E =-.174162E+04  mag=   -13.9920
   3 F= -.17416437E+04 E0= -.17416436E+04  d E =-.174164E+04  mag=   -13.9994
   4 F= -.17416780E+04 E0= -.17416780E+04  d E =-.174168E+04  mag=   -14.0005
   5 F= -.17416981E+04 E0= -.17416981E+04  d E =-.174170E+04  mag=   -14.0000
   6 F= -.17417137E+04 E0= -.17417137E+04  d E =-.174171E+04  mag=   -13.9992
   7 F= -.17417186E+04 E0= -.17417186E+04  d E =-.174172E+04  mag=   -13.9993
   1 F= -.17417187E+04 E0= -.17417187E+04  d E =-.128140E-11  mag=   -14.0000
   1 F= -.17416950E+04 E0= -.17416950E+04  d E =-.526803E-18  mag=   -14.0000
   1 F= -.17417182E+04 E0= -.17417182E+04  d E =-.321201E-28  mag=   -14.0000

       N       E                     dE             d eps       ncg     rms          rms(c)
...
DAV:  12    -0.174172401384E+04   -0.58862E-03   -0.65224E-02  1545   0.391E-01    0.561E-01
DAV:  13    -0.174172265525E+04    0.13586E-02   -0.83639E-03  1755   0.146E-01    0.410E-01
DAV:  14    -0.174172049580E+04    0.21594E-02   -0.25341E-03  1365   0.101E-01    0.285E-01
DAV:  15    -0.174171782081E+04    0.26750E-02   -0.82820E-03  1545   0.212E-01    0.179E-01
DAV:  16    -0.174171825512E+04   -0.43431E-03   -0.71797E-03  1710   0.122E-01    0.172E-01
DAV:  17    -0.174171820671E+04    0.48407E-04   -0.62464E-04  1215   0.455E-02
   1 F= -.17417182E+04 E0= -.17417182E+04  d E =-.321201E-28  mag=   -14.0000

  free  energy   TOTEN  =     -1741.71820671 eV
  energy  without entropy=    -1741.71820671  energy(sigma->0) =    -1741.71820671
```

It started from the perfect crystal's positions, with the bonds round one or two ions bent to hold the extra charge, slightly shaken. In 11 steps F fell by 0.66 eV, E0 ended at −1741.7182 eV, and the largest force ended at 0.042 eV/Å. The cell's moment is −14.00 μB, against 0.00 without the defect. The relaxation and the second sampling of k took 24 min of wall time on 60 CPU cores.

Its atoms are Mn 1 to 3, Br 4 to 51, Sr 52 to 55, Cs 56 to 71, Hg 72 to 73 and Pb 74 to 80. These are the relaxed atoms nearest to the defect, and any others that moved far, with the moments that VASP found in their spheres.

| Atom | From the defect (Å) | Offset x, y, z (Å) | Moved (Å) | Moment (μB) |
|---|---|---|---|---|
| Pb77 (the defect's) | 0.00 | 0.00 0.00 0.00 | 0.07 | 0.02 |
| Br30 | 2.83 | 2.07 1.12 −1.58 | 0.21 | 0.03 |
| Br35 | 2.91 | −0.04 −2.46 −1.56 | 0.22 | 0.00 |
| Br50 | 2.91 | −0.01 2.26 1.84 | 0.23 | 0.00 |
| Br34 | 2.92 | −2.08 1.20 −1.65 | 0.30 | 0.00 |
| Br40 | 2.92 | 2.00 −1.22 1.76 | 0.15 | 0.00 |
| Br36 | 2.95 | −2.07 −1.23 1.71 | 0.20 | 0.00 |
| Cs63 | 4.72 | 0.09 0.17 −4.71 | 0.13 | 0.00 |
| Cs62 | 4.73 | 0.10 4.37 −1.81 | 0.13 | 0.00 |
| Cs64 | 4.79 | 4.03 2.09 1.52 | 0.07 | 0.00 |
| Cs65 | 4.79 | 4.04 −2.13 −1.46 | 0.08 | 0.00 |
| Cs57 | 4.81 | −4.03 −2.19 −1.45 | 0.06 | 0.00 |
| Cs56 | 4.82 | −4.04 2.09 1.58 | 0.05 | 0.00 |
| Cs67 | 4.91 | −0.02 −4.54 1.86 | 0.04 | 0.00 |
| Hg73 | 5.75 | 4.12 2.29 −3.28 | 0.17 | 0.32 |

On the way, 1 of the magnetic ions' moments turned over, so this energy also has that change of spin order in it.

VASP's levels round the last filled one were these, in eV.

```
 spin component 1
 k-point     1 :       0.2300    0.2700    0.0000
  band No.  band energies     occupation
    329      -0.3160      1.00000
    330      -0.2188      1.00000
    331      -0.0825      1.00000
    332      -0.0042      1.00000
    333       0.1533      1.00000
    334       1.7416      1.00000
    335       2.1567      0.00000
    336       3.7996      0.00000
    337       3.9015      0.00000
    338       4.0378      0.00000
    339       4.1061      0.00000
    340       4.1483      0.00000
 spin component 2
 k-point     1 :       0.2300    0.2700    0.0000
  band No.  band energies     occupation
    343      -0.1728      1.00000
    344      -0.1399      1.00000
    345      -0.0346      1.00000
    346       0.0328      1.00000
    347       0.1692      1.00000
    348       0.3715      1.00000
    349       2.1392      0.00000
    350       2.3855      0.00000
    351       3.8132      0.00000
    352       3.9587      0.00000
    353       4.1568      0.00000
    354       4.2525      0.00000
```

The mean potential at the atoms differs from the perfect cell's so that −0.087 eV is added to each, and the perfect cell's highest filled level, −0.026 eV, is taken away. The shares are from VASP's projections on the atoms.

| Spin | Band | Level (eV) | Filling | Atoms spanned | Largest shares |
|---|---|---|---|---|---|
| up | 334 | 1.68 | 1.00 | 4.7 | Hg73 43%, Br20 8%, Br29 8% |
| up | 335 | 2.10 | 0.00 | 5.1 | Hg72 41%, Br5 7%, Br44 7% |
| down | 347 | 0.11 | 1.00 | 31.6 | Mn3 9%, Pb75 6%, Br42 6% |
| down | 348 | 0.31 | 1.00 | 27.7 | Pb79 8%, Mn2 8%, Br18 6% |
| down | 349 | 2.08 | 0.00 | 10 | Hg72 24%, Hg73 18%, Br44 4% |

The orbital that holds the electron, or part of it, spans 4.7 atoms and lies near the conduction band's edge, so the electron has gone to the band. From this start the defect doesn't localise that carrier, so this isn't counted as a charge state of its own. The carrier is taken as free, which leaves out any weaker binding.

##### Its transition levels

Only charge 0 counts as a state of its own, so no level is found.

#### The Pb-on-Hg antisite, on site Hg1

##### Charge +2, started with one Pb oxidised by two

VASP printed this energy after each step of the relaxation, in eV, and then these last iterations.

```
   1 F= -.17107815E+04 E0= -.17107815E+04  d E =-.406205E-05  mag=    -0.0000
   1 F= -.17110301E+04 E0= -.17110301E+04  d E =-.171103E+04  mag=    -0.0000
   2 F= -.17110801E+04 E0= -.17110801E+04  d E =-.171108E+04  mag=     0.0000
   3 F= -.17110988E+04 E0= -.17110988E+04  d E =-.171110E+04  mag=    -0.0000
   4 F= -.17111077E+04 E0= -.17111077E+04  d E =-.171111E+04  mag=    -0.0000
   5 F= -.17111064E+04 E0= -.17111064E+04  d E =-.171111E+04  mag=     0.0000
   6 F= -.17111162E+04 E0= -.17111162E+04  d E =-.171112E+04  mag=     0.0000
   7 F= -.17111174E+04 E0= -.17111174E+04  d E =-.171112E+04  mag=     0.0000
   8 F= -.17111182E+04 E0= -.17111182E+04  d E =-.171112E+04  mag=    -0.0000
   9 F= -.17111191E+04 E0= -.17111191E+04  d E =-.171112E+04  mag=     0.0000
  10 F= -.17111191E+04 E0= -.17111191E+04  d E =-.171112E+04  mag=     0.0000
   1 F= -.17111198E+04 E0= -.17111198E+04  d E =-.438951E-05  mag=     0.0000
   1 F= -.17110297E+04 E0= -.17110297E+04  d E =-.362159E-06  mag=    -0.0000
   1 F= -.17111179E+04 E0= -.17111179E+04  d E =-.293360E-05  mag=    -0.0002

       N       E                     dE             d eps       ncg     rms          rms(c)
...
DAV:  11    -0.171111882810E+04    0.94900E-02   -0.79821E-02  1720   0.521E-01    0.622E-01
DAV:  12    -0.171111829813E+04    0.52997E-03   -0.23116E-02  1816   0.261E-01    0.387E-01
DAV:  13    -0.171111776099E+04    0.53714E-03   -0.30040E-03  1480   0.114E-01    0.297E-01
DAV:  14    -0.171111764718E+04    0.11381E-03   -0.40474E-03  1408   0.131E-01    0.148E-01
DAV:  15    -0.171111783898E+04   -0.19180E-03   -0.16843E-03  1504   0.648E-02    0.758E-02
DAV:  16    -0.171111786559E+04   -0.26611E-04   -0.72488E-05   800   0.227E-02
   1 F= -.17111179E+04 E0= -.17111179E+04  d E =-.293360E-05  mag=    -0.0002

  free  energy   TOTEN  =     -1711.11786559 eV
  energy  without entropy=    -1711.11786265  energy(sigma->0) =    -1711.11786412
```

It started from the atoms of charge 0, with that cation's neighbours drawn in. In 14 steps F fell by 0.34 eV, E0 ended at −1711.1179 eV, and the largest force ended at 0.042 eV/Å. The cell's moment is 0.00 μB, against 0.00 without the defect. The relaxation and the second sampling of k took 82 min of wall time on 16 CPU cores.

Its atoms are Mn 1 to 4, Br 5 to 52, Sr 53 to 56, Cs 57 to 72, Hg 73 and Pb 74 to 80. These are the relaxed atoms nearest to the defect, and any others that moved far, with the moments that VASP found in their spheres.

| Atom | From the defect (Å) | Offset x, y, z (Å) | Moved (Å) | Moment (μB) |
|---|---|---|---|---|
| Pb77 (the defect's) | 0.00 | 0.00 0.00 0.00 | 0.01 | 0.00 |
| Br21 | 2.86 | −0.02 2.38 1.58 | 0.25 | −0.04 |
| Br30 | 2.86 | 0.00 −2.39 −1.57 | 0.25 | 0.04 |
| Br25 | 2.95 | 2.07 1.21 −1.72 | 0.01 | 0.00 |
| Br31 | 2.95 | −2.07 −1.21 1.72 | 0.02 | 0.00 |
| Br29 | 2.95 | −2.10 1.20 −1.70 | 0.03 | 0.01 |
| Br11 | 2.95 | 2.09 −1.20 1.71 | 0.03 | −0.01 |
| Cs72 | 4.79 | 4.05 −2.11 −1.48 | 0.07 | 0.00 |
| Cs71 | 4.80 | 4.05 2.10 1.46 | 0.07 | 0.00 |
| Cs64 | 4.80 | −4.06 −2.11 −1.45 | 0.07 | 0.00 |
| Cs63 | 4.80 | −4.06 2.10 1.49 | 0.07 | 0.00 |
| Cs62 | 4.82 | 0.00 0.16 −4.82 | 0.08 | 0.00 |
| Cs61 | 4.83 | 0.00 4.48 −1.80 | 0.10 | 0.00 |
| Cs65 | 4.83 | −0.02 −0.16 4.83 | 0.08 | 0.00 |

VASP's levels round the last filled one were these, in eV.

```
 spin component 1
 k-point     1 :       0.2300    0.2700    0.0000
  band No.  band energies     occupation
    335      -0.4110      1.00000
    336      -0.3267      1.00000
    337      -0.2942      1.00000
    338      -0.2121      1.00000
    339      -0.0998      1.00000
    340      -0.0250      0.99999
    341       0.0945      0.00001
    342       2.1261      0.00000
    343       3.5969      0.00000
    344       3.6783      0.00000
    345       3.7734      0.00000
    346       3.9601      0.00000
 spin component 2
 k-point     1 :       0.2300    0.2700    0.0000
  band No.  band energies     occupation
    335      -0.4116      1.00000
    336      -0.3262      1.00000
    337      -0.2930      1.00000
    338      -0.2129      1.00000
    339      -0.1004      1.00000
    340      -0.0246      0.99999
    341       0.0954      0.00001
    342       2.1256      0.00000
    343       3.5957      0.00000
    344       3.6783      0.00000
    345       3.7736      0.00000
    346       3.9602      0.00000
```

The mean potential at the atoms differs from the perfect cell's so that −0.011 eV is added to each, and the perfect cell's highest filled level, −0.026 eV, is taken away. The shares are from VASP's projections on the atoms.

| Spin | Band | Level (eV) | Filling | Atoms spanned | Largest shares |
|---|---|---|---|---|---|
| up | 340 | −0.01 | 1.00 | 33.8 | Pb74 6%, Pb75 5%, Br9 5% |
| up | 341 | 0.11 | 0.00 | 23.7 | Pb76 11%, Br21 6%, Br18 6% |
| down | 340 | −0.01 | 1.00 | 33.5 | Pb80 7%, Pb75 5%, Br42 5% |
| down | 341 | 0.11 | 0.00 | 23.5 | Pb78 11%, Br30 6%, Br33 6% |

The orbital that holds the hole, or part of it, spans 23.7 atoms and lies near the valence band's edge, so the hole has gone to the band. From this start the defect doesn't localise that carrier, so this isn't counted as a charge state of its own. The carrier is taken as free, which leaves out any weaker binding.

##### Charge +1

VASP printed this energy after each step of the relaxation, in eV, and then these last iterations.

```
   1 F= -.17090859E+04 E0= -.17090859E+04  d E =-.386772E-21  mag=     1.0000
   1 F= -.17105868E+04 E0= -.17105868E+04  d E =-.171059E+04  mag=     1.0004
   2 F= -.17109243E+04 E0= -.17109243E+04  d E =-.171092E+04  mag=     1.0005
   3 F= -.17110194E+04 E0= -.17110194E+04  d E =-.171102E+04  mag=     1.0020
   4 F= -.17110407E+04 E0= -.17110407E+04  d E =-.171104E+04  mag=     1.0013
   5 F= -.17110461E+04 E0= -.17110461E+04  d E =-.171105E+04  mag=     1.0006
   6 F= -.17110461E+04 E0= -.17110461E+04  d E =-.171105E+04  mag=     0.9996
   7 F= -.17110497E+04 E0= -.17110497E+04  d E =-.171105E+04  mag=     1.0000
   8 F= -.17110489E+04 E0= -.17110489E+04  d E =-.171105E+04  mag=     1.0000
   9 F= -.17110504E+04 E0= -.17110504E+04  d E =-.171105E+04  mag=     1.0003
  10 F= -.17110511E+04 E0= -.17110511E+04  d E =-.171105E+04  mag=     1.0002
  11 F= -.17110513E+04 E0= -.17110513E+04  d E =-.171105E+04  mag=     0.9998
  12 F= -.17110520E+04 E0= -.17110520E+04  d E =-.171105E+04  mag=     1.0006
   1 F= -.17110496E+04 E0= -.17110496E+04  d E =-.439711E-06  mag=     1.0000

       N       E                     dE             d eps       ncg     rms          rms(c)
...
DAV:   5    -0.171105402033E+04   -0.10046E-01   -0.12749E-01  1728   0.674E-01    0.833E-01
DAV:   6    -0.171105396379E+04    0.56533E-04   -0.71180E-03  1696   0.169E-01    0.678E-01
DAV:   7    -0.171105154978E+04    0.24140E-02   -0.42218E-03  1480   0.173E-01    0.460E-01
DAV:   8    -0.171104982586E+04    0.17239E-02   -0.59114E-03  1536   0.181E-01    0.159E-01
DAV:   9    -0.171104974476E+04    0.81097E-04   -0.32140E-03  1672   0.884E-02    0.115E-01
DAV:  10    -0.171104964906E+04    0.95704E-04   -0.30263E-04   920   0.343E-02
   1 F= -.17110496E+04 E0= -.17110496E+04  d E =-.439711E-06  mag=     1.0000

  free  energy   TOTEN  =     -1711.04964906 eV
  energy  without entropy=    -1711.04964862  energy(sigma->0) =    -1711.04964884
```

It started from the perfect crystal's positions, with the bonds round one or two ions bent to hold the extra charge, slightly shaken. In 14 steps F fell by 1.96 eV, E0 ended at −1711.0496 eV, and the largest force ended at 0.055 eV/Å. The cell's moment is 1.00 μB, against 0.00 without the defect. The relaxation and the second sampling of k took 89 min of wall time on 16 CPU cores.

Its atoms are Mn 1 to 4, Br 5 to 52, Sr 53 to 56, Cs 57 to 72, Hg 73 and Pb 74 to 80. These are the relaxed atoms nearest to the defect, and any others that moved far, with the moments that VASP found in their spheres.

| Atom | From the defect (Å) | Offset x, y, z (Å) | Moved (Å) | Moment (μB) |
|---|---|---|---|---|
| Pb77 (the defect's) | 0.00 | 0.00 0.00 0.00 | 0.03 | 0.04 |
| Br21 | 2.83 | 0.04 2.30 1.66 | 0.21 | 0.01 |
| Br30 | 2.87 | 0.00 −2.40 −1.58 | 0.28 | 0.06 |
| Br11 | 2.95 | 2.09 −1.17 1.73 | 0.01 | 0.02 |
| Br25 | 2.95 | 2.07 1.23 −1.71 | 0.03 | 0.01 |
| Br31 | 2.95 | −2.07 −1.18 1.75 | 0.02 | 0.02 |
| Br29 | 2.97 | −2.11 1.26 −1.67 | 0.09 | 0.02 |
| Cs64 | 4.77 | −4.05 −2.09 −1.41 | 0.06 | 0.00 |
| Cs72 | 4.78 | 4.05 −2.08 −1.44 | 0.06 | 0.00 |
| Cs62 | 4.79 | 0.01 0.18 −4.78 | 0.08 | 0.00 |
| Cs71 | 4.79 | 4.03 2.12 1.50 | 0.06 | 0.00 |
| Cs63 | 4.80 | −4.03 2.12 1.52 | 0.07 | 0.00 |
| Cs66 | 4.80 | 0.00 −4.44 1.83 | 0.06 | 0.00 |
| Cs61 | 4.80 | 0.02 4.48 −1.74 | 0.08 | 0.00 |

VASP's levels round the last filled one were these, in eV.

```
 spin component 1
 k-point     1 :       0.2300    0.2700    0.0000
  band No.  band energies     occupation
    336      -0.3227      1.00000
    337      -0.2812      1.00000
    338      -0.2038      1.00000
    339      -0.0586      1.00000
    340      -0.0242      1.00000
    341       0.0503      1.00000
    342       2.1394      0.00000
    343       3.6069      0.00000
    344       3.6972      0.00000
    345       3.7859      0.00000
    346       3.9825      0.00000
    347       4.0241      0.00000
 spin component 2
 k-point     1 :       0.2300    0.2700    0.0000
  band No.  band energies     occupation
    335      -0.3922      1.00000
    336      -0.2894      1.00000
    337      -0.2859      1.00000
    338      -0.1980      1.00000
    339      -0.0449      1.00000
    340       0.0025      1.00000
    341       0.1778      0.00000
    342       2.1461      0.00000
    343       3.6497      0.00000
    344       3.7329      0.00000
    345       3.8803      0.00000
    346       4.0600      0.00000
```

The mean potential at the atoms differs from the perfect cell's so that −0.043 eV is added to each, and the perfect cell's highest filled level, −0.026 eV, is taken away. The shares are from VASP's projections on the atoms.

| Spin | Band | Level (eV) | Filling | Atoms spanned | Largest shares |
|---|---|---|---|---|---|
| up | 341 | 0.03 | 1.00 | 32 | Pb76 6%, Mn1 6%, Mn3 5% |
| up | 342 | 2.12 | 0.00 | 5.4 | Hg73 40%, Br6 9%, Br45 9% |
| down | 340 | −0.01 | 1.00 | 38.1 | Pb76 6%, Mn2 5%, Pb80 4% |
| down | 341 | 0.16 | 0.00 | 21.6 | Pb78 12%, Br30 7%, Br33 7% |

The orbital that holds the hole, or part of it, spans 21.6 atoms and lies near the valence band's edge, so the hole has gone to the band. From this start the defect doesn't localise that carrier, so this isn't counted as a charge state of its own. The carrier is taken as free, which leaves out any weaker binding.

##### Charge 0

VASP printed this energy after each step of the relaxation, in eV, and then these last iterations.

```
   1 F= -.17105734E+04 E0= -.17105734E+04  d E =-.106549E-36  mag=     0.0000
   1 F= -.17108297E+04 E0= -.17108297E+04  d E =-.171083E+04  mag=    -0.0000
   2 F= -.17108892E+04 E0= -.17108892E+04  d E =-.171089E+04  mag=     0.0000
   3 F= -.17108947E+04 E0= -.17108947E+04  d E =-.171089E+04  mag=     0.0000
   4 F= -.17108961E+04 E0= -.17108961E+04  d E =-.171090E+04  mag=     0.0000
   5 F= -.17108961E+04 E0= -.17108961E+04  d E =-.171090E+04  mag=     0.0000
   6 F= -.17108968E+04 E0= -.17108968E+04  d E =-.171090E+04  mag=     0.0000
   7 F= -.17108972E+04 E0= -.17108972E+04  d E =-.171090E+04  mag=     0.0000
   1 F= -.17108976E+04 E0= -.17108976E+04  d E =-.104657E-32  mag=     0.0000

       N       E                     dE             d eps       ncg     rms          rms(c)
...
DAV:   4    -0.171089993061E+04    0.20918E-01   -0.10736E-01  1725   0.619E-01    0.230E-01
DAV:   5    -0.171090060165E+04   -0.67103E-03   -0.26767E-02  1710   0.280E-01    0.272E-01
DAV:   6    -0.171089930143E+04    0.13002E-02   -0.24881E-03  1635   0.139E-01    0.170E-01
DAV:   7    -0.171089796491E+04    0.13365E-02   -0.21054E-03  1755   0.120E-01    0.898E-02
DAV:   8    -0.171089755485E+04    0.41007E-03   -0.16023E-03  1575   0.956E-02    0.520E-02
DAV:   9    -0.171089759391E+04   -0.39064E-04   -0.90401E-04  1365   0.499E-02
   1 F= -.17108976E+04 E0= -.17108976E+04  d E =-.104657E-32  mag=     0.0000

  free  energy   TOTEN  =     -1710.89759391 eV
  energy  without entropy=    -1710.89759391  energy(sigma->0) =    -1710.89759391
```

At this charge every ion could keep its nominal one. It started from PET-MAD's structure, slightly shaken. In 9 steps F fell by 0.32 eV, E0 ended at −1710.8976 eV, and the largest force ended at 0.025 eV/Å. The cell's moment is 0.00 μB, against 0.00 without the defect. The relaxation and the second sampling of k took 18 min of wall time on 60 CPU cores.

Its atoms are Mn 1 to 4, Br 5 to 52, Sr 53 to 56, Cs 57 to 72, Hg 73 and Pb 74 to 80. These are the relaxed atoms nearest to the defect, and any others that moved far, with the moments that VASP found in their spheres.

| Atom | From the defect (Å) | Offset x, y, z (Å) | Moved (Å) | Moment (μB) |
|---|---|---|---|---|
| Pb77 (the defect's) | 0.00 | 0.00 0.00 0.00 | 0.00 | 0.00 |
| Br30 | 2.85 | −0.01 −2.35 −1.61 | 0.24 | 0.00 |
| Br21 | 2.85 | −0.01 2.35 1.62 | 0.24 | 0.00 |
| Br11 | 2.97 | 2.11 −1.20 1.73 | 0.03 | 0.01 |
| Br29 | 2.98 | −2.11 1.19 −1.73 | 0.04 | −0.01 |
| Br31 | 2.98 | −2.09 −1.20 1.75 | 0.03 | 0.01 |
| Br25 | 2.98 | 2.09 1.20 −1.75 | 0.03 | −0.01 |
| Cs64 | 4.76 | −4.01 −2.10 −1.45 | 0.04 | 0.00 |
| Cs71 | 4.76 | 4.02 2.10 1.45 | 0.04 | 0.00 |
| Cs63 | 4.76 | −4.01 2.10 1.47 | 0.04 | 0.00 |
| Cs72 | 4.76 | 4.02 −2.10 −1.46 | 0.04 | 0.00 |
| Cs61 | 4.77 | 0.01 4.43 −1.77 | 0.04 | 0.00 |
| Cs66 | 4.77 | 0.00 −4.43 1.77 | 0.05 | 0.00 |
| Cs62 | 4.78 | 0.01 0.14 −4.78 | 0.04 | 0.00 |

VASP's levels round the last filled one were these, in eV.

```
 spin component 1
 k-point     1 :       0.2300    0.2700    0.0000
  band No.  band energies     occupation
    336      -0.2929      1.00000
    337      -0.2755      1.00000
    338      -0.1973      1.00000
    339      -0.0285      1.00000
    340       0.0457      1.00000
    341       0.1365      1.00000
    342       2.1335      0.00000
    343       3.6573      0.00000
    344       3.7469      0.00000
    345       3.9019      0.00000
    346       4.0687      0.00000
    347       4.1385      0.00000
 spin component 2
 k-point     1 :       0.2300    0.2700    0.0000
  band No.  band energies     occupation
    336      -0.2926      1.00000
    337      -0.2766      1.00000
    338      -0.1972      1.00000
    339      -0.0289      1.00000
    340       0.0457      1.00000
    341       0.1371      1.00000
    342       2.1338      0.00000
    343       3.6582      0.00000
    344       3.7470      0.00000
    345       3.9019      0.00000
    346       4.0695      0.00000
    347       4.1386      0.00000
```

The mean potential at the atoms differs from the perfect cell's so that −0.074 eV is added to each, and the perfect cell's highest filled level, −0.026 eV, is taken away. The shares are from VASP's projections on the atoms.

| Spin | Band | Level (eV) | Filling | Atoms spanned | Largest shares |
|---|---|---|---|---|---|
| up | 341 | 0.09 | 1.00 | 24.7 | Pb76 9%, Br18 6%, Br21 6% |
| up | 342 | 2.09 | 0.00 | 5.3 | Hg73 40%, Br6 8%, Br45 8% |
| down | 341 | 0.09 | 1.00 | 24.8 | Pb78 9%, Br30 6%, Br33 6% |
| down | 342 | 2.09 | 0.00 | 5.3 | Hg73 40%, Br6 8%, Br45 8% |

E_defect − E_perfect = −1710.8976 − (−1702.6288) = −8.269 eV.

With the second sampling of k the same atoms gave this.

```
   1 F= -.17108908E+04 E0= -.17108908E+04  d E =-.555280E-26  mag=    -0.0000
```

There the difference is −1710.8908 − (−1702.6527) = −8.238 eV. The error bar is √(0.031² + 0.002²), which is rounded to 0.03 eV.

Against the pure elements, with E_F = 0, E_f = −8.269 + (−49.055) − (−55.900) = −1.42 ± 0.03 eV. It becomes −1.42 + (−1.46) − (−3.05) = 0.17 eV when Br-rich and −1.42 + (−0.14) − (−1.71) = 0.15 eV when Br-poor.

##### Charge −1

VASP printed this energy after each step of the relaxation, in eV, and then these last iterations.

```
   1 F= -.17082216E+04 E0= -.17082216E+04  d E =-.955373E-30  mag=     1.0004
   1 F= -.17088701E+04 E0= -.17088701E+04  d E =-.170887E+04  mag=     1.0000
   2 F= -.17089685E+04 E0= -.17089685E+04  d E =-.170897E+04  mag=     1.0000
   3 F= -.17089833E+04 E0= -.17089833E+04  d E =-.170898E+04  mag=     1.0000
   4 F= -.17089895E+04 E0= -.17089895E+04  d E =-.170899E+04  mag=     1.0000
   5 F= -.17089800E+04 E0= -.17089800E+04  d E =-.170898E+04  mag=     1.0000
   6 F= -.17089912E+04 E0= -.17089912E+04  d E =-.170899E+04  mag=     1.0000
   7 F= -.17089919E+04 E0= -.17089919E+04  d E =-.170899E+04  mag=     1.0000
   8 F= -.17089925E+04 E0= -.17089925E+04  d E =-.170899E+04  mag=     1.0000
   1 F= -.17089925E+04 E0= -.17089925E+04  d E =-.457331E-20  mag=     1.0000

       N       E                     dE             d eps       ncg     rms          rms(c)
...
DAV:   4    -0.170899229859E+04    0.14287E-01   -0.85655E-02  1740   0.608E-01    0.283E-01
DAV:   5    -0.170899358965E+04   -0.12911E-02   -0.19872E-02  1650   0.262E-01    0.288E-01
DAV:   6    -0.170899328271E+04    0.30693E-03   -0.20498E-03  1590   0.115E-01    0.156E-01
DAV:   7    -0.170899270224E+04    0.58047E-03   -0.13922E-03  1305   0.998E-02    0.835E-02
DAV:   8    -0.170899251890E+04    0.18334E-03   -0.71254E-04  1305   0.593E-02    0.400E-02
DAV:   9    -0.170899249947E+04    0.19429E-04   -0.35486E-04   990   0.355E-02
   1 F= -.17089925E+04 E0= -.17089925E+04  d E =-.457331E-20  mag=     1.0000

  free  energy   TOTEN  =     -1708.99249947 eV
  energy  without entropy=    -1708.99249947  energy(sigma->0) =    -1708.99249947
```

It has 1 electron more than the nominal charges would give. It started from the perfect crystal's positions, with the bonds round one or two ions bent to hold the extra charge, slightly shaken. In 10 steps F fell by 0.77 eV, E0 ended at −1708.9925 eV, and the largest force ended at 0.027 eV/Å. The cell's moment is 1.00 μB, against 0.00 without the defect. The relaxation and the second sampling of k took 32 min of wall time on 60 CPU cores.

Its atoms are Mn 1 to 4, Br 5 to 52, Sr 53 to 56, Cs 57 to 72, Hg 73 and Pb 74 to 80. These are the relaxed atoms nearest to the defect, and any others that moved far, with the moments that VASP found in their spheres.

| Atom | From the defect (Å) | Offset x, y, z (Å) | Moved (Å) | Moment (μB) |
|---|---|---|---|---|
| Pb77 (the defect's) | 0.00 | 0.00 0.00 0.00 | 0.00 | 0.00 |
| Br30 | 2.85 | 0.00 −2.35 −1.62 | 0.25 | 0.00 |
| Br21 | 2.85 | 0.00 2.35 1.62 | 0.24 | 0.00 |
| Br11 | 2.96 | 2.08 −1.20 1.74 | 0.03 | 0.01 |
| Br31 | 2.97 | −2.06 −1.21 1.76 | 0.04 | 0.01 |
| Br29 | 2.97 | −2.08 1.20 −1.74 | 0.04 | −0.01 |
| Br25 | 2.97 | 2.06 1.22 −1.77 | 0.05 | −0.01 |
| Cs61 | 4.79 | 0.00 4.45 −1.78 | 0.06 | 0.00 |
| Cs66 | 4.80 | 0.00 −4.46 1.78 | 0.07 | 0.00 |
| Cs62 | 4.81 | 0.00 0.14 −4.80 | 0.07 | 0.00 |
| Cs71 | 4.81 | 4.09 2.09 1.44 | 0.09 | 0.00 |
| Cs65 | 4.81 | −0.01 −0.14 4.81 | 0.07 | 0.00 |
| Cs64 | 4.81 | −4.09 −2.09 −1.42 | 0.09 | 0.00 |
| Cs72 | 4.81 | 4.09 −2.08 −1.46 | 0.09 | 0.00 |
| Hg73 | 7.99 | 7.99 0.03 −0.06 | 0.07 | 0.34 |

VASP's levels round the last filled one were these, in eV.

```
 spin component 1
 k-point     1 :       0.2300    0.2700    0.0000
  band No.  band energies     occupation
    337      -0.1897      1.00000
    338      -0.1191      1.00000
    339       0.0131      1.00000
    340       0.0727      1.00000
    341       0.1906      1.00000
    342       1.6875      1.00000
    343       3.6923      0.00000
    344       3.7782      0.00000
    345       3.9396      0.00000
    346       4.1365      0.00000
    347       4.1760      0.00000
    348       4.2033      0.00000
 spin component 2
 k-point     1 :       0.2300    0.2700    0.0000
  band No.  band energies     occupation
    336      -0.2831      1.00000
    337      -0.1712      1.00000
    338      -0.0908      1.00000
    339       0.0171      1.00000
    340       0.0789      1.00000
    341       0.2037      1.00000
    342       2.1250      0.00000
    343       3.7080      0.00000
    344       3.7922      0.00000
    345       3.9467      0.00000
    346       4.1389      0.00000
    347       4.1871      0.00000
```

The mean potential at the atoms differs from the perfect cell's so that −0.102 eV is added to each, and the perfect cell's highest filled level, −0.026 eV, is taken away. The shares are from VASP's projections on the atoms.

| Spin | Band | Level (eV) | Filling | Atoms spanned | Largest shares |
|---|---|---|---|---|---|
| up | 341 | 0.11 | 1.00 | 30.8 | Mn1 7%, Pb75 6%, Mn3 6% |
| up | 342 | 1.61 | 1.00 | 4.9 | Hg73 42%, Br45 8%, Br6 8% |
| up | 343 | 3.62 | 0.00 | 10 | Mn2 16%, Pb75 16%, Pb79 13% |
| down | 341 | 0.13 | 1.00 | 30.3 | Mn4 7%, Mn2 6%, Pb75 6% |
| down | 342 | 2.05 | 0.00 | 4.5 | Hg73 45%, Br6 8%, Br45 7% |

VASP's potentials at the atoms were these, in eV.

```
       1 -78.8804       2 -78.8592       3 -78.8777       4 -78.8586       5 -68.6290
       6 -68.8354       7 -68.5406       8 -68.4943       9 -68.9030      10 -68.4958
      11 -68.8855      12 -68.6300      13 -68.8972      14 -68.5093      15 -68.6440
      16 -68.5067      17 -68.8906      18 -68.9927      19 -68.8936      20 -68.4953
      21 -68.9861      22 -68.4944      23 -68.8980      24 -68.6353      25 -68.8990
      26 -68.5079      27 -68.6267      28 -68.5076      29 -68.8843      30 -68.9867
      31 -68.8976      32 -68.5073      33 -68.9926      34 -68.5062      35 -68.5522
      36 -68.6246      37 -68.8856      38 -68.4986      39 -68.6471      40 -68.4938
      41 -68.8911      42 -68.8924      43 -68.9068      44 -68.5102      45 -68.8299
      46 -68.5066      47 -68.9046      48 -68.6304      49 -68.6186      50 -68.4968
      51 -68.6300      52 -68.4932      53 -43.8275      54 -43.8272      55 -43.8295
      56 -43.8295      57 -54.9802      58 -54.9841      59 -55.0453      60 -55.0397
      61 -55.0482      62 -55.0386      63 -54.9970      64 -54.9970      65 -55.0447
      66 -55.0481      67 -55.0460      68 -55.0422      69 -55.0062      70 -55.0005
      71 -54.9957      72 -54.9951      73 -46.3939      74-101.9411      75-102.2941
      76-102.0085      77-102.3095      78-102.0091      79-102.3077      80-101.9435
```

The point-charge model gives +0.127 eV for the images. Beyond 7.99 Å the 27 far atoms' potentials differ from the model's by −0.161 V, with a scatter of 0.134 V. So E_corr = 0.127 − (−1)(−0.161) = −0.034 eV.

E_defect − E_perfect = −1708.9925 − (−1702.6288) = −6.364 eV.

With the second sampling of k the same atoms gave this.

```
   1 F= -.17089657E+04 E0= -.17089657E+04  d E =-.539064E-17  mag=     1.0000
```

There the difference is −1708.9657 − (−1702.6527) = −6.313 eV. The error bar is √(0.051² + 0.134² + 0.001²), which is rounded to 0.15 eV.

Against the pure elements, with E_F = 0, E_f = −6.364 + (−0.034) + (−49.055) − (−55.900) + (−1)(0.128) = 0.32 ± 0.15 eV. It becomes 0.32 + (−1.46) − (−3.05) = 1.91 eV when Br-rich and 0.32 + (−0.14) − (−1.71) = 1.89 eV when Br-poor.

##### Its transition levels

Its lowest states cross where E_F = (0.32 − (−1.42))/1 = 1.74 eV, from 0 to −1.

#### The Br vacancy, on site Br2

##### Charge +1

VASP printed this energy after each step of the relaxation, in eV, and then these last iterations.

```
   1 F= -.16883030E+04 E0= -.16883030E+04  d E =-.597397E-13  mag=    -0.0000
   1 F= -.16886885E+04 E0= -.16886885E+04  d E =-.168869E+04  mag=    -0.0000
   2 F= -.16888200E+04 E0= -.16888200E+04  d E =-.168882E+04  mag=    -0.0000
   3 F= -.16888751E+04 E0= -.16888751E+04  d E =-.168888E+04  mag=    -0.0000
   4 F= -.16888984E+04 E0= -.16888984E+04  d E =-.168890E+04  mag=    -0.0000
   5 F= -.16889047E+04 E0= -.16889047E+04  d E =-.168890E+04  mag=    -0.0000
   6 F= -.16889056E+04 E0= -.16889056E+04  d E =-.168891E+04  mag=    -0.0000
   7 F= -.16889065E+04 E0= -.16889065E+04  d E =-.168891E+04  mag=    -0.0000
   8 F= -.16889082E+04 E0= -.16889082E+04  d E =-.168891E+04  mag=    -0.0000
   9 F= -.16889088E+04 E0= -.16889088E+04  d E =-.168891E+04  mag=    -0.0000
  10 F= -.16889099E+04 E0= -.16889099E+04  d E =-.168891E+04  mag=    -0.0000
  11 F= -.16889108E+04 E0= -.16889108E+04  d E =-.168891E+04  mag=    -0.0000
  12 F= -.16889116E+04 E0= -.16889116E+04  d E =-.168891E+04  mag=    -0.0000
  13 F= -.16889124E+04 E0= -.16889124E+04  d E =-.168891E+04  mag=    -0.0000
  14 F= -.16889141E+04 E0= -.16889141E+04  d E =-.168891E+04  mag=    -0.0000
  15 F= -.16889135E+04 E0= -.16889135E+04  d E =-.168891E+04  mag=    -0.0000
   1 F= -.16889161E+04 E0= -.16889161E+04  d E =-.270025E-15  mag=    -0.0000
   1 F= -.16889000E+04 E0= -.16889000E+04  d E =-.286344E-21  mag=     0.0000
   1 F= -.16889175E+04 E0= -.16889175E+04  d E =-.769512E-18  mag=    -0.0000
   1 F= -.16882030E+04 E0= -.16882030E+04  d E =-.199651E-15  mag=    -0.0000
   1 F= -.16889164E+04 E0= -.16889164E+04  d E =-.231806E-11  mag=    -0.0000

       N       E                     dE             d eps       ncg     rms          rms(c)
...
DAV:  17    -0.168891850960E+04    0.97825E-02   -0.35141E-02  1920   0.429E-01    0.392E-01
DAV:  18    -0.168891618508E+04    0.23245E-02   -0.33671E-02  1860   0.368E-01    0.237E-01
DAV:  19    -0.168891700235E+04   -0.81727E-03   -0.10569E-02  1590   0.168E-01    0.201E-01
DAV:  20    -0.168891648747E+04    0.51489E-03   -0.14010E-03  1455   0.921E-02    0.136E-01
DAV:  21    -0.168891643063E+04    0.56839E-04   -0.19885E-03  1545   0.865E-02    0.904E-02
DAV:  22    -0.168891643755E+04   -0.69197E-05   -0.41510E-04  1065   0.459E-02
   1 F= -.16889164E+04 E0= -.16889164E+04  d E =-.231806E-11  mag=    -0.0000

  free  energy   TOTEN  =     -1688.91643755 eV
  energy  without entropy=    -1688.91643755  energy(sigma->0) =    -1688.91643755
```

At this charge every ion could keep its nominal one. It started from the perfect crystal's positions, slightly shaken. In 21 steps F fell by 0.61 eV, E0 ended at −1688.9164 eV, and the largest force ended at 0.125 eV/Å. The cell's moment is 0.00 μB, against 0.00 without the defect. The relaxation and the second sampling of k took 53 min of wall time on 60 CPU cores.

Its atoms are Mn 1 to 4, Br 5 to 51, Sr 52 to 55, Cs 56 to 71, Hg 72 to 73 and Pb 74 to 79. These are the relaxed atoms nearest to the defect, and any others that moved far, with the moments that VASP found in their spheres.

| Atom | From the defect (Å) | Offset x, y, z (Å) | Moved (Å) | Moment (μB) |
|---|---|---|---|---|
| Hg73 | 2.68 | 0.00 2.20 1.53 | 0.01 | 0.00 |
| Pb77 | 2.89 | −0.02 −2.36 −1.67 | 0.06 | 0.00 |
| Br29 | 3.43 | −1.87 2.86 −0.28 | 0.57 | 0.00 |
| Br11 | 3.44 | 1.88 0.75 2.79 | 0.57 | 0.00 |
| Br30 | 3.72 | −2.02 0.74 3.03 | 0.36 | 0.01 |
| Br25 | 3.72 | 2.01 3.12 −0.36 | 0.34 | −0.01 |
| Cs65 | 4.16 | −0.03 −2.45 3.36 | 0.28 | 0.00 |
| Cs71 | 4.19 | 4.18 0.05 −0.10 | 0.28 | 0.00 |
| Cs61 | 4.20 | 0.03 2.33 −3.50 | 0.28 | 0.00 |
| Cs63 | 4.21 | −4.21 −0.05 0.07 | 0.29 | 0.00 |
| Br51 | 4.22 | 2.57 −1.64 −2.91 | 0.09 | 0.00 |
| Br10 | 4.22 | −2.60 −3.27 −0.57 | 0.08 | 0.00 |
| Br37 | 4.26 | 1.41 −4.01 0.33 | 0.09 | 0.00 |
| Br8 | 4.29 | −1.44 −1.04 −3.91 | 0.10 | 0.00 |
| Br27 | 7.49 | 3.79 2.13 6.10 | 0.34 | 0.01 |
| Br38 | 7.51 | −3.79 6.48 −0.12 | 0.31 | −0.01 |

VASP's levels round the last filled one were these, in eV.

```
 spin component 1
 k-point     1 :       0.2300    0.2700    0.0000
  band No.  band energies     occupation
    331      -0.4745      1.00000
    332      -0.3920      1.00000
    333      -0.3705      1.00000
    334      -0.3085      1.00000
    335      -0.1865      1.00000
    336      -0.1399      1.00000
    337       1.8527      0.00000
    338       2.0733      0.00000
    339       3.1636      0.00000
    340       3.5607      0.00000
    341       3.6595      0.00000
    342       3.8692      0.00000
 spin component 2
 k-point     1 :       0.2300    0.2700    0.0000
  band No.  band energies     occupation
    331      -0.4792      1.00000
    332      -0.4006      1.00000
    333      -0.3808      1.00000
    334      -0.2994      1.00000
    335      -0.1709      1.00000
    336      -0.1350      1.00000
    337       1.8522      0.00000
    338       2.0697      0.00000
    339       3.1574      0.00000
    340       3.5590      0.00000
    341       3.6611      0.00000
    342       3.8877      0.00000
```

The mean potential at the atoms differs from the perfect cell's so that +0.070 eV is added to each, and the perfect cell's highest filled level, −0.026 eV, is taken away. The shares are from VASP's projections on the atoms.

| Spin | Band | Level (eV) | Filling | Atoms spanned | Largest shares |
|---|---|---|---|---|---|
| up | 336 | −0.04 | 1.00 | 30 | Pb74 7%, Mn3 6%, Pb75 5% |
| up | 337 | 1.95 | 0.00 | 8.5 | Hg73 28%, Hg72 14%, Br11 8% |
| down | 336 | −0.04 | 1.00 | 28.2 | Pb79 7%, Mn2 7%, Pb75 6% |
| down | 337 | 1.95 | 0.00 | 8.5 | Hg73 28%, Hg72 13%, Br29 8% |

VASP's potentials at the atoms were these, in eV.

```
       1 -79.2629       2 -79.1100       3 -79.1175       4 -79.2666       5 -68.8214
       6 -69.5068       7 -68.8323       8 -68.6566       9 -69.1300      10 -68.6741
      11 -69.2818      12 -68.7869      13 -69.0314      14 -68.6089      15 -68.7450
      16 -68.5893      17 -69.0020      18 -69.1215      19 -68.9540      20 -68.5666
      21 -69.1861      22 -68.5488      23 -68.9792      24 -68.7237      25 -68.8983
      26 -68.6325      27 -68.7919      28 -68.6252      29 -69.3080      30 -68.8883
      31 -68.6050      32 -69.1884      33 -68.6300      34 -68.8220      35 -68.7305
      36 -68.9539      37 -68.6653      38 -68.8222      39 -68.5557      40 -68.9776
      41 -69.1443      42 -69.0266      43 -68.6305      44 -69.4471      45 -68.5809
      46 -68.9787      47 -68.7680      48 -68.8550      49 -68.5607      50 -68.7325
      51 -68.6693      52 -44.0172      53 -43.9683      54 -43.9555      55 -44.0323
      56 -55.0328      57 -55.0283      58 -55.0903      59 -55.0612      60 -55.0534
      61 -55.0627      62 -54.9895      63 -55.0088      64 -55.0226      65 -55.0507
      66 -55.0848      67 -55.0659      68 -55.0269      69 -55.0184      70 -54.9812
      71 -55.0046      72 -47.7153      73 -47.7101      74-102.2913      75-102.6088
      76-102.1877      77-102.4916      78-102.6109      79-102.2815
```

The point-charge model gives +0.127 eV for the images. Beyond 7.99 Å the 21 far atoms' potentials differ from the model's by +0.077 V, with a scatter of 0.051 V. So E_corr = 0.127 − (+1)(0.077) = +0.050 eV.

E_defect − E_perfect = −1688.9164 − (−1702.6288) = 13.712 eV.

With the second sampling of k the same atoms gave this.

```
   1 F= -.16889299E+04 E0= -.16889299E+04  d E =-.700466E-12  mag=    -0.0000
```

There the difference is −1688.9299 − (−1702.6527) = 13.723 eV. The error bar is √(0.011² + 0.051² + 0.007²), which is rounded to 0.05 eV.

Against the pure elements, with E_F = 0, E_f = 13.712 + (0.050) + (−13.062) + (+1)(0.128) = 0.83 ± 0.05 eV. It becomes 0.83 + (−0.11) = 0.72 eV when Br-rich and 0.83 + (−0.79) = 0.04 eV when Br-poor.

##### Charge 0

VASP printed this energy after each step of the relaxation, in eV, and then these last iterations.

```
   1 F= -.16870732E+04 E0= -.16870722E+04  d E =-.197255E-02  mag=     0.9363
   1 F= -.16872614E+04 E0= -.16872614E+04  d E =-.168726E+04  mag=     1.0040
   2 F= -.16873007E+04 E0= -.16873007E+04  d E =-.168730E+04  mag=     0.9966
   3 F= -.16873185E+04 E0= -.16873185E+04  d E =-.168732E+04  mag=     1.0005
   4 F= -.16873277E+04 E0= -.16873277E+04  d E =-.168733E+04  mag=     1.0000
   5 F= -.16873283E+04 E0= -.16873283E+04  d E =-.168733E+04  mag=     1.0018
   6 F= -.16873250E+04 E0= -.16873250E+04  d E =-.168732E+04  mag=     1.0004
   7 F= -.16873330E+04 E0= -.16873330E+04  d E =-.168733E+04  mag=     0.9984
   8 F= -.16873332E+04 E0= -.16873332E+04  d E =-.168733E+04  mag=     1.0010
   9 F= -.16873350E+04 E0= -.16873350E+04  d E =-.168734E+04  mag=     0.9994
  10 F= -.16873368E+04 E0= -.16873368E+04  d E =-.168734E+04  mag=     1.0019
  11 F= -.16873375E+04 E0= -.16873375E+04  d E =-.168734E+04  mag=     1.0014
  12 F= -.16873382E+04 E0= -.16873382E+04  d E =-.168734E+04  mag=     1.0009
  13 F= -.16873391E+04 E0= -.16873391E+04  d E =-.168734E+04  mag=     1.0000
   1 F= -.16873414E+04 E0= -.16873414E+04  d E =-.103089E-10  mag=     1.0000
   1 F= -.16873306E+04 E0= -.16873306E+04  d E =-.389479E-19  mag=     1.0023
   1 F= -.16873544E+04 E0= -.16873544E+04  d E =-.107409E-22  mag=     1.0000
   1 F= -.16873702E+04 E0= -.16873702E+04  d E =-.354126E-12  mag=     1.0000
   1 F= -.16874192E+04 E0= -.16874192E+04  d E =-.364516E-22  mag=     1.0000
   1 F= -.16874474E+04 E0= -.16874474E+04  d E =-.475035E-57  mag=     1.0002
   1 F= -.16874740E+04 E0= -.16874740E+04  d E =-.683368E-45  mag=     1.0000
   1 F= -.16874954E+04 E0= -.16874954E+04  d E =-.139853E-25  mag=    -1.0002
   1 F= -.16875096E+04 E0= -.16875096E+04  d E =-.626557E-24  mag=    -1.0000
   1 F= -.16875561E+04 E0= -.16875561E+04  d E =-.435565E-17  mag=    -1.0000
   1 F= -.16875734E+04 E0= -.16875734E+04  d E =-.283294E-22  mag=    -1.0000
   1 F= -.16875829E+04 E0= -.16875829E+04  d E =-.727191E-13  mag=    -1.0000
   1 F= -.16875864E+04 E0= -.16875864E+04  d E =-.624365E-14  mag=    -1.0000

       N       E                     dE             d eps       ncg     rms          rms(c)
...
DAV:   8    -0.168758874025E+04    0.16245E-01   -0.46113E-02  1875   0.485E-01    0.358E-01
DAV:   9    -0.168758914733E+04   -0.40708E-03   -0.24632E-02  1650   0.237E-01    0.363E-01
DAV:  10    -0.168758780076E+04    0.13466E-02   -0.18384E-03  1695   0.120E-01    0.264E-01
DAV:  11    -0.168758599577E+04    0.18050E-02   -0.72781E-03  1635   0.227E-01    0.143E-01
DAV:  12    -0.168758633520E+04   -0.33943E-03   -0.52931E-03  1725   0.103E-01    0.860E-02
DAV:  13    -0.168758636063E+04   -0.25432E-04   -0.46923E-04  1125   0.417E-02
   1 F= -.16875864E+04 E0= -.16875864E+04  d E =-.624365E-14  mag=    -1.0000

  free  energy   TOTEN  =     -1687.58636063 eV
  energy  without entropy=    -1687.58636063  energy(sigma->0) =    -1687.58636063
```

It has 1 electron more than the nominal charges would give. It started from PET-MAD's structure, slightly shaken. In 27 steps F fell by 0.51 eV, E0 ended at −1687.5864 eV, and the largest force ended at 0.036 eV/Å. The cell's moment is −1.00 μB, against 0.00 without the defect. The relaxation and the second sampling of k took 53 min of wall time on 60 CPU cores.

Its atoms are Mn 1 to 4, Br 5 to 51, Sr 52 to 55, Cs 56 to 71, Hg 72 to 73 and Pb 74 to 79. These are the relaxed atoms nearest to the defect, and any others that moved far, with the moments that VASP found in their spheres.

| Atom | From the defect (Å) | Offset x, y, z (Å) | Moved (Å) | Moment (μB) |
|---|---|---|---|---|
| Hg73 | 2.20 | 0.00 1.75 1.33 | 0.43 | −0.31 |
| Pb77 | 2.90 | −0.02 −2.36 −1.68 | 0.12 | 0.00 |
| Br29 | 3.85 | −2.11 3.20 −0.35 | 0.19 | −0.06 |
| Br11 | 3.85 | 2.13 0.78 3.11 | 0.23 | −0.05 |
| Br25 | 3.87 | 2.10 3.23 −0.36 | 0.18 | −0.06 |
| Br30 | 3.87 | −2.14 0.76 3.14 | 0.22 | −0.05 |
| Cs65 | 4.14 | 0.00 −2.35 3.41 | 0.18 | 0.00 |
| Cs71 | 4.16 | 4.16 0.10 0.01 | 0.17 | 0.00 |
| Cs61 | 4.17 | 0.00 2.41 −3.40 | 0.18 | 0.00 |
| Br10 | 4.18 | −2.62 −3.20 −0.57 | 0.11 | 0.00 |
| Br51 | 4.18 | 2.59 −1.61 −2.85 | 0.09 | 0.00 |
| Cs63 | 4.19 | −4.19 0.07 0.04 | 0.19 | 0.00 |
| Br37 | 4.20 | 1.37 −3.95 0.39 | 0.11 | 0.00 |
| Br8 | 4.24 | −1.40 −0.96 −3.88 | 0.08 | 0.00 |

VASP's levels round the last filled one were these, in eV.

```
 spin component 1
 k-point     1 :       0.2300    0.2700    0.0000
  band No.  band energies     occupation
    331      -0.4989      1.00000
    332      -0.3871      1.00000
    333      -0.3353      1.00000
    334      -0.2760      1.00000
    335      -0.1832      1.00000
    336      -0.1189      1.00000
    337       1.2828      0.00000
    338       2.0365      0.00000
    339       3.1691      0.00000
    340       3.6339      0.00000
    341       3.7550      0.00000
    342       3.8855      0.00000
 spin component 2
 k-point     1 :       0.2300    0.2700    0.0000
  band No.  band energies     occupation
    332      -0.4188      1.00000
    333      -0.3538      1.00000
    334      -0.2792      1.00000
    335      -0.1747      1.00000
    336      -0.1155      1.00000
    337       0.7385      1.00000
    338       2.0245      0.00000
    339       3.1545      0.00000
    340       3.6099      0.00000
    341       3.7306      0.00000
    342       3.8220      0.00000
    343       3.9648      0.00000
```

The mean potential at the atoms differs from the perfect cell's so that +0.045 eV is added to each, and the perfect cell's highest filled level, −0.026 eV, is taken away. The shares are from VASP's projections on the atoms.

| Spin | Band | Level (eV) | Filling | Atoms spanned | Largest shares |
|---|---|---|---|---|---|
| up | 336 | −0.05 | 1.00 | 30.3 | Mn3 7%, Pb74 6%, Pb75 6% |
| up | 337 | 1.35 | 0.00 | 4.4 | Hg73 45%, Br11 9%, Br30 9% |
| down | 337 | 0.81 | 1.00 | 5.4 | Hg73 39%, Br29 10%, Br25 9% |
| down | 338 | 2.10 | 0.00 | 5.4 | Hg72 40%, Br6 8%, Br44 8% |

E_defect − E_perfect = −1687.5864 − (−1702.6288) = 15.042 eV.

With the second sampling of k the same atoms gave this.

```
   1 F= -.16875952E+04 E0= -.16875952E+04  d E =-.413123E-14  mag=    -1.0000
```

There the difference is −1687.5952 − (−1702.6527) = 15.058 eV. The error bar is √(0.015² + 0.002²), which is rounded to 0.02 eV.

Against the pure elements, with E_F = 0, E_f = 15.042 + (−13.062) = 1.98 ± 0.02 eV. It becomes 1.98 + (−0.11) = 1.87 eV when Br-rich and 1.98 + (−0.79) = 1.19 eV when Br-poor.

Another start, from the atoms of charge −1, ended at nearly the same energy, in 285 min of wall time on 16 CPU cores.

```
1 F= -.16875835E+04 E0= -.16875835E+04  d E =-.259807E-19  mag=    -1.0009
```

##### Charge −1

VASP printed this energy after each step of the relaxation, in eV, and then these last iterations.

```
   1 F= -.16853672E+04 E0= -.16853672E+04  d E =-.133832E-16  mag=    -0.0004
   1 F= -.16861152E+04 E0= -.16861152E+04  d E =-.168612E+04  mag=     0.0000
   2 F= -.16864509E+04 E0= -.16864509E+04  d E =-.168645E+04  mag=    -0.0000
   3 F= -.16866484E+04 E0= -.16866484E+04  d E =-.168665E+04  mag=    -0.0000
   4 F= -.16868013E+04 E0= -.16868013E+04  d E =-.168680E+04  mag=    -0.0000
   5 F= -.16869228E+04 E0= -.16869228E+04  d E =-.168692E+04  mag=    -0.0000
   6 F= -.16870269E+04 E0= -.16870269E+04  d E =-.168703E+04  mag=    -0.0000
   7 F= -.16871032E+04 E0= -.16871032E+04  d E =-.168710E+04  mag=    -0.0000
   8 F= -.16871566E+04 E0= -.16871566E+04  d E =-.168716E+04  mag=    -0.0000
   9 F= -.16871989E+04 E0= -.16871989E+04  d E =-.168720E+04  mag=     0.0000
  10 F= -.16872254E+04 E0= -.16872254E+04  d E =-.168723E+04  mag=    -0.0000
  11 F= -.16872549E+04 E0= -.16872549E+04  d E =-.168725E+04  mag=    -0.0000
  12 F= -.16872624E+04 E0= -.16872624E+04  d E =-.168726E+04  mag=    -0.0000
  13 F= -.16872625E+04 E0= -.16872625E+04  d E =-.168726E+04  mag=    -0.0000
  14 F= -.16872641E+04 E0= -.16872641E+04  d E =-.168726E+04  mag=     0.0000
  15 F= -.16872644E+04 E0= -.16872644E+04  d E =-.168726E+04  mag=    -0.0000
  16 F= -.16872670E+04 E0= -.16872670E+04  d E =-.168727E+04  mag=     0.0000
  17 F= -.16872654E+04 E0= -.16872654E+04  d E =-.168727E+04  mag=     0.0000
  18 F= -.16872682E+04 E0= -.16872682E+04  d E =-.168727E+04  mag=    -0.0000
   1 F= -.16872686E+04 E0= -.16872686E+04  d E =-.308215E-16  mag=     0.0000

       N       E                     dE             d eps       ncg     rms          rms(c)
...
DAV:   5    -0.168727115265E+04   -0.93233E-02   -0.11248E-01  1635   0.676E-01    0.844E-01
DAV:   6    -0.168727239517E+04   -0.12425E-02   -0.14127E-02  1590   0.258E-01    0.336E-01
DAV:   7    -0.168726896302E+04    0.34322E-02   -0.12822E-02  1620   0.242E-01    0.245E-01
DAV:   8    -0.168726885536E+04    0.10766E-03   -0.41772E-03  1710   0.106E-01    0.820E-02
DAV:   9    -0.168726865196E+04    0.20340E-03   -0.69493E-04  1335   0.521E-02    0.566E-02
DAV:  10    -0.168726857231E+04    0.79654E-04   -0.20881E-04   960   0.343E-02
   1 F= -.16872686E+04 E0= -.16872686E+04  d E =-.308215E-16  mag=     0.0000

  free  energy   TOTEN  =     -1687.26857231 eV
  energy  without entropy=    -1687.26857231  energy(sigma->0) =    -1687.26857231
```

It has 2 electrons more than the nominal charges would give. It started from the perfect crystal's positions, slightly shaken. In 20 steps F fell by 1.90 eV, E0 ended at −1687.2686 eV, and the largest force ended at 0.019 eV/Å. The cell's moment is 0.00 μB, against 0.00 without the defect. The relaxation and the second sampling of k took 45 min of wall time on 60 CPU cores.

Its atoms are Mn 1 to 4, Br 5 to 51, Sr 52 to 55, Cs 56 to 71, Hg 72 to 73 and Pb 74 to 79. These are the relaxed atoms nearest to the defect, and any others that moved far, with the moments that VASP found in their spheres.

| Atom | From the defect (Å) | Offset x, y, z (Å) | Moved (Å) | Moment (μB) |
|---|---|---|---|---|
| Hg73 | 0.54 | −0.01 0.45 0.29 | 2.11 | 0.00 |
| Pb77 | 2.78 | −0.01 −2.27 −1.61 | 0.21 | 0.00 |
| Br11 | 3.84 | 2.09 0.83 3.12 | 0.20 | 0.02 |
| Br30 | 3.86 | −2.11 0.82 3.12 | 0.20 | 0.02 |
| Br29 | 3.86 | −2.10 3.22 −0.32 | 0.18 | −0.02 |
| Br25 | 3.87 | 2.10 3.23 −0.32 | 0.19 | −0.02 |
| Cs65 | 4.09 | −0.02 −2.25 3.41 | 0.14 | 0.00 |
| Cs71 | 4.12 | 4.12 0.12 0.09 | 0.13 | 0.00 |
| Cs61 | 4.12 | 0.03 2.44 −3.32 | 0.13 | 0.00 |
| Br10 | 4.13 | −2.62 −3.14 −0.53 | 0.14 | 0.00 |
| Br51 | 4.13 | 2.60 −1.56 −2.80 | 0.12 | 0.00 |
| Cs63 | 4.14 | −4.14 0.14 0.08 | 0.14 | 0.00 |
| Br37 | 4.15 | 1.38 −3.89 0.44 | 0.16 | 0.00 |
| Br8 | 4.18 | −1.39 −0.89 −3.84 | 0.13 | 0.00 |

These pairs are much closer than any of their kind in the perfect crystal: Hg–Pb at 3.32 Å.

Hg73 has moved to within 0.54 Å of the emptied site, so the defect has ended as Hg on the Br site. Its own old place is the empty one.

VASP's levels round the last filled one were these, in eV.

```
 spin component 1
 k-point     1 :       0.2300    0.2700    0.0000
  band No.  band energies     occupation
    332      -0.4078      1.00000
    333      -0.3567      1.00000
    334      -0.2499      1.00000
    335      -0.2063      1.00000
    336      -0.1031      1.00000
    337      -0.0219      1.00000
    338       1.9910      0.00000
    339       3.2551      0.00000
    340       3.6172      0.00000
    341       3.7340      0.00000
    342       3.9417      0.00000
    343       3.9749      0.00000
 spin component 2
 k-point     1 :       0.2300    0.2700    0.0000
  band No.  band energies     occupation
    332      -0.4528      1.00000
    333      -0.3749      1.00000
    334      -0.2307      1.00000
    335      -0.2116      1.00000
    336      -0.1404      1.00000
    337       0.0638      1.00000
    338       1.9901      0.00000
    339       3.2625      0.00000
    340       3.6147      0.00000
    341       3.7320      0.00000
    342       3.9441      0.00000
    343       4.0157      0.00000
```

The mean potential at the atoms differs from the perfect cell's so that +0.038 eV is added to each, and the perfect cell's highest filled level, −0.026 eV, is taken away. The shares are from VASP's projections on the atoms.

| Spin | Band | Level (eV) | Filling | Atoms spanned | Largest shares |
|---|---|---|---|---|---|
| up | 337 | 0.04 | 1.00 | 22.9 | Mn3 11%, Br30 9%, Br21 6% |
| up | 338 | 2.05 | 0.00 | 5.3 | Hg72 40%, Br6 8%, Br44 8% |
| down | 337 | 0.13 | 1.00 | 23.6 | Mn4 9%, Br29 8%, Hg73 6% |
| down | 338 | 2.05 | 0.00 | 5.3 | Hg72 40%, Br6 8%, Br44 8% |

VASP's potentials at the atoms were these, in eV.

```
       1 -79.0092       2 -79.0185       3 -79.0184       4 -79.0059       5 -68.8782
       6 -69.4185       7 -68.8745       8 -68.7698       9 -69.1559      10 -68.7759
      11 -68.4982      12 -68.7639      13 -69.0111      14 -68.6745      15 -68.7704
      16 -68.6772      17 -68.9383      18 -68.9160      19 -68.9543      20 -68.6005
      21 -68.3995      22 -68.5992      23 -69.0209      24 -68.7646      25 -68.5076
      26 -68.7225      27 -68.7665      28 -68.7215      29 -68.5068      30 -68.5036
      31 -68.6760      32 -69.0522      33 -68.7204      34 -68.8858      35 -68.7632
      36 -68.9518      37 -68.7754      38 -68.7618      39 -68.6000      40 -69.0127
      41 -69.1877      42 -69.0040      43 -68.7181      44 -69.3536      45 -68.6770
      46 -68.9413      47 -68.7699      48 -68.8790      49 -68.5992      50 -68.7719
      51 -68.7747      52 -44.0430      53 -44.0384      54 -44.0445      55 -44.0334
      56 -55.1777      57 -55.1238      58 -55.2515      59 -55.1680      60 -55.0395
      61 -55.1657      62 -54.9885      63 -55.0897      64 -55.0369      65 -55.1560
      66 -55.2424      67 -55.1781      68 -55.1814      69 -55.1133      70 -54.9928
      71 -55.0922      72 -47.6566      73 -46.6296      74-102.3696      75-102.5868
      76-102.0414      77-102.4468      78-102.5170      79-102.3708
```

The point-charge model gives +0.127 eV for the images. Beyond 7.99 Å the 21 far atoms' potentials differ from the model's by −0.011 V, with a scatter of 0.086 V. So E_corr = 0.127 − (−1)(−0.011) = +0.116 eV.

E_defect − E_perfect = −1687.2686 − (−1702.6288) = 15.360 eV.

With the second sampling of k the same atoms gave this.

```
   1 F= -.16872822E+04 E0= -.16872822E+04  d E =-.348188E-20  mag=     0.0000
```

There the difference is −1687.2822 − (−1702.6527) = 15.371 eV. The error bar is √(0.010² + 0.086² + 0.001²), which is rounded to 0.09 eV.

Against the pure elements, with E_F = 0, E_f = 15.360 + (0.116) + (−13.062) + (−1)(0.128) = 2.29 ± 0.09 eV. It becomes 2.29 + (−0.11) = 2.18 eV when Br-rich and 2.29 + (−0.79) = 1.49 eV when Br-poor.

Another start, from the atoms of charge 0, ended at nearly the same energy, in 50 min of wall time on 16 CPU cores.

```
1 F= -.16872663E+04 E0= -.16872663E+04  d E =-.742960E-17  mag=     0.0000
```

##### Its transition levels

Its lowest states cross where E_F = (2.29 − (0.83))/2 = 0.73 eV, from +1 to −1.

#### The Br interstitial, from void 32

##### Charge +1

VASP printed this energy after each step of the relaxation, in eV, and then these last iterations.

```
   1 F= -.17137541E+04 E0= -.17137499E+04  d E =-.843242E-02  mag=     0.3866
   1 F= -.17147111E+04 E0= -.17147106E+04  d E =-.171471E+04  mag=     0.0309
   2 F= -.17148307E+04 E0= -.17148306E+04  d E =-.171483E+04  mag=    -0.0000
   3 F= -.17148642E+04 E0= -.17148638E+04  d E =-.171486E+04  mag=    -0.0002
   4 F= -.17148940E+04 E0= -.17148936E+04  d E =-.171489E+04  mag=    -0.0003
   5 F= -.17147537E+04 E0= -.17147535E+04  d E =-.171475E+04  mag=    -0.0002
   6 F= -.17149338E+04 E0= -.17149332E+04  d E =-.171493E+04  mag=    -0.0002
   7 F= -.17149493E+04 E0= -.17149485E+04  d E =-.171495E+04  mag=    -0.0002
   8 F= -.17146018E+04 E0= -.17146017E+04  d E =-.171460E+04  mag=    -0.0002
   9 F= -.17149582E+04 E0= -.17149575E+04  d E =-.171496E+04  mag=    -0.0005
  10 F= -.17149672E+04 E0= -.17149670E+04  d E =-.171497E+04  mag=    -0.0005
  11 F= -.17149477E+04 E0= -.17149477E+04  d E =-.171495E+04  mag=    -0.0001
  12 F= -.17149740E+04 E0= -.17149739E+04  d E =-.171497E+04  mag=    -0.0006
  13 F= -.17146688E+04 E0= -.17146673E+04  d E =-.171467E+04  mag=    -0.0000
  14 F= -.17149751E+04 E0= -.17149741E+04  d E =-.171498E+04  mag=    -0.0014
  15 F= -.17149837E+04 E0= -.17149835E+04  d E =-.171498E+04  mag=    -0.0008
  16 F= -.17149710E+04 E0= -.17149710E+04  d E =-.171497E+04  mag=    -0.0001
  17 F= -.17149823E+04 E0= -.17149823E+04  d E =-.171498E+04  mag=    -0.0003
  18 F= -.17141764E+04 E0= -.17141722E+04  d E =-.171418E+04  mag=     0.0000
  19 F= -.17149794E+04 E0= -.17149782E+04  d E =-.171498E+04  mag=    -0.0008
  20 F= -.17149812E+04 E0= -.17149806E+04  d E =-.171498E+04  mag=    -0.0004
  21 F= -.17149695E+04 E0= -.17149695E+04  d E =-.171497E+04  mag=    -0.0001
  22 F= -.17149819E+04 E0= -.17149819E+04  d E =-.171498E+04  mag=    -0.0002
   1 F= -.17149828E+04 E0= -.17149827E+04  d E =-.191042E-04  mag=    -0.0001

       N       E                     dE             d eps       ncg     rms          rms(c)
DAV:   1    -0.171498275049E+04   -0.17150E+04   -0.30901E-05   760   0.830E-03    0.143E-02
DAV:   2    -0.171498275091E+04   -0.42437E-06   -0.53520E-06   760   0.582E-03    0.125E-02
DAV:   3    -0.171498275106E+04   -0.15376E-06   -0.20369E-06   736   0.336E-03
   1 F= -.17149828E+04 E0= -.17149827E+04  d E =-.191042E-04  mag=    -0.0001

  free  energy   TOTEN  =     -1714.98275106 eV
  energy  without entropy=    -1714.98273196  energy(sigma->0) =    -1714.98274151
```

It has 2 holes more than the nominal charges would give. It started from PET-MAD's structure, with the bonds round one or two ions bent to hold the extra charge, slightly shaken. In 24 steps F fell by 1.23 eV, E0 ended at −1714.9827 eV, and the largest force ended at 0.146 eV/Å. The cell's moment is 0.00 μB, against 0.00 without the defect. The relaxation and the second sampling of k took 271 min of wall time on 16 CPU cores.

Its atoms are Mn 1 to 4, Br 5 to 53, Sr 54 to 57, Cs 58 to 73, Hg 74 to 75 and Pb 76 to 81. These are the relaxed atoms nearest to the defect, and any others that moved far, with the moments that VASP found in their spheres.

| Atom | From the defect (Å) | Offset x, y, z (Å) | Moved (Å) | Moment (μB) |
|---|---|---|---|---|
| Br53 (the defect's) | 0.00 | 0.00 0.00 0.00 |  | 0.12 |
| Pb78 | 2.91 | −1.77 0.61 2.23 | 0.46 | 0.11 |
| Sr56 | 3.12 | 1.70 2.54 −0.62 | 0.36 | 0.00 |
| Cs72 | 3.40 | 2.13 −2.59 0.55 | 0.44 | 0.00 |
| Br15 | 3.41 | 2.06 0.21 −2.70 | 0.17 | 0.06 |
| Br40 | 3.50 | −0.06 2.88 2.00 | 2.00 | 0.06 |
| Cs62 | 3.53 | −2.21 0.11 −2.75 | 0.14 | 0.00 |
| Br21 | 3.57 | −2.49 −2.42 0.80 | 0.51 | −0.02 |
| Br20 | 3.96 | −3.49 1.85 0.28 | 0.08 | 0.06 |
| Br25 | 4.04 | 0.03 −3.09 −2.61 | 0.07 | −0.01 |
| Br14 | 4.12 | −0.71 3.48 −2.09 | 0.08 | 0.00 |
| Br46 | 4.42 | 3.00 −0.29 3.23 | 0.38 | 0.00 |
| Br50 | 4.57 | −0.75 −1.06 4.38 | 0.17 | 0.07 |
| Hg75 | 4.78 | −2.02 −4.24 −0.91 | 0.11 | −0.01 |
| Br22 | 5.56 | −4.46 −0.57 3.27 | 0.35 | 0.06 |
| Br18 | 5.71 | −2.68 2.38 4.44 | 0.78 | 0.01 |
| Cs69 | 5.85 | 2.25 3.01 4.48 | 0.49 | 0.00 |

VASP's levels round the last filled one were these, in eV.

```
 spin component 1
 k-point     1 :       0.2300    0.2700    0.0000
  band No.  band energies     occupation
    338      -0.3911      1.00000
    339      -0.3334      1.00000
    340      -0.2508      1.00000
    341      -0.2132      1.00000
    342      -0.1440      1.00000
    343      -0.0613      0.99993
    344       0.1234      0.00000
    345       2.0717      0.00000
    346       2.3656      0.00000
    347       3.6626      0.00000
    348       3.7911      0.00000
    349       3.9301      0.00000
 spin component 2
 k-point     1 :       0.2300    0.2700    0.0000
  band No.  band energies     occupation
    338      -0.3294      1.00000
    339      -0.3127      1.00000
    340      -0.2595      1.00000
    341      -0.2341      1.00000
    342      -0.1700      1.00000
    343      -0.0602      0.99990
    344       0.0430      0.00017
    345       2.0490      0.00000
    346       2.3684      0.00000
    347       3.5573      0.00000
    348       3.6652      0.00000
    349       3.7445      0.00000
```

The mean potential at the atoms differs from the perfect cell's so that −0.011 eV is added to each, and the perfect cell's highest filled level, −0.026 eV, is taken away. The shares are from VASP's projections on the atoms.

| Spin | Band | Level (eV) | Filling | Atoms spanned | Largest shares |
|---|---|---|---|---|---|
| up | 343 | −0.05 | 1.00 | 30.7 | Mn1 9%, Mn3 7%, Br31 5% |
| up | 344 | 0.14 | 0.00 | 15.2 | Mn3 18%, Br31 11%, Br37 8% |
| down | 343 | −0.05 | 1.00 | 27.8 | Mn4 8%, Pb81 6%, Pb77 6% |
| down | 344 | 0.06 | 0.00 | 10.5 | Pb78 17%, Br53 16%, Br15 9% |

VASP's potentials at the atoms were these, in eV.

```
       1 -79.1282       2 -79.0790       3 -79.6071       4 -79.0106       5 -68.7678
       6 -69.3970       7 -68.7847       8 -68.5590       9 -69.0806      10 -68.3674
      11 -68.7260      12 -68.6378      13 -68.9239      14 -68.5162      15 -68.7516
      16 -68.5614      17 -68.9767      18 -69.0322      19 -68.9569      20 -68.8391
      21 -69.1764      22 -68.4548      23 -68.9264      24 -68.6660      25 -68.7684
      26 -68.5244      27 -68.6422      28 -68.5695      29 -68.6402      30 -69.3655
      31 -68.8881      32 -68.5661      33 -69.0295      34 -68.5825      35 -68.8116
      36 -68.6509      37 -69.1903      38 -68.5852      39 -68.6286      40 -68.8437
      41 -68.9830      42 -69.0641      43 -68.9000      44 -68.5522      45 -69.3880
      46 -68.6247      47 -68.9176      48 -68.6278      49 -68.7521      50 -68.8419
      51 -68.6222      52 -68.4447      53 -68.9151      54 -43.9582      55 -43.9950
      56 -44.0417      57 -43.9842      58 -54.9021      59 -54.7658      60 -54.9099
      61 -54.8781      62 -54.7733      63 -54.9444      64 -54.7350      65 -54.8632
      66 -54.8783      67 -54.8908      68 -54.9792      69 -54.7765      70 -54.8930
      71 -54.8313      72 -54.6989      73 -54.9194      74 -47.6542      75 -47.6121
      76-102.2498      77-102.5544      78-102.5215      79-102.3218      80-102.6358
      81-102.2554
```

The point-charge model gives +0.127 eV for the images. Beyond 7.99 Å the 21 far atoms' potentials differ from the model's by +0.019 V, with a scatter of 0.072 V. So E_corr = 0.127 − (+1)(0.019) = +0.108 eV.

E_defect − E_perfect = −1714.9827 − (−1702.6288) = −12.354 eV.

With the second sampling of k the same atoms gave this.

```
   1 F= -.17149566E+04 E0= -.17149565E+04  d E =-.430858E-04  mag=     0.0000
```

There the difference is −1714.9565 − (−1702.6527) = −12.304 eV. The error bar is √(0.050² + 0.072² + 0.007²), which is rounded to 0.09 eV.

Against the pure elements, with E_F = 0, E_f = −12.354 + (0.108) − (−13.062) + (+1)(0.128) = 0.94 ± 0.09 eV. It becomes 0.94 − (−0.11) = 1.05 eV when Br-rich and 0.94 − (−0.79) = 1.74 eV when Br-poor.

##### Charge 0, started as an atom caged in void 3

VASP printed this energy after each step of the relaxation, in eV, and then these last iterations.

```
   1 F= -.17121566E+04 E0= -.17121566E+04  d E =-.928201E-16  mag=     0.9994
   1 F= -.17135180E+04 E0= -.17135180E+04  d E =-.171352E+04  mag=     0.9999
   2 F= -.17141106E+04 E0= -.17141106E+04  d E =-.171411E+04  mag=     0.9999
   3 F= -.17144616E+04 E0= -.17144616E+04  d E =-.171446E+04  mag=     1.0000
   4 F= -.17145334E+04 E0= -.17145334E+04  d E =-.171453E+04  mag=     1.0000
   5 F= -.17145773E+04 E0= -.17145773E+04  d E =-.171458E+04  mag=     1.0000
   6 F= -.17146049E+04 E0= -.17146049E+04  d E =-.171460E+04  mag=     0.9999
   7 F= -.17146284E+04 E0= -.17146284E+04  d E =-.171463E+04  mag=     1.0001
   8 F= -.17146604E+04 E0= -.17146604E+04  d E =-.171466E+04  mag=     1.0001
   9 F= -.17146889E+04 E0= -.17146889E+04  d E =-.171469E+04  mag=     0.9999
  10 F= -.17147044E+04 E0= -.17147044E+04  d E =-.171470E+04  mag=     1.0001
  11 F= -.17147194E+04 E0= -.17147194E+04  d E =-.171472E+04  mag=     1.0000
  12 F= -.17147357E+04 E0= -.17147357E+04  d E =-.171474E+04  mag=     1.0000
  13 F= -.17147488E+04 E0= -.17147488E+04  d E =-.171475E+04  mag=     1.0000
  14 F= -.17147676E+04 E0= -.17147676E+04  d E =-.171477E+04  mag=     1.0000
  15 F= -.17147880E+04 E0= -.17147880E+04  d E =-.171479E+04  mag=     1.0000
  16 F= -.17147956E+04 E0= -.17147956E+04  d E =-.171480E+04  mag=     1.0000
  17 F= -.17148125E+04 E0= -.17148125E+04  d E =-.171481E+04  mag=     1.0000
  18 F= -.17148250E+04 E0= -.17148250E+04  d E =-.171483E+04  mag=     1.0000
  19 F= -.17148389E+04 E0= -.17148389E+04  d E =-.171484E+04  mag=     1.0001
  20 F= -.17148407E+04 E0= -.17148407E+04  d E =-.171484E+04  mag=     1.0000
  21 F= -.17148615E+04 E0= -.17148615E+04  d E =-.171486E+04  mag=     1.0000
  22 F= -.17148778E+04 E0= -.17148778E+04  d E =-.171488E+04  mag=     1.0000
  23 F= -.17148623E+04 E0= -.17148623E+04  d E =-.171486E+04  mag=     1.0000
  24 F= -.17148973E+04 E0= -.17148973E+04  d E =-.171490E+04  mag=     1.0000
  25 F= -.17149042E+04 E0= -.17149042E+04  d E =-.171490E+04  mag=     1.0000
  26 F= -.17149131E+04 E0= -.17149131E+04  d E =-.171491E+04  mag=     1.0000
  27 F= -.17149194E+04 E0= -.17149194E+04  d E =-.171492E+04  mag=     1.0000
  28 F= -.17149235E+04 E0= -.17149235E+04  d E =-.171492E+04  mag=     1.0000
  29 F= -.17149307E+04 E0= -.17149307E+04  d E =-.171493E+04  mag=     1.0000
  30 F= -.17149412E+04 E0= -.17149412E+04  d E =-.171494E+04  mag=     1.0000
  31 F= -.17149475E+04 E0= -.17149475E+04  d E =-.171495E+04  mag=     1.0000
  32 F= -.17149628E+04 E0= -.17149628E+04  d E =-.171496E+04  mag=     1.0000
  33 F= -.17149703E+04 E0= -.17149703E+04  d E =-.171497E+04  mag=     1.0000
  34 F= -.17149762E+04 E0= -.17149762E+04  d E =-.171498E+04  mag=     1.0000
  35 F= -.17149810E+04 E0= -.17149810E+04  d E =-.171498E+04  mag=     1.0000
  36 F= -.17149825E+04 E0= -.17149825E+04  d E =-.171498E+04  mag=     1.0000
  37 F= -.17149843E+04 E0= -.17149843E+04  d E =-.171498E+04  mag=     1.0000
   1 F= -.17149852E+04 E0= -.17149852E+04  d E =-.787018E-08  mag=     1.0000

       N       E                     dE             d eps       ncg     rms          rms(c)
...
DAV:   4    -0.171498304389E+04    0.67350E-01   -0.29168E-01  1544   0.101E+00    0.708E-01
DAV:   5    -0.171498691789E+04   -0.38740E-02   -0.69529E-02  1844   0.479E-01    0.624E-01
DAV:   6    -0.171498672940E+04    0.18850E-03   -0.49798E-03  1524   0.151E-01    0.398E-01
DAV:   7    -0.171498578714E+04    0.94226E-03   -0.20597E-03  1460   0.116E-01    0.278E-01
DAV:   8    -0.171498522664E+04    0.56050E-03   -0.19348E-03  1448   0.103E-01    0.944E-02
DAV:   9    -0.171498518050E+04    0.46144E-04   -0.11082E-03  1456   0.645E-02
   1 F= -.17149852E+04 E0= -.17149852E+04  d E =-.787018E-08  mag=     1.0000

  free  energy   TOTEN  =     -1714.98518050 eV
  energy  without entropy=    -1714.98518049  energy(sigma->0) =    -1714.98518049
```

It has 1 hole more than the nominal charges would give. It started from the perfect crystal's positions, slightly shaken. In 39 steps F fell by 2.83 eV, E0 ended at −1714.9852 eV, and the largest force ended at 0.056 eV/Å. The cell's moment is 1.00 μB, against 0.00 without the defect. The relaxation and the second sampling of k took 142 min of wall time on 16 CPU cores.

Its atoms are Mn 1 to 4, Br 5 to 53, Sr 54 to 57, Cs 58 to 73, Hg 74 to 75 and Pb 76 to 81. These are the relaxed atoms nearest to the defect, and any others that moved far, with the moments that VASP found in their spheres.

| Atom | From the defect (Å) | Offset x, y, z (Å) | Moved (Å) | Moment (μB) |
|---|---|---|---|---|
| Br53 (the defect's) | 0.00 | 0.00 0.00 0.00 |  | 0.03 |
| Pb81 | 2.93 | 1.84 2.27 −0.25 | 0.43 | 0.02 |
| Sr57 | 3.05 | −1.63 0.31 2.56 | 0.37 | 0.00 |
| Cs72 | 3.37 | −2.08 −0.30 −2.63 | 0.42 | 0.00 |
| Cs58 | 3.50 | 2.23 −2.48 1.06 | 0.11 | 0.00 |
| Br46 | 3.51 | 0.10 2.87 2.01 | 2.00 | 0.02 |
| Br27 | 3.52 | −2.13 −2.51 1.26 | 0.36 | 0.03 |
| Br45 | 3.60 | 2.53 −0.03 −2.56 | 0.48 | 0.03 |
| Br7 | 4.01 | 0.00 −3.48 −2.00 | 0.10 | 0.01 |
| Br26 | 4.05 | 3.58 0.89 1.67 | 0.05 | 0.01 |
| Br8 | 4.13 | 0.77 −0.71 3.99 | 0.09 | 0.00 |
| Br40 | 4.46 | −2.98 3.00 −1.43 | 0.31 | 0.00 |
| Br44 | 4.69 | 0.79 3.83 −2.59 | 0.09 | 0.01 |
| Hg74 | 4.75 | 2.03 −2.29 −3.63 | 0.19 | 0.01 |
| Br42 | 5.73 | 2.72 5.00 0.71 | 0.76 | 0.03 |
| Br48 | 5.81 | −2.07 2.59 4.77 | 0.36 | 0.03 |
| Cs69 | 5.84 | −2.17 5.27 1.27 | 0.50 | 0.00 |

VASP's levels round the last filled one were these, in eV.

```
 spin component 1
 k-point     1 :       0.2300    0.2700    0.0000
  band No.  band energies     occupation
    339      -0.3007      1.00000
    340      -0.2817      1.00000
    341      -0.2179      1.00000
    342      -0.0941      1.00000
    343      -0.0472      1.00000
    344      -0.0054      1.00000
    345       2.0322      0.00000
    346       2.3353      0.00000
    347       3.5463      0.00000
    348       3.6182      0.00000
    349       3.6737      0.00000
    350       3.7374      0.00000
 spin component 2
 k-point     1 :       0.2300    0.2700    0.0000
  band No.  band energies     occupation
    338      -0.3057      1.00000
    339      -0.2544      1.00000
    340      -0.2349      1.00000
    341      -0.1868      1.00000
    342      -0.0765      1.00000
    343      -0.0192      1.00000
    344       0.1452      0.00000
    345       2.0540      0.00000
    346       2.3301      0.00000
    347       3.6998      0.00000
    348       3.7774      0.00000
    349       3.9507      0.00000
```

The mean potential at the atoms differs from the perfect cell's so that −0.032 eV is added to each, and the perfect cell's highest filled level, −0.026 eV, is taken away. The shares are from VASP's projections on the atoms.

| Spin | Band | Level (eV) | Filling | Atoms spanned | Largest shares |
|---|---|---|---|---|---|
| up | 344 | −0.01 | 1.00 | 31.3 | Mn3 9%, Br35 5%, Br41 5% |
| up | 345 | 2.03 | 0.00 | 6.2 | Hg75 37%, Br21 8%, Br30 8% |
| down | 343 | −0.03 | 1.00 | 19.9 | Br53 11%, Pb81 10%, Br27 8% |
| down | 344 | 0.14 | 0.00 | 11.9 | Mn4 21%, Br49 13%, Br43 9% |

E_defect − E_perfect = −1714.9852 − (−1702.6288) = −12.356 eV.

With the second sampling of k the same atoms gave this.

```
   1 F= -.17149965E+04 E0= -.17149965E+04  d E =-.552195E-09  mag=     1.0000
```

There the difference is −1714.9965 − (−1702.6527) = −12.344 eV. The error bar is √(0.013² + 0.002²), which is rounded to 0.01 eV.

Against the pure elements, with E_F = 0, E_f = −12.356 − (−13.062) = 0.71 ± 0.01 eV. It becomes 0.71 − (−0.11) = 0.82 eV when Br-rich and 0.71 − (−0.79) = 1.50 eV when Br-poor.

##### Charge 0, another start

VASP printed this energy after each step of the relaxation, in eV, and then these last iterations.

```
   1 F= -.17143410E+04 E0= -.17143367E+04  d E =-.854641E-02  mag=    -1.0003
   1 F= -.17148351E+04 E0= -.17148349E+04  d E =-.171484E+04  mag=    -1.0000
   2 F= -.17149041E+04 E0= -.17149041E+04  d E =-.171490E+04  mag=    -0.9998
   3 F= -.17149440E+04 E0= -.17149440E+04  d E =-.171494E+04  mag=    -0.9999
   4 F= -.17149682E+04 E0= -.17149682E+04  d E =-.171497E+04  mag=    -1.0001
   5 F= -.17149791E+04 E0= -.17149791E+04  d E =-.171498E+04  mag=    -1.0002
   6 F= -.17149834E+04 E0= -.17149834E+04  d E =-.171498E+04  mag=    -0.9999
   7 F= -.17149860E+04 E0= -.17149860E+04  d E =-.171499E+04  mag=    -1.0000
   8 F= -.17149875E+04 E0= -.17149875E+04  d E =-.171499E+04  mag=    -1.0000
   1 F= -.17149889E+04 E0= -.17149889E+04  d E =-.552630E-07  mag=    -1.0000
   1 F= -.17149904E+04 E0= -.17149904E+04  d E =-.404144E-07  mag=    -1.0000
   1 F= -.17147629E+04 E0= -.17147629E+04  d E =-.988124E-13  mag=    -0.9994
   1 F= -.17149899E+04 E0= -.17149899E+04  d E =-.111454E-07  mag=    -0.9957

       N       E                     dE             d eps       ncg     rms          rms(c)
...
DAV:  19    -0.171498986728E+04    0.71221E-02   -0.33028E-02  1830   0.498E-01    0.521E-01
DAV:  20    -0.171499056987E+04   -0.70259E-03   -0.29116E-02  1815   0.326E-01    0.593E-01
DAV:  21    -0.171499028422E+04    0.28565E-03   -0.43753E-03  1695   0.125E-01    0.573E-01
DAV:  22    -0.171499011691E+04    0.16731E-03   -0.79745E-04  1305   0.580E-02    0.462E-01
DAV:  23    -0.171498990595E+04    0.21095E-03   -0.14124E-03  1425   0.678E-02    0.287E-01
DAV:  24    -0.171498988183E+04    0.24122E-04   -0.29512E-04   900   0.381E-02
   1 F= -.17149899E+04 E0= -.17149899E+04  d E =-.111454E-07  mag=    -0.9957

  free  energy   TOTEN  =     -1714.98988183 eV
  energy  without entropy=    -1714.98988182  energy(sigma->0) =    -1714.98988183
```

It started from PET-MAD's structure, with the bonds round one or two ions bent to hold the extra charge, slightly shaken. In 13 steps F fell by 0.65 eV, E0 ended at −1714.9899 eV, and the largest force ended at 0.045 eV/Å. The cell's moment is −1.00 μB, against 0.00 without the defect. The relaxation and the second sampling of k took 42 min of wall time on 60 CPU cores.

Its atoms are Mn 1 to 4, Br 5 to 53, Sr 54 to 57, Cs 58 to 73, Hg 74 to 75 and Pb 76 to 81. These are the relaxed atoms nearest to the defect, and any others that moved far, with the moments that VASP found in their spheres.

| Atom | From the defect (Å) | Offset x, y, z (Å) | Moved (Å) | Moment (μB) |
|---|---|---|---|---|
| Br53 (the defect's) | 0.00 | 0.00 0.00 0.00 |  | −0.03 |
| Pb78 | 2.94 | −1.84 0.56 2.23 | 0.44 | −0.02 |
| Sr56 | 3.05 | 1.62 2.52 −0.58 | 0.37 | 0.00 |
| Cs72 | 3.37 | 2.09 −2.55 0.66 | 0.44 | 0.00 |
| Br40 | 3.51 | −0.08 2.87 2.01 | 1.96 | −0.02 |
| Cs62 | 3.51 | −2.26 0.17 −2.68 | 0.13 | 0.00 |
| Br15 | 3.53 | 2.12 0.34 −2.79 | 0.38 | −0.03 |
| Br21 | 3.61 | −2.56 −2.39 0.87 | 0.51 | −0.02 |
| Br25 | 3.96 | −0.02 −3.03 −2.54 | 0.12 | −0.01 |
| Br20 | 4.08 | −3.59 1.90 0.28 | 0.06 | −0.01 |
| Br14 | 4.14 | −0.78 3.52 −2.03 | 0.08 | 0.00 |
| Br46 | 4.53 | 3.01 −0.32 3.36 | 0.25 | 0.00 |
| Br50 | 4.69 | −0.78 −1.09 4.50 | 0.09 | −0.01 |
| Hg75 | 4.73 | −2.05 −4.18 −0.87 | 0.17 | −0.01 |
| Br18 | 5.75 | −2.70 2.42 4.46 | 0.72 | −0.04 |
| Br36 | 5.80 | 2.07 5.37 0.77 | 0.36 | −0.02 |
| Cs69 | 5.85 | 2.18 3.00 4.53 | 0.49 | 0.00 |

VASP's levels round the last filled one were these, in eV.

```
 spin component 1
 k-point     1 :       0.2300    0.2700    0.0000
  band No.  band energies     occupation
    338      -0.3283      1.00000
    339      -0.2790      1.00000
    340      -0.2212      1.00000
    341      -0.1306      1.00000
    342      -0.0769      1.00000
    343      -0.0048      1.00000
    344       0.1440      0.00000
    345       2.0578      0.00000
    346       2.3300      0.00000
    347       3.6727      0.00000
    348       3.7763      0.00000
    349       3.9482      0.00000
 spin component 2
 k-point     1 :       0.2300    0.2700    0.0000
  band No.  band energies     occupation
    339      -0.2842      1.00000
    340      -0.2442      1.00000
    341      -0.2056      1.00000
    342      -0.1565      1.00000
    343      -0.0553      1.00000
    344      -0.0236      1.00000
    345       2.0343      0.00000
    346       2.3317      0.00000
    347       3.5704      0.00000
    348       3.6692      0.00000
    349       3.7391      0.00000
    350       3.8089      0.00000
```

The mean potential at the atoms differs from the perfect cell's so that −0.032 eV is added to each, and the perfect cell's highest filled level, −0.026 eV, is taken away. The shares are from VASP's projections on the atoms.

| Spin | Band | Level (eV) | Filling | Atoms spanned | Largest shares |
|---|---|---|---|---|---|
| up | 343 | −0.01 | 1.00 | 20.7 | Br53 11%, Pb78 10%, Br15 7% |
| up | 344 | 0.14 | 0.00 | 14.3 | Mn3 19%, Br31 11%, Br37 8% |
| down | 344 | −0.03 | 1.00 | 12.3 | Br53 16%, Pb78 13%, Br15 11% |
| down | 345 | 2.03 | 0.00 | 6.3 | Hg74 37%, Br6 8%, Br45 8% |

The orbital that holds the hole, or part of it, spans 14.3 atoms and lies near the valence band's edge, so the hole has gone to the band. Another start for this charge left no carrier in a band, and that one counts as the defect's own state. Its cell's energy is 0.00 eV higher than this, so in this functional it is only metastable.

##### Charge 0, another start, started as an atom caged in void 1

VASP printed this energy after each step of the relaxation, in eV, and then these last iterations.

```
   1 F= -.17123123E+04 E0= -.17123123E+04  d E =-.574369E-12  mag=     1.0001
   1 F= -.17136549E+04 E0= -.17136549E+04  d E =-.171365E+04  mag=     0.9960
   2 F= -.17141984E+04 E0= -.17141984E+04  d E =-.171420E+04  mag=     0.9992
   3 F= -.17144462E+04 E0= -.17144462E+04  d E =-.171445E+04  mag=     1.0005
   4 F= -.17145299E+04 E0= -.17145299E+04  d E =-.171453E+04  mag=     1.0007
   5 F= -.17145813E+04 E0= -.17145813E+04  d E =-.171458E+04  mag=     0.9999
   6 F= -.17146017E+04 E0= -.17146017E+04  d E =-.171460E+04  mag=     0.9999
   7 F= -.17146278E+04 E0= -.17146278E+04  d E =-.171463E+04  mag=     0.9984
   8 F= -.17146731E+04 E0= -.17146731E+04  d E =-.171467E+04  mag=     1.0015
   9 F= -.17147046E+04 E0= -.17147046E+04  d E =-.171470E+04  mag=     0.9997
  10 F= -.17147515E+04 E0= -.17147515E+04  d E =-.171475E+04  mag=     1.0000
  11 F= -.17148018E+04 E0= -.17148018E+04  d E =-.171480E+04  mag=     1.0010
  12 F= -.17148490E+04 E0= -.17148490E+04  d E =-.171485E+04  mag=     0.9999
  13 F= -.17148782E+04 E0= -.17148782E+04  d E =-.171488E+04  mag=     1.0005
  14 F= -.17149014E+04 E0= -.17149014E+04  d E =-.171490E+04  mag=     1.0027
  15 F= -.17149186E+04 E0= -.17149186E+04  d E =-.171492E+04  mag=     0.9996
  16 F= -.17149283E+04 E0= -.17149283E+04  d E =-.171493E+04  mag=     0.9997
  17 F= -.17149274E+04 E0= -.17149274E+04  d E =-.171493E+04  mag=     0.9998
  18 F= -.17149374E+04 E0= -.17149374E+04  d E =-.171494E+04  mag=     0.9997
  19 F= -.17149386E+04 E0= -.17149386E+04  d E =-.171494E+04  mag=     1.0009
  20 F= -.17149396E+04 E0= -.17149396E+04  d E =-.171494E+04  mag=     0.9997
   1 F= -.17149406E+04 E0= -.17149406E+04  d E =-.335871E-31  mag=     1.0000

       N       E                     dE             d eps       ncg     rms          rms(c)
...
DAV:   5    -0.171494551527E+04   -0.95634E-02   -0.12079E-01  1816   0.653E-01    0.810E-01
DAV:   6    -0.171494503294E+04    0.48233E-03   -0.14210E-02  1608   0.266E-01    0.399E-01
DAV:   7    -0.171494149730E+04    0.35356E-02   -0.11024E-02  1536   0.234E-01    0.250E-01
DAV:   8    -0.171494081083E+04    0.68646E-03   -0.44202E-03  1656   0.144E-01    0.994E-02
DAV:   9    -0.171494063043E+04    0.18040E-03   -0.17114E-03  1496   0.746E-02    0.988E-02
DAV:  10    -0.171494055721E+04    0.73221E-04   -0.29853E-04   936   0.380E-02
   1 F= -.17149406E+04 E0= -.17149406E+04  d E =-.335871E-31  mag=     1.0000

  free  energy   TOTEN  =     -1714.94055721 eV
  energy  without entropy=    -1714.94055721  energy(sigma->0) =    -1714.94055721
```

It has 1 hole more than the nominal charges would give. It started from the perfect crystal's positions, slightly shaken. In 22 steps F fell by 2.63 eV, E0 ended at −1714.9406 eV, and the largest force ended at 0.040 eV/Å. The cell's moment is 1.00 μB, against 0.00 without the defect. The relaxation and the second sampling of k took 132 min of wall time on 16 CPU cores.

Its atoms are Mn 1 to 4, Br 5 to 53, Sr 54 to 57, Cs 58 to 73, Hg 74 to 75 and Pb 76 to 81. These are the relaxed atoms nearest to the defect, and any others that moved far, with the moments that VASP found in their spheres.

| Atom | From the defect (Å) | Offset x, y, z (Å) | Moved (Å) | Moment (μB) |
|---|---|---|---|---|
| Br53 (the defect's) | 0.00 | 0.00 0.00 0.00 |  | 0.34 |
| Br27 | 2.90 | 1.98 −1.96 0.80 | 0.34 | 0.31 |
| Sr57 | 3.01 | 1.62 0.90 2.37 | 0.25 | 0.00 |
| Cs66 | 3.42 | −2.60 −2.16 0.50 | 0.41 | 0.00 |
| Br50 | 3.44 | −0.56 2.97 1.65 | 1.63 | 0.04 |
| Cs72 | 3.51 | 1.91 0.54 −2.90 | 0.29 | 0.00 |
| Br21 | 3.63 | −2.40 0.43 −2.69 | 0.13 | 0.02 |
| Pb78 | 3.79 | −2.19 2.97 −0.83 | 0.20 | 0.00 |
| Br11 | 3.84 | −0.18 −2.96 −2.45 | 0.10 | 0.01 |
| Br46 | 3.89 | 3.22 2.16 0.20 | 0.15 | 0.00 |
| Br40 | 4.32 | 0.34 3.74 −2.14 | 0.06 | 0.00 |
| Mn1 | 4.52 | 1.73 −4.05 −1.00 | 0.07 | 4.57 |
| Br28 | 4.59 | 0.38 −0.77 4.51 | 0.03 | 0.00 |
| Br32 | 4.71 | −3.40 0.03 3.26 | 0.33 | 0.00 |
| Br48 | 5.71 | 2.00 3.09 4.36 | 0.43 | −0.01 |
| Cs71 | 6.08 | −2.39 3.29 4.51 | 0.39 | 0.00 |
| Br18 | 6.27 | −2.77 5.63 0.19 | 0.80 | 0.00 |

These pairs are much closer than any of their kind in the perfect crystal: Br–Br at 2.90 Å.

VASP's levels round the last filled one were these, in eV.

```
 spin component 1
 k-point     1 :       0.2300    0.2700    0.0000
  band No.  band energies     occupation
    339      -0.3184      1.00000
    340      -0.2454      1.00000
    341      -0.1797      1.00000
    342      -0.1129      1.00000
    343      -0.0857      1.00000
    344       0.0429      1.00000
    345       2.0576      0.00000
    346       2.2731      0.00000
    347       3.6904      0.00000
    348       3.7942      0.00000
    349       3.9439      0.00000
    350       4.0418      0.00000
 spin component 2
 k-point     1 :       0.2300    0.2700    0.0000
  band No.  band energies     occupation
    338      -0.2869      1.00000
    339      -0.2585      1.00000
    340      -0.2310      1.00000
    341      -0.1622      1.00000
    342      -0.0386      1.00000
    343       0.0379      1.00000
    344       0.6911      0.00000
    345       2.0656      0.00000
    346       2.2774      0.00000
    347       3.6963      0.00000
    348       3.8048      0.00000
    349       3.9594      0.00000
```

The mean potential at the atoms differs from the perfect cell's so that −0.055 eV is added to each, and the perfect cell's highest filled level, −0.026 eV, is taken away. The shares are from VASP's projections on the atoms.

| Spin | Band | Level (eV) | Filling | Atoms spanned | Largest shares |
|---|---|---|---|---|---|
| up | 344 | 0.01 | 1.00 | 33.6 | Mn1 8%, Br17 6%, Mn3 5% |
| up | 345 | 2.03 | 0.00 | 7.9 | Hg74 31%, Hg75 10%, Br45 7% |
| down | 343 | 0.01 | 1.00 | 28.2 | Mn4 10%, Br29 7%, Br47 5% |
| down | 344 | 0.66 | 0.00 | 3 | Br53 43%, Br27 38%, Br50 6% |

E_defect − E_perfect = −1714.9406 − (−1702.6288) = −12.312 eV.

With the second sampling of k the same atoms gave this.

```
   1 F= -.17149590E+04 E0= -.17149590E+04  d E =-.223224E-12  mag=     1.0000
```

There the difference is −1714.9590 − (−1702.6527) = −12.306 eV. The error bar is √(0.005² + 0.001²), which is rounded to 0.01 eV.

Against the pure elements, with E_F = 0, E_f = −12.312 − (−13.062) = 0.75 ± 0.01 eV. It becomes 0.75 − (−0.11) = 0.86 eV when Br-rich and 0.75 − (−0.79) = 1.54 eV when Br-poor. The first start shown for this charge has a formation energy lower by 0.045 eV, and that one counts.

Another start, started as an atom caged in void 4, ended at nearly the same energy, in 137 min of wall time on 16 CPU cores.

```
1 F= -.17149294E+04 E0= -.17149294E+04  d E =-.125599E-22  mag=    -1.0000
```

Another start, started as an atom caged in void 2, ended at nearly the same energy, in 312 min of wall time on 16 CPU cores.

```
1 F= -.17149231E+04 E0= -.17149231E+04  d E =-.417231E-63  mag=     1.0000
```

##### Charge −1

VASP printed this energy after each step of the relaxation, in eV, and then these last iterations.

```
   1 F= -.17145077E+04 E0= -.17145077E+04  d E =-.197533E-36  mag=    -0.0000
   1 F= -.17147681E+04 E0= -.17147681E+04  d E =-.171477E+04  mag=    -0.0000
   2 F= -.17148255E+04 E0= -.17148255E+04  d E =-.171483E+04  mag=     0.0000
   3 F= -.17148439E+04 E0= -.17148439E+04  d E =-.171484E+04  mag=     0.0000
   4 F= -.17148536E+04 E0= -.17148536E+04  d E =-.171485E+04  mag=     0.0000
   5 F= -.17148562E+04 E0= -.17148562E+04  d E =-.171486E+04  mag=     0.0000
   6 F= -.17148572E+04 E0= -.17148572E+04  d E =-.171486E+04  mag=     0.0000
   7 F= -.17148590E+04 E0= -.17148590E+04  d E =-.171486E+04  mag=     0.0000
   8 F= -.17148587E+04 E0= -.17148587E+04  d E =-.171486E+04  mag=     0.0000
   9 F= -.17148608E+04 E0= -.17148608E+04  d E =-.171486E+04  mag=     0.0000
  10 F= -.17148626E+04 E0= -.17148626E+04  d E =-.171486E+04  mag=     0.0000
  11 F= -.17148633E+04 E0= -.17148633E+04  d E =-.171486E+04  mag=     0.0000
  12 F= -.17148625E+04 E0= -.17148625E+04  d E =-.171486E+04  mag=     0.0000
   1 F= -.17148637E+04 E0= -.17148637E+04  d E =-.112154E-12  mag=     0.0000
   1 F= -.17147265E+04 E0= -.17147265E+04  d E =-.990014E-16  mag=    -0.0000
   1 F= -.17148636E+04 E0= -.17148636E+04  d E =-.298242E-15  mag=     0.0000

       N       E                     dE             d eps       ncg     rms          rms(c)
...
DAV:  12    -0.171487638548E+04    0.33925E-02   -0.45063E-02  1665   0.380E-01    0.101E+00
DAV:  13    -0.171486988766E+04    0.64978E-02   -0.93437E-03  1800   0.210E-01    0.101E+00
DAV:  14    -0.171486358369E+04    0.63040E-02   -0.19199E-02  1635   0.369E-01    0.340E-01
DAV:  15    -0.171486342919E+04    0.15451E-03   -0.16813E-02  1875   0.221E-01    0.242E-01
DAV:  16    -0.171486365296E+04   -0.22377E-03   -0.46735E-03  1470   0.106E-01    0.164E-01
DAV:  17    -0.171486363131E+04    0.21647E-04   -0.67028E-04  1200   0.690E-02
   1 F= -.17148636E+04 E0= -.17148636E+04  d E =-.298242E-15  mag=     0.0000

  free  energy   TOTEN  =     -1714.86363131 eV
  energy  without entropy=    -1714.86363131  energy(sigma->0) =    -1714.86363131
```

At this charge every ion could keep its nominal one. It started from PET-MAD's structure, slightly shaken. In 16 steps F fell by 0.36 eV, E0 ended at −1714.8636 eV, and the largest force ended at 0.020 eV/Å. The cell's moment is 0.00 μB, against 0.00 without the defect. The relaxation and the second sampling of k took 53 min of wall time on 60 CPU cores.

Its atoms are Mn 1 to 4, Br 5 to 53, Sr 54 to 57, Cs 58 to 73, Hg 74 to 75 and Pb 76 to 81. These are the relaxed atoms nearest to the defect, and any others that moved far, with the moments that VASP found in their spheres.

| Atom | From the defect (Å) | Offset x, y, z (Å) | Moved (Å) | Moment (μB) |
|---|---|---|---|---|
| Br53 (the defect's) | 0.00 | 0.00 0.00 0.00 |  | 0.00 |
| Pb78 | 2.96 | −1.87 0.52 2.23 | 0.44 | 0.00 |
| Sr56 | 3.03 | 1.59 2.52 −0.57 | 0.36 | 0.00 |
| Cs72 | 3.35 | 2.05 −2.56 0.70 | 0.43 | 0.00 |
| Br40 | 3.49 | −0.10 2.83 2.04 | 1.93 | 0.00 |
| Cs62 | 3.49 | −2.28 0.13 −2.64 | 0.10 | 0.00 |
| Br15 | 3.53 | 2.10 0.36 −2.81 | 0.42 | −0.02 |
| Br21 | 3.56 | −2.58 −2.30 0.86 | 0.44 | 0.00 |
| Br25 | 3.93 | −0.06 −3.03 −2.51 | 0.13 | −0.01 |
| Br20 | 4.10 | −3.62 1.92 0.29 | 0.05 | 0.00 |
| Br14 | 4.11 | −0.84 3.49 −2.02 | 0.07 | 0.00 |
| Br46 | 4.56 | 3.00 −0.34 3.42 | 0.22 | 0.00 |
| Br50 | 4.73 | −0.80 −1.11 4.53 | 0.09 | 0.00 |
| Br44 | 4.79 | 4.38 1.91 0.34 | 0.07 | 0.00 |
| Br36 | 5.74 | 2.02 5.33 0.70 | 0.38 | 0.02 |
| Br18 | 5.76 | −2.74 2.39 4.47 | 0.72 | 0.00 |
| Cs69 | 5.85 | 2.13 2.98 4.55 | 0.48 | 0.00 |

VASP's levels round the last filled one were these, in eV.

```
 spin component 1
 k-point     1 :       0.2300    0.2700    0.0000
  band No.  band energies     occupation
    339      -0.2219      1.00000
    340      -0.2039      1.00000
    341      -0.1060      1.00000
    342      -0.0661      1.00000
    343       0.0169      1.00000
    344       0.1163      1.00000
    345       2.0340      0.00000
    346       2.3429      0.00000
    347       3.6846      0.00000
    348       3.7753      0.00000
    349       3.9707      0.00000
    350       4.0350      0.00000
 spin component 2
 k-point     1 :       0.2300    0.2700    0.0000
  band No.  band energies     occupation
    339      -0.2242      1.00000
    340      -0.1967      1.00000
    341      -0.1301      1.00000
    342      -0.0823      1.00000
    343      -0.0288      1.00000
    344       0.0474      1.00000
    345       2.0287      0.00000
    346       2.3520      0.00000
    347       3.6938      0.00000
    348       3.7905      0.00000
    349       3.9648      0.00000
    350       4.0347      0.00000
```

The mean potential at the atoms differs from the perfect cell's so that −0.065 eV is added to each, and the perfect cell's highest filled level, −0.026 eV, is taken away. The shares are from VASP's projections on the atoms.

| Spin | Band | Level (eV) | Filling | Atoms spanned | Largest shares |
|---|---|---|---|---|---|
| up | 344 | 0.08 | 1.00 | 18.3 | Mn3 14%, Br31 10%, Br37 7% |
| up | 345 | 1.99 | 0.00 | 6.1 | Hg74 38%, Br45 7%, Br6 7% |
| down | 344 | 0.01 | 1.00 | 11.1 | Br53 20%, Br15 13%, Pb78 13% |
| down | 345 | 1.99 | 0.00 | 6.1 | Hg74 37%, Br6 7%, Br45 7% |

VASP's potentials at the atoms were these, in eV.

```
       1 -79.0346       2 -78.9806       3 -78.8809       4 -79.0238       5 -68.8160
       6 -69.3271       7 -68.8429       8 -68.6103       9 -69.0894      10 -68.3555
      11 -68.7658      12 -68.6932      13 -68.9436      14 -68.5261      15 -68.3742
      16 -68.5920      17 -68.8988      18 -68.6732      19 -68.7553      20 -68.4734
      21 -69.0717      22 -68.0004      23 -68.9120      24 -68.6232      25 -68.7228
      26 -68.5746      27 -68.7322      28 -68.6022      29 -68.7089      30 -69.3218
      31 -68.5265      32 -68.5757      33 -68.9362      34 -68.6049      35 -68.7901
      36 -68.3787      37 -68.7875      38 -68.6239      39 -68.6975      40 -68.3202
      41 -68.9067      42 -69.1204      43 -68.9542      44 -68.5832      45 -69.3516
      46 -68.6558      47 -68.9258      48 -68.7261      49 -68.8294      50 -68.3995
      51 -68.6006      52 -68.4539      53 -68.1875      54 -43.9255      55 -43.8666
      56 -43.8352      57 -43.9397      58 -55.0565      59 -54.8218      60 -54.9818
      61 -54.9415      62 -54.8253      63 -55.0753      64 -54.8022      65 -54.9231
      66 -54.9280      67 -54.9815      68 -55.1099      69 -54.8642      70 -54.9682
      71 -54.9113      72 -54.7555      73 -55.0478      74 -47.6113      75 -47.5261
      76-102.2533      77-102.5150      78-101.9534      79-102.2636      80-102.4143
      81-102.2712
```

The point-charge model gives +0.127 eV for the images. Beyond 7.99 Å the 21 far atoms' potentials differ from the model's by −0.062 V, with a scatter of 0.059 V. So E_corr = 0.127 − (−1)(−0.062) = +0.066 eV.

E_defect − E_perfect = −1714.8636 − (−1702.6288) = −12.235 eV.

With the second sampling of k the same atoms gave this.

```
   1 F= -.17148877E+04 E0= -.17148877E+04  d E =-.158011E-18  mag=    -0.0000
```

There the difference is −1714.8877 − (−1702.6527) = −12.235 eV. The error bar is √(0.000² + 0.059² + 0.002²), which is rounded to 0.06 eV.

Against the pure elements, with E_F = 0, E_f = −12.235 + (0.066) − (−13.062) + (−1)(0.128) = 0.76 ± 0.06 eV. It becomes 0.76 − (−0.11) = 0.87 eV when Br-rich and 0.76 − (−0.79) = 1.56 eV when Br-poor.

##### Its transition levels

Its lowest states cross where E_F = (0.76 − (0.71))/1 = 0.06 eV, from 0 to −1.

### Self-trapping

A carrier can trap itself in the perfect crystal, if the ions' relaxation pays for its confinement. To test that, it's added to the perfect supercell and started on one ion of the kind that makes up its band's edge, which needn't be the best site.

#### An added hole

VASP printed this energy after each step of the relaxation, in eV, and then these last iterations.

```
   1 F= -.17020521E+04 E0= -.17020521E+04  d E =-.422226E-05  mag=     0.9999
   1 F= -.17025214E+04 E0= -.17025214E+04  d E =-.170252E+04  mag=     1.0000
   2 F= -.17025812E+04 E0= -.17025812E+04  d E =-.170258E+04  mag=     0.9999
   3 F= -.17026014E+04 E0= -.17026014E+04  d E =-.170260E+04  mag=     0.9999
   4 F= -.17026085E+04 E0= -.17026085E+04  d E =-.170261E+04  mag=     0.9999
   5 F= -.17026068E+04 E0= -.17026068E+04  d E =-.170261E+04  mag=     0.9999
   6 F= -.17026128E+04 E0= -.17026128E+04  d E =-.170261E+04  mag=     0.9998
   7 F= -.17026135E+04 E0= -.17026135E+04  d E =-.170261E+04  mag=     0.9998
   8 F= -.17026148E+04 E0= -.17026148E+04  d E =-.170261E+04  mag=     0.9997
   9 F= -.17026150E+04 E0= -.17026150E+04  d E =-.170261E+04  mag=     0.9996
  10 F= -.17026158E+04 E0= -.17026158E+04  d E =-.170262E+04  mag=     0.9996
  11 F= -.17026156E+04 E0= -.17026156E+04  d E =-.170262E+04  mag=     0.9996
   1 F= -.17026163E+04 E0= -.17026163E+04  d E =-.235009E-04  mag=     0.9996

       N       E                     dE             d eps       ncg     rms          rms(c)
...
DAV:   4    -0.170261655771E+04    0.15404E-01   -0.51067E-02  1650   0.510E-01    0.361E-01
DAV:   5    -0.170261685280E+04   -0.29509E-03   -0.16628E-02  1875   0.242E-01    0.313E-01
DAV:   6    -0.170261668496E+04    0.16784E-03   -0.11030E-03  1440   0.854E-02    0.196E-01
DAV:   7    -0.170261652312E+04    0.16184E-03   -0.29769E-04   975   0.460E-02    0.166E-01
DAV:   8    -0.170261627815E+04    0.24497E-03   -0.48065E-04  1185   0.656E-02    0.564E-02
DAV:   9    -0.170261626953E+04    0.86146E-05   -0.31023E-04   840   0.328E-02
   1 F= -.17026163E+04 E0= -.17026163E+04  d E =-.235009E-04  mag=     0.9996

  free  energy   TOTEN  =     -1702.61626953 eV
  energy  without entropy=    -1702.61624603  energy(sigma->0) =    -1702.61625778
```

It started from the perfect crystal's positions, with the bonds round one or two ions bent to hold the extra charge, slightly shaken. In 13 steps F fell by 0.56 eV, E0 ended at −1702.6163 eV, and the largest force ended at 0.031 eV/Å. The cell's moment is 1.00 μB, against 0.00 without the defect. The relaxation and the second sampling of k took 25 min of wall time on 60 CPU cores.

Its atoms are Mn 1 to 4, Br 5 to 52, Sr 53 to 56, Cs 57 to 72, Hg 73 to 74 and Pb 75 to 80. None ended more than 0.12 Å from its place in the perfect crystal.

VASP's levels round the last filled one were these, in eV.

```
 spin component 1
 k-point     1 :       0.2300    0.2700    0.0000
  band No.  band energies     occupation
    335      -0.3958      1.00000
    336      -0.3544      1.00000
    337      -0.3236      1.00000
    338      -0.2625      1.00000
    339      -0.1383      1.00000
    340      -0.0936      0.99978
    341       1.9429      0.00000
    342       2.0973      0.00000
    343       3.5712      0.00000
    344       3.6950      0.00000
    345       3.8795      0.00000
    346       3.9188      0.00000
 spin component 2
 k-point     1 :       0.2300    0.2700    0.0000
  band No.  band energies     occupation
    334      -0.4575      1.00000
    335      -0.3909      1.00000
    336      -0.3196      1.00000
    337      -0.2910      1.00000
    338      -0.2174      1.00000
    339      -0.1097      1.00000
    340       0.0058      0.00022
    341       1.9510      0.00000
    342       2.1121      0.00000
    343       3.6383      0.00000
    344       3.7619      0.00000
    345       3.9475      0.00000
```

The mean potential at the atoms differs from the perfect cell's so that +0.036 eV is added to each, and the perfect cell's highest filled level, −0.026 eV, is taken away. The shares are from VASP's projections on the atoms.

| Spin | Band | Level (eV) | Filling | Atoms spanned | Largest shares |
|---|---|---|---|---|---|
| up | 340 | −0.03 | 1.00 | 38.2 | Mn1 6%, Mn3 5%, Pb79 4% |
| up | 341 | 2.00 | 0.00 | 10.3 | Hg73 21%, Hg74 19%, Br6 5% |
| down | 339 | −0.05 | 1.00 | 40.2 | Pb77 5%, Mn4 4%, Pb80 4% |
| down | 340 | 0.07 | 0.00 | 29.9 | Mn2 9%, Mn4 6%, Br23 5% |

The orbital that holds the hole, or part of it, spans 29.9 atoms and lies near the valence band's edge, so the hole has gone to the band. It didn't trap itself from this one start, though another start might find a trapped state.

#### An added electron

VASP printed this energy after each step of the relaxation, in eV, and then these last iterations.

```
   1 F= -.17006918E+04 E0= -.17006918E+04  d E =-.153655E-13  mag=     1.0000
   1 F= -.17007780E+04 E0= -.17007780E+04  d E =-.170078E+04  mag=     1.0000
   2 F= -.17007951E+04 E0= -.17007951E+04  d E =-.170080E+04  mag=     1.0000
   3 F= -.17007976E+04 E0= -.17007976E+04  d E =-.170080E+04  mag=     1.0000
   4 F= -.17008000E+04 E0= -.17008000E+04  d E =-.170080E+04  mag=     1.0000
   5 F= -.17007987E+04 E0= -.17007987E+04  d E =-.170080E+04  mag=     1.0000
   6 F= -.17008012E+04 E0= -.17008012E+04  d E =-.170080E+04  mag=     1.0000
   7 F= -.17008013E+04 E0= -.17008013E+04  d E =-.170080E+04  mag=     1.0000
   8 F= -.17008015E+04 E0= -.17008015E+04  d E =-.170080E+04  mag=     1.0000
   1 F= -.17008018E+04 E0= -.17008018E+04  d E =-.302034E-22  mag=     1.0000

       N       E                     dE             d eps       ncg     rms          rms(c)
...
DAV:   4    -0.170080025678E+04    0.31350E-01   -0.20864E-01  1620   0.879E-01    0.441E-01
DAV:   5    -0.170080336336E+04   -0.31066E-02   -0.38669E-02  1725   0.381E-01    0.453E-01
DAV:   6    -0.170080300288E+04    0.36048E-03   -0.34276E-03  1485   0.140E-01    0.246E-01
DAV:   7    -0.170080201008E+04    0.99281E-03   -0.20001E-03  1380   0.121E-01    0.132E-01
DAV:   8    -0.170080178553E+04    0.22455E-03   -0.12465E-03  1575   0.704E-02    0.476E-02
DAV:   9    -0.170080176127E+04    0.24257E-04   -0.39004E-04  1080   0.359E-02
   1 F= -.17008018E+04 E0= -.17008018E+04  d E =-.302034E-22  mag=     1.0000

  free  energy   TOTEN  =     -1700.80176127 eV
  energy  without entropy=    -1700.80176127  energy(sigma->0) =    -1700.80176127
```

It started from the perfect crystal's positions, with the bonds round one or two ions bent to hold the extra charge, slightly shaken. In 10 steps F fell by 0.11 eV, E0 ended at −1700.8018 eV, and the largest force ended at 0.034 eV/Å. The cell's moment is 1.00 μB, against 0.00 without the defect. The relaxation and the second sampling of k took 29 min of wall time on 60 CPU cores.

Its atoms are Mn 1 to 4, Br 5 to 52, Sr 53 to 56, Cs 57 to 72, Hg 73 to 74 and Pb 75 to 80. These are the relaxed atoms nearest to the carrier, which is placed at the centre of the change in the moments, and any others that moved far, with the moments that VASP found in their spheres.

| Atom | From the carrier (Å) | Offset x, y, z (Å) | Moved (Å) | Moment (μB) |
|---|---|---|---|---|
| Hg73 | 0.02 | 0.01 −0.01 0.02 | 0.06 | 0.32 |
| Br45 | 2.78 | 0.01 2.23 1.66 | 0.17 | 0.06 |
| Br6 | 2.78 | 0.02 −2.34 −1.49 | 0.17 | 0.06 |
| Br5 | 2.99 | −2.16 1.18 −1.70 | 0.12 | 0.01 |
| Br49 | 3.01 | 2.18 1.18 −1.71 | 0.11 | 0.01 |
| Br7 | 3.09 | −2.13 −1.28 1.84 | 0.09 | 0.04 |
| Br35 | 3.11 | 2.16 −1.27 1.83 | 0.10 | 0.04 |
| Cs69 | 4.59 | 0.04 4.28 −1.67 | 0.08 | 0.00 |
| Cs70 | 4.60 | 0.04 0.10 −4.60 | 0.07 | 0.00 |
| Cs72 | 4.66 | −3.93 −2.10 −1.36 | 0.06 | 0.00 |
| Cs71 | 4.66 | −3.93 2.01 1.49 | 0.05 | 0.00 |
| Cs63 | 4.68 | 3.96 1.99 1.51 | 0.06 | 0.00 |
| Cs64 | 4.69 | 3.96 −2.12 −1.34 | 0.06 | 0.00 |
| Cs58 | 4.74 | 0.00 −4.38 1.81 | 0.07 | 0.00 |

VASP's levels round the last filled one were these, in eV.

```
 spin component 1
 k-point     1 :       0.2300    0.2700    0.0000
  band No.  band energies     occupation
    336      -0.2937      1.00000
    337      -0.2352      1.00000
    338      -0.1670      1.00000
    339      -0.0654      1.00000
    340       0.0810      1.00000
    341       1.6256      1.00000
    342       2.0723      0.00000
    343       3.6884      0.00000
    344       3.8033      0.00000
    345       4.0290      0.00000
    346       4.1010      0.00000
    347       4.1940      0.00000
 spin component 2
 k-point     1 :       0.2300    0.2700    0.0000
  band No.  band energies     occupation
    335      -0.3653      1.00000
    336      -0.2847      1.00000
    337      -0.2182      1.00000
    338      -0.1491      1.00000
    339      -0.0532      1.00000
    340       0.0904      1.00000
    341       1.9691      0.00000
    342       2.1666      0.00000
    343       3.7001      0.00000
    344       3.8222      0.00000
    345       4.0371      0.00000
    346       4.1066      0.00000
```

The mean potential at the atoms differs from the perfect cell's so that −0.028 eV is added to each, and the perfect cell's highest filled level, −0.026 eV, is taken away. The shares are from VASP's projections on the atoms.

| Spin | Band | Level (eV) | Filling | Atoms spanned | Largest shares |
|---|---|---|---|---|---|
| up | 341 | 1.62 | 1.00 | 5.3 | Hg73 40%, Br45 8%, Br6 8% |
| up | 342 | 2.07 | 0.00 | 5.8 | Hg74 39%, Br21 7%, Br30 7% |
| down | 340 | 0.09 | 1.00 | 25.5 | Br42 7%, Pb76 7%, Pb80 7% |
| down | 341 | 1.97 | 0.00 | 9.3 | Hg73 23%, Hg74 20%, Br45 4% |

VASP's potentials at the atoms were these, in eV.

```
       1 -78.9661       2 -78.9437       3 -78.9609       4 -78.9491       5 -68.6764
       6 -68.9063       7 -68.6295       8 -68.6203       9 -68.9509      10 -68.6187
      11 -68.8187      12 -68.6875      13 -68.9568      14 -68.5666      15 -68.6992
      16 -68.5683      17 -68.9243      18 -69.0770      19 -68.9372      20 -68.6168
      21 -69.2802      22 -68.6197      23 -68.9769      24 -68.7098      25 -68.7939
      26 -68.5667      27 -68.6937      28 -68.5675      29 -68.8135      30 -69.2785
      31 -68.8115      32 -68.5698      33 -69.0734      34 -68.5672      35 -68.6171
      36 -68.6845      37 -68.9278      38 -68.6173      39 -68.7042      40 -68.6187
      41 -68.9699      42 -68.9434      43 -68.9671      44 -68.5679      45 -68.9031
      46 -68.5646      47 -68.9394      48 -68.7132      49 -68.6933      50 -68.6218
      51 -68.6921      52 -68.6204      53 -43.9260      54 -43.9218      55 -43.9234
      56 -43.9217      57 -55.0547      58 -55.0584      59 -55.1228      60 -55.1220
      61 -55.0759      62 -55.0689      63 -55.0171      64 -55.0120      65 -55.0770
      66 -55.0769      67 -55.1264      68 -55.1209      69 -55.0787      70 -55.0774
      71 -55.0093      72 -55.0134      73 -46.5105      74 -47.5258      75-102.0199
      76-102.3731      77-102.2704      78-102.2706      79-102.4862      80-102.0202
```

The point-charge model gives +0.127 eV for the images. Beyond 7.99 Å the 26 far atoms' potentials differ from the model's by −0.034 V, with a scatter of 0.062 V. So E_corr = 0.127 − (−1)(−0.034) = +0.094 eV.

E_defect − E_perfect = −1700.8018 − (−1702.6288) = 1.827 eV.

With the second sampling of k the same atoms gave this.

```
   1 F= -.17008024E+04 E0= -.17008024E+04  d E =-.616093E-21  mag=     1.0000
```

There the difference is −1700.8024 − (−1702.6527) = 1.850 eV. The error bar is √(0.023² + 0.062² + 0.001²), which is rounded to 0.07 eV.

Against a free electron at the band's edge its energy is 1.827 + 0.094 + (−1)(1.949) = −0.03 ± 0.07 eV. A negative value means that it traps itself.

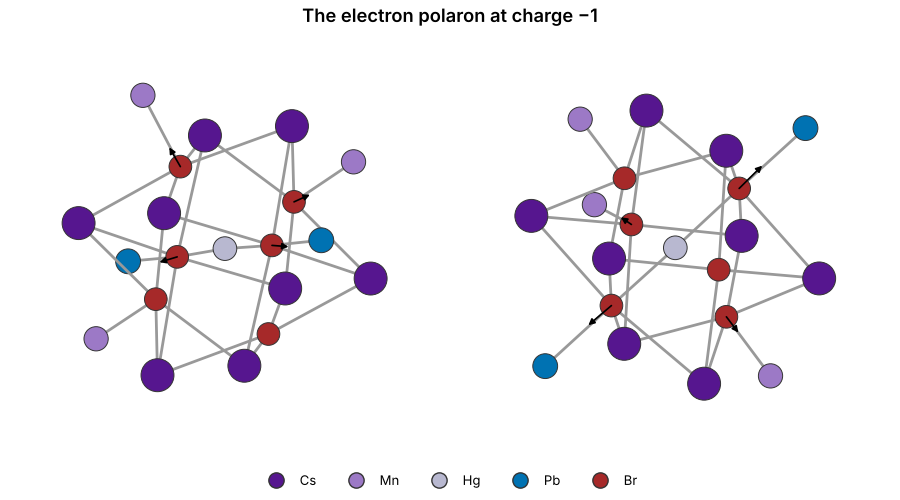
The relaxed atoms within 5.7 Å of the electron polaron at charge −1, in two views. An arrow starts at an atom's new place and shows the move that brought it there, 6 times enlarged, where that is over 0.1 Å.

### All the formation energies

| Defect | Charge | Br-rich (eV) | Br-poor (eV) | Error bar (eV) |
|---|---|---|---|---|
| Cs vacancy | −1 | 1.12 | 1.82 | 0.02 |
| Cs interstitial | +1 | 0.99 | 0.29 | 0.05 |
| Cs interstitial | 0 | 2.44 | 1.74 | 0.02 |
| Cs interstitial | −1 | 4.02 | 3.32 | 0.09 |
| Cs-on-Sr antisite | −1 | 1.29 | 1.94 | 0.08 |
| Cs-on-Mn antisite | −1 | 2.00 | 2.64 | 0.14 |
| Cs-on-Hg antisite | +1 | 1.28 | 1.91 | 0.25 |
| Cs-on-Hg antisite | 0 | 1.46 | 2.08 | 0.04 |
| Cs-on-Hg antisite | −1 | 1.59 | 2.21 | 0.15 |
| Cs-on-Pb antisite | −1 | 1.25 | 1.89 | 0.06 |
| Sr vacancy | −2 | 1.48 | 2.84 | 0.23 |
| Sr interstitial | +2 | 1.54 | 0.19 | 0.18 |
| Sr interstitial | +1 | 2.84 | 1.48 | 0.11 |
| Sr interstitial | 0 | 4.22 | 2.86 | 0.02 |
| Sr interstitial | −1 | 5.44 | 4.08 | 0.14 |
| Sr-on-Cs antisite | +1 | 0.73 | 0.08 | 0.04 |
| Sr-on-Cs antisite | 0 | 2.29 | 1.63 | 0.02 |
| Sr-on-Cs antisite | −1 | 3.98 | 3.33 | 0.10 |
| Sr-on-Mn antisite | 0 | 0.33 | 0.32 | 0.01 |
| Sr-on-Hg antisite | 0 | 0.36 | 0.33 | 0.01 |
| Sr-on-Hg antisite | −1 | 2.10 | 2.07 | 0.14 |
| Sr-on-Pb antisite | 0 | 0.08 | 0.07 | 0.02 |
| Sr-on-Pb antisite | −1 | 1.83 | 1.82 | 0.13 |
| Mn vacancy | −1 | 0.89 | 2.23 | 0.16 |
| Mn vacancy | −2 | 1.15 | 2.50 | 0.18 |
| Mn interstitial | +2 | 1.80 | 0.45 | 0.27 |
| Mn interstitial | +1 | 3.14 | 1.79 | 0.14 |
| Mn interstitial | 0 | 4.33 | 2.99 | 0.04 |
| Mn interstitial | −1 | 6.07 | 4.72 | 0.15 |
| Mn-on-Cs antisite | +1 | 1.72 | 1.07 | 0.07 |
| Mn-on-Cs antisite | 0 | 3.21 | 2.57 | 0.04 |
| Mn-on-Cs antisite | −1 | 3.73 | 3.09 | 0.12 |
| Mn-on-Sr antisite | +1 | 0.30 | 0.31 | 0.12 |
| Mn-on-Sr antisite | 0 | 0.17 | 0.18 | 0.01 |
| Mn-on-Hg antisite | 0 | 0.17 | 0.15 | 0.01 |
| Mn-on-Hg antisite | −1 | 1.85 | 1.83 | 0.24 |
| Mn-on-Pb antisite | 0 | 0.07 | 0.07 | 0.01 |
| Mn-on-Pb antisite | −1 | 1.74 | 1.74 | 0.11 |
| Hg vacancy | −2 | 1.03 | 2.36 | 0.26 |
| Hg interstitial | +2 | 1.55 | 0.23 | 0.12 |
| Hg interstitial | +1 | 1.98 | 0.66 | 0.04 |
| Hg interstitial | 0 | 2.33 | 1.00 | 0.01 |
| Hg interstitial | −1 | 4.01 | 2.69 | 0.11 |
| Hg-on-Cs antisite | +1 | 1.46 | 0.83 | 0.10 |
| Hg-on-Cs antisite | 0 | 2.20 | 1.58 | 0.01 |
| Hg-on-Cs antisite | −1 | 2.72 | 2.09 | 0.03 |
| Hg-on-Sr antisite | 0 | −0.05 | −0.02 | 0.01 |
| Hg-on-Sr antisite | −1 | 1.94 | 1.97 | 0.05 |
| Hg-on-Mn antisite | 0 | −0.02 | 0.00 | 0.01 |
| Hg-on-Pb antisite | 0 | 0.01 | 0.03 | 0.02 |
| Hg-on-Pb antisite | −1 | 1.63 | 1.65 | 0.04 |
| Pb vacancy | +1 | 0.67 | 2.02 | 0.17 |
| Pb vacancy | 0 | 0.55 | 1.89 | 0.03 |
| Pb vacancy | −1 | 0.65 | 2.00 | 0.07 |
| Pb vacancy | −2 | 0.88 | 2.23 | 0.15 |
| Pb interstitial | +2 | 1.33 | −0.02 | 0.17 |
| Pb interstitial | +1 | 2.78 | 1.44 | 0.08 |
| Pb interstitial | 0 | 3.29 | 1.94 | 0.01 |
| Pb interstitial | −1 | 4.93 | 3.58 | 0.14 |
| Pb-on-Cs antisite | +1 | 0.91 | 0.26 | 0.06 |
| Pb-on-Cs antisite | 0 | 2.28 | 1.63 | 0.03 |
| Pb-on-Cs antisite | −1 | 3.73 | 3.09 | 0.13 |
| Pb-on-Sr antisite | 0 | −0.05 | −0.04 | 0.01 |
| Pb-on-Mn antisite | 0 | 0.17 | 0.17 | 0.01 |
| Pb-on-Hg antisite | 0 | 0.17 | 0.15 | 0.03 |
| Pb-on-Hg antisite | −1 | 1.91 | 1.89 | 0.15 |
| Br vacancy | +1 | 0.72 | 0.04 | 0.05 |
| Br vacancy | 0 | 1.87 | 1.19 | 0.02 |
| Br vacancy | −1 | 2.18 | 1.49 | 0.09 |
| Br interstitial | +1 | 1.05 | 1.74 | 0.09 |
| Br interstitial | 0 | 0.82 | 1.50 | 0.01 |
| Br interstitial | −1 | 0.87 | 1.56 | 0.06 |

These are for a Fermi level at the valence band's top, and each grows by its charge times the Fermi level.

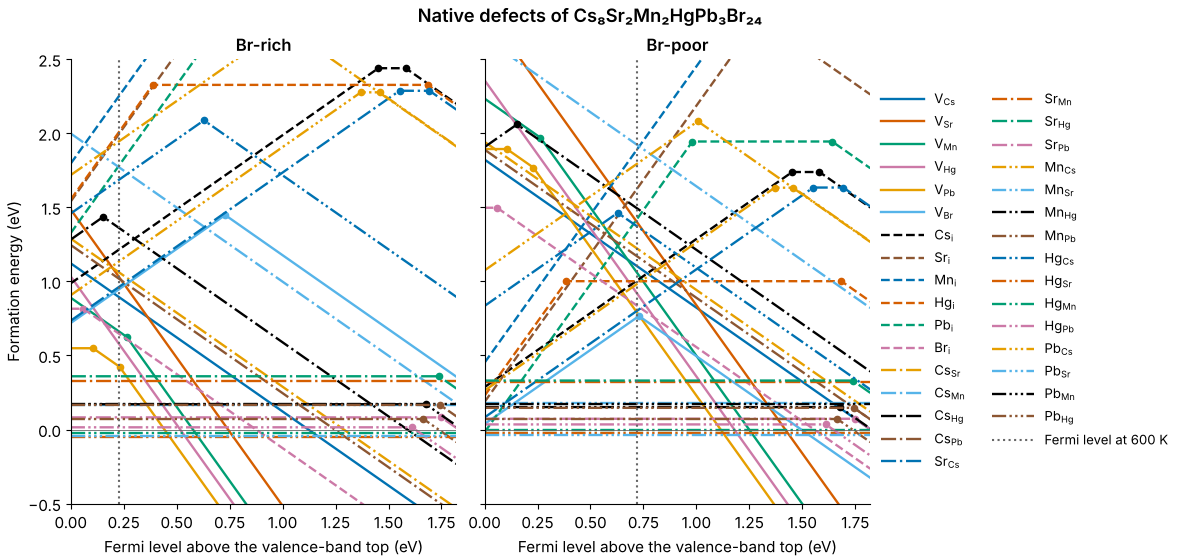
Each defect's formation energy against the Fermi level, in the lowest of the charge states that gave an energy, under Br-rich and Br-poor conditions. A line's slope is the charge, and a dot is a transition level. Vacancies (V) are solid, interstitials (i) dashed and antisites dash-dotted. The dotted line is the Fermi level at which the undoped crystal is neutral at 600 K. Lines above 2.5 eV or below −0.5 eV are cut off.

| Defect | Transition levels (eV above the valence band's top) |
|---|---|
| Cs vacancy | −1 throughout, of the charges tried |
| Cs interstitial | (+1/0) at 1.45 ± 0.05; (0/−1) at 1.58 ± 0.09 (at 0 the electron is on a host Hg 6.0 Å away) (at −1 an electron is on a host Hg 3.9 Å away) |
| Cs-on-Sr antisite | −1 throughout, of the charges tried |
| Cs-on-Mn antisite | −1 throughout, of the charges tried |
| Cs-on-Hg antisite | (+1/−1) at 0.15 ± 0.14 |
| Cs-on-Pb antisite | −1 throughout, of the charges tried |
| Sr vacancy | −2 throughout, of the charges tried |
| Sr interstitial | (+2/+1) at 1.30 ± 0.21; (+1/−1) at 1.30 ± 0.09 (at +1 the electron is on a host Hg 4.4 Å away) (at −1 an electron is on a host Hg 4.2 Å away) |
| Sr-on-Cs antisite | (+1/0) at 1.55 ± 0.05; (0/−1) at 1.69 ± 0.09 (at 0 the electron is on a host Hg 4.4 Å away) (at −1 an electron is on a host Hg 4.6 Å away) |
| Sr-on-Mn antisite | 0 throughout, of the charges tried |
| Sr-on-Hg antisite | (0/−1) at 1.74 ± 0.13 (at −1 the electron is on a host Hg 8.0 Å away) |
| Sr-on-Pb antisite | (0/−1) at 1.75 ± 0.13 (at −1 the electron is on a host Hg 8.0 Å away) |
| Mn vacancy | (−1/−2) at 0.26 ± 0.23 |
| Mn interstitial | (+2/0) at 1.27 ± 0.13; (0/−1) at 1.74 ± 0.14 (at 0 an electron is on a host Hg 5.5 Å away) (at −1 an electron is on a host Hg 5.5 Å away) |
| Mn-on-Cs antisite | (+1/−1) at 1.01 ± 0.07 |
| Mn-on-Sr antisite | 0 throughout, of the charges tried |
| Mn-on-Hg antisite | (0/−1) at 1.68 ± 0.24 (at −1 the electron is on a host Hg 8.0 Å away) |
| Mn-on-Pb antisite | (0/−1) at 1.67 ± 0.11 (at −1 the electron is on a host Hg 5.6 Å away) |
| Hg vacancy | −2 throughout, of the charges tried |
| Hg interstitial | (+2/0) at 0.39 ± 0.06; (0/−1) at 1.68 ± 0.11 (at −1 an electron is on a host Hg 7.0 Å away) |
| Hg-on-Cs antisite | (+1/−1) at 0.63 ± 0.05 |
| Hg-on-Sr antisite | 0 throughout, of the charges tried |
| Hg-on-Mn antisite | 0 throughout, of the charges tried |
| Hg-on-Pb antisite | (0/−1) at 1.61 ± 0.04 |
| Pb vacancy | (0/−1) at 0.11 ± 0.06; (−1/−2) at 0.23 ± 0.16 (at 0 a hole is on a host Mn 5.6 Å away) |
| Pb interstitial | (+2/0) at 0.98 ± 0.08; (0/−1) at 1.64 ± 0.13 (at −1 an electron is on a host Hg 6.7 Å away) |
| Pb-on-Cs antisite | (+1/0) at 1.37 ± 0.05; (0/−1) at 1.46 ± 0.12 (at 0 the electron is on a host Hg 4.3 Å away) (at −1 an electron is on a host Hg 4.0 Å away) |
| Pb-on-Sr antisite | 0 throughout, of the charges tried |
| Pb-on-Mn antisite | 0 throughout, of the charges tried |
| Pb-on-Hg antisite | (0/−1) at 1.74 ± 0.14 (at −1 the electron is on a host Hg 8.0 Å away) |
| Br vacancy | (+1/−1) at 0.73 ± 0.05 |
| Br interstitial | (0/−1) at 0.06 ± 0.06 |

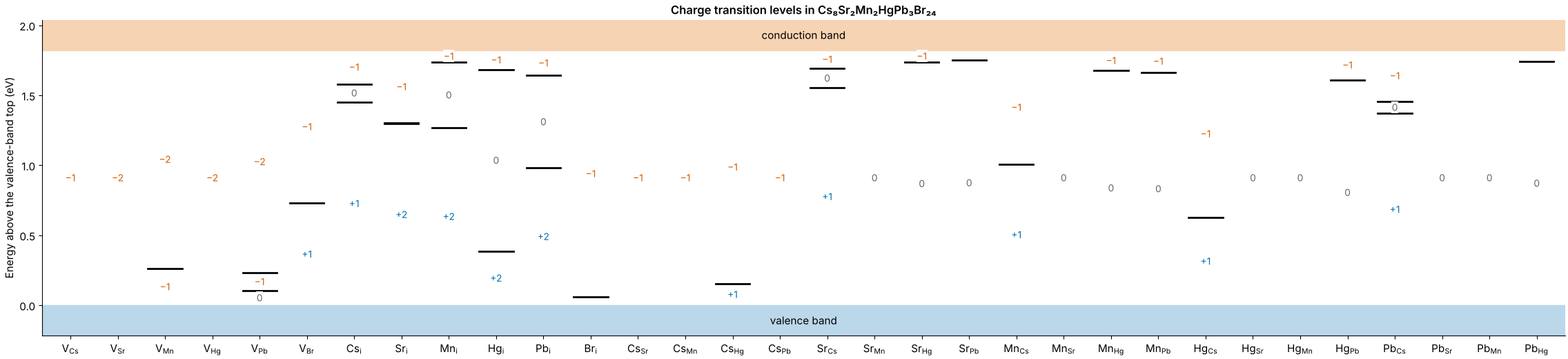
Each defect's transition levels in the gap, as black bars, with the charge that it takes for a Fermi level between them. Only some charges were tried, so a level can be missing, most of all for a dear defect. A defect without a bar keeps one of those charges across the gap, and a range too narrow for a label has none.

### Disorder that keeps the composition

A set of defects that changes neither the composition nor the charge has an energy that depends on no chemical potential or band edge. Its members are far apart, and take the cheapest of their calculated charges that cancel, one for each kind. Where a charge gave no energy, that can force unlikely ones, and the sum is only an upper bound. In its error bar their changes with k add with their signs.

| Set | Defects | Their E_f against the pure elements (eV) | Sum (eV) | For each defect (eV) |
|---|---|---|---|---|
| Sr–Pb exchange | Sr-on-Pb antisite at 0, Pb-on-Sr antisite at 0 | (−3.96) + (4.00) | 0.04 ± 0.02 | 0.02 |
| Mn–Hg exchange | Mn-on-Hg antisite at 0, Hg-on-Mn antisite at 0 | (−3.00) + (3.15) | 0.15 ± 0.01 | 0.07 |
| Hg–Pb exchange | Hg-on-Pb antisite at 0, Pb-on-Hg antisite at 0 | (1.60) + (−1.42) | 0.18 ± 0.05 | 0.09 |
| Mn–Pb exchange | Mn-on-Pb antisite at 0, Pb-on-Mn antisite at 0 | (−1.51) + (1.75) | 0.24 ± 0.02 | 0.12 |
| Sr–Hg exchange | Sr-on-Hg antisite at 0, Hg-on-Sr antisite at 0 | (−5.28) + (5.58) | 0.31 ± 0.01 | 0.15 |
| Sr–Mn exchange | Sr-on-Mn antisite at 0, Mn-on-Sr antisite at 0 | (−2.14) + (2.63) | 0.50 ± 0.01 | 0.25 |
| Br Frenkel pair | Br vacancy at +1, Br interstitial at −1 | (0.83) + (0.76) | 1.59 ± 0.08 | 0.80 |
| Schottky set | 24 × Br vacancy at +1, 8 × Cs vacancy at −1, Hg vacancy at −2, 2 × Mn vacancy at −2, 3 × Pb vacancy at −2, 2 × Sr vacancy at −2 | 24 × (0.83) + 8 × (5.12) + (2.49) + 2 × (5.78) + 3 × (3.93) + 2 × (8.58), with 40 atoms returned to the crystal at −1.717 each | 35.19 ± 1.52 | 0.88 |
| Cs–Sr exchange | Cs-on-Sr antisite at −1, Sr-on-Cs antisite at +1 | (4.39) + (−2.36) | 2.02 ± 0.10 | 1.01 |
| Cs Frenkel pair | Cs vacancy at −1, Cs interstitial at +1 | (5.12) + (−3.01) | 2.11 ± 0.05 | 1.05 |
| Cs–Pb exchange | Cs-on-Pb antisite at −1, Pb-on-Cs antisite at +1 | (0.30) + (1.85) | 2.15 ± 0.09 | 1.08 |
| Pb Frenkel pair | Pb vacancy at −2, Pb interstitial at +2 | (3.93) + (−1.72) | 2.21 ± 0.23 | 1.11 |
| Hg Frenkel pair | Hg vacancy at −2, Hg interstitial at +2 | (2.49) + (0.09) | 2.59 ± 0.29 | 1.29 |
| Mn Frenkel pair | Mn vacancy at −2, Mn interstitial at +2 | (5.78) + (−2.83) | 2.95 ± 0.33 | 1.47 |
| Sr Frenkel pair | Sr vacancy at −2, Sr interstitial at +2 | (8.58) + (−5.56) | 3.02 ± 0.29 | 1.51 |
| Cs–Hg exchange | Cs-on-Hg antisite at −1, Hg-on-Cs antisite at +1 | (−0.95) + (4.00) | 3.05 ± 0.18 | 1.52 |
| Cs–Mn exchange | Cs-on-Mn antisite at −1, Mn-on-Cs antisite at +1 | (2.63) + (1.09) | 3.72 ± 0.16 | 1.86 |

### A larger supercell

The error bars leave out the supercell's size, so the leading defects were relaxed again in 240 atoms, a cell with edges of 21.23, 21.23 and 22.62 Å. Only the directions in which it grew are tested. Each started from the smaller cell's displacements, with the k-point (0.230, 0.312, −0.250).

The perfect supercell's runs took 318 min of wall time on 60 CPU cores. VASP's last iterations for it, and its energy in eV, were these.

```
       N       E                     dE             d eps       ncg     rms          rms(c)
...
DAV:   6    -0.510823166369E+04    0.13330E-01   -0.24737E-02  4770   0.196E-01    0.653E-01
DAV:   7    -0.510821021040E+04    0.21453E-01   -0.82350E-03  4965   0.164E-01    0.468E-01
DAV:   8    -0.510815962661E+04    0.50584E-01   -0.73280E-02  5235   0.664E-01    0.519E-01
DAV:   9    -0.510816065752E+04   -0.10309E-02   -0.95892E-02  4935   0.300E-01    0.481E-01
DAV:  10    -0.510816313625E+04   -0.24787E-02   -0.26976E-02  4080   0.167E-01    0.341E-01
DAV:  11    -0.510816284924E+04    0.28701E-03   -0.20198E-03  3240   0.910E-02
   1 F= -.51081628E+04 E0= -.51081628E+04  d E =-.113377E-31  mag=    -0.0000

  free  energy   TOTEN  =     -5108.16284924 eV
  energy  without entropy=    -5108.16284924  energy(sigma->0) =    -5108.16284924
```

It printed this electrostatic potential at each atom, as an electron's energy in eV. Its atoms are Mn 1 to 12, Br 13 to 156, Sr 157 to 168, Cs 169 to 216, Hg 217 to 222 and Pb 223 to 240.

```
       1 -79.0060       2 -79.0057       3 -79.0053       4 -79.0085       5 -79.0038
       6 -79.0113       7 -79.0084       8 -79.0078       9 -79.0147      10 -79.0086
      11 -79.0108      12 -79.0079      13 -68.7433      14 -69.3612      15 -68.7344
      16 -68.5839      17 -69.1157      18 -68.5834      19 -68.7435      20 -68.6718
      21 -68.9431      22 -68.5800      23 -68.6726      24 -68.5812      25 -68.9328
      26 -69.1159      27 -68.9438      28 -68.5821      29 -69.3642      30 -68.5853
      31 -68.9302      32 -68.6720      33 -68.7352      34 -68.5812      35 -68.6722
      36 -68.5835      37 -68.7449      38 -69.3642      39 -68.7364      40 -68.5808
      41 -69.1159      42 -68.5823      43 -68.7435      44 -68.6738      45 -68.9446
      46 -68.5827      47 -68.6721      48 -68.5854      49 -68.9321      50 -69.1137
      51 -68.9444      52 -68.5796      53 -69.3643      54 -68.5844      55 -68.9338
      56 -68.6719      57 -68.7344      58 -68.5831      59 -68.6726      60 -68.5867
      61 -68.7471      62 -69.3650      63 -68.7356      64 -68.5820      65 -69.1136
      66 -68.5818      67 -68.7449      68 -68.6726      69 -68.9436      70 -68.5807
      71 -68.6719      72 -68.5842      73 -68.9320      74 -69.1141      75 -68.9451
      76 -68.5816      77 -69.3691      78 -68.5829      79 -68.9349      80 -68.6706
      81 -68.7355      82 -68.5816      83 -68.6723      84 -68.5859      85 -68.7476
      86 -69.3682      87 -68.7366      88 -68.5820      89 -69.1142      90 -68.5805
      91 -68.7467      92 -68.6719      93 -68.9444      94 -68.5823      95 -68.6715
      96 -68.5824      97 -68.9306      98 -69.1163      99 -68.9416     100 -68.5812
     101 -69.3661     102 -68.5828     103 -68.9345     104 -68.6718     105 -68.7354
     106 -68.5843     107 -68.6722     108 -68.5848     109 -68.7467     110 -69.3700
     111 -68.7382     112 -68.5838     113 -69.1174     114 -68.5838     115 -68.7485
     116 -68.6719     117 -68.9442     118 -68.5799     119 -68.6717     120 -68.5813
     121 -68.9322     122 -69.1190     123 -68.9414     124 -68.5829     125 -69.3691
     126 -68.5859     127 -68.9312     128 -68.6720     129 -68.7372     130 -68.5809
     131 -68.6710     132 -68.5827     133 -68.7441     134 -69.3706     135 -68.7344
     136 -68.5811     137 -69.1194     138 -68.5843     139 -68.7471     140 -68.6709
     141 -68.9416     142 -68.5813     143 -68.6733     144 -68.5815     145 -68.9328
     146 -69.1178     147 -68.9448     148 -68.5808     149 -69.3652     150 -68.5851
     151 -68.9273     152 -68.6723     153 -68.7380     154 -68.5822     155 -68.6707
     156 -68.5829     157 -43.9230     158 -43.9239     159 -43.9244     160 -43.9241
     161 -43.9227     162 -43.9227     163 -43.9226     164 -43.9224     165 -43.9217
     166 -43.9236     167 -43.9209     168 -43.9248     169 -55.0158     170 -55.0176
     171 -55.0613     172 -55.0634     173 -55.0119     174 -55.0118     175 -54.9623
     176 -54.9620     177 -55.0099     178 -55.0097     179 -55.0691     180 -55.0673
     181 -55.0197     182 -55.0164     183 -54.9659     184 -54.9670     185 -55.0150
     186 -55.0178     187 -55.0704     188 -55.0711     189 -55.0161     190 -55.0149
     191 -54.9720     192 -54.9708     193 -55.0182     194 -55.0186     195 -55.0722
     196 -55.0722     197 -55.0201     198 -55.0201     199 -54.9701     200 -54.9700
     201 -55.0246     202 -55.0250     203 -55.0794     204 -55.0781     205 -55.0149
     206 -55.0112     207 -54.9652     208 -54.9679     209 -55.0096     210 -55.0132
     211 -55.0720     212 -55.0734     213 -55.0221     214 -55.0204     215 -54.9638
     216 -54.9630     217 -47.5576     218 -47.5628     219 -47.5632     220 -47.5676
     221 -47.5618     222 -47.5641     223-102.2591     224-102.5159     225-102.2644
     226-102.2648     227-102.5182     228-102.2648     229-102.2652     230-102.5181
     231-102.2685     232-102.2673     233-102.5203     234-102.2640     235-102.2667
     236-102.5192     237-102.2684     238-102.2696     239-102.5227     240-102.2619
```

#### The Hg-on-Sr antisite at 0

VASP's energies, step by step, were these.

```
   1 F= -.51367604E+04 E0= -.51367604E+04  d E =-.213507E-16  mag=    -0.0000
   1 F= -.51368068E+04 E0= -.51368068E+04  d E =-.513681E+04  mag=    -0.0000
   2 F= -.51366491E+04 E0= -.51366491E+04  d E =-.513665E+04  mag=     0.0000
   3 F= -.51368052E+04 E0= -.51368052E+04  d E =-.513681E+04  mag=     0.0000
   4 F= -.51368115E+04 E0= -.51368115E+04  d E =-.513681E+04  mag=     0.0000
   5 F= -.51368130E+04 E0= -.51368130E+04  d E =-.513681E+04  mag=    -0.0000
   6 F= -.51368152E+04 E0= -.51368152E+04  d E =-.513682E+04  mag=    -0.0000
   7 F= -.51368152E+04 E0= -.51368152E+04  d E =-.513682E+04  mag=    -0.0000
   8 F= -.51368147E+04 E0= -.51368147E+04  d E =-.513681E+04  mag=     0.0000
   9 F= -.51368152E+04 E0= -.51368152E+04  d E =-.513682E+04  mag=     0.0000
  10 F= -.51368090E+04 E0= -.51368090E+04  d E =-.513681E+04  mag=    -0.0000
  11 F= -.51368159E+04 E0= -.51368159E+04  d E =-.513682E+04  mag=    -0.0000
   1 F= -.51368171E+04 E0= -.51368171E+04  d E =-.294127E-22  mag=    -0.0000

  free  energy   TOTEN  =     -5136.81709843 eV
  energy  without entropy=    -5136.81709843  energy(sigma->0) =    -5136.81709843
```

The difference from the perfect cell is −5136.8171 − (−5108.1628) = −28.654 eV. So the formation energy changes by (−28.654) − (−28.639) = −0.02 eV. The relaxation took 267 min of wall time on 60 CPU cores.

#### The Hg-on-Mn antisite at 0

VASP's energies, step by step, were these.

```
   1 F= -.51409319E+04 E0= -.51409319E+04  d E =-.173887E-31  mag=    -5.0000
   1 F= -.51409426E+04 E0= -.51409426E+04  d E =-.514094E+04  mag=    -5.0000
   2 F= -.51409437E+04 E0= -.51409437E+04  d E =-.514094E+04  mag=    -5.0000
   3 F= -.51409453E+04 E0= -.51409453E+04  d E =-.514095E+04  mag=    -5.0000
   4 F= -.51409352E+04 E0= -.51409352E+04  d E =-.514094E+04  mag=    -5.0000
   5 F= -.51409451E+04 E0= -.51409451E+04  d E =-.514095E+04  mag=    -5.0000
   6 F= -.51409458E+04 E0= -.51409458E+04  d E =-.514095E+04  mag=    -5.0000
   7 F= -.51409463E+04 E0= -.51409463E+04  d E =-.514095E+04  mag=    -5.0000
   1 F= -.51409441E+04 E0= -.51409441E+04  d E =-.348911E-31  mag=    -5.0000
   1 F= -.51409460E+04 E0= -.51409460E+04  d E =-.131526E-34  mag=    -5.0000
   1 F= -.51403771E+04 E0= -.51403771E+04  d E =-.345130E-15  mag=    -5.0012
   1 F= -.51409321E+04 E0= -.51409321E+04  d E =-.536643E-33  mag=    -4.9985
   1 F= -.51409418E+04 E0= -.51409418E+04  d E =-.101406E-30  mag=    -5.0000

  free  energy   TOTEN  =     -5140.94181381 eV
  energy  without entropy=    -5140.94181381  energy(sigma->0) =    -5140.94181381
```

The difference from the perfect cell is −5140.9418 − (−5108.1628) = −32.779 eV. So the formation energy changes by (−32.779) − (−32.786) = +0.01 eV. The relaxation took 322 min of wall time on 60 CPU cores.

The tables and diagrams keep the smaller cell's energies, so that all the defects are treated alike.

### Equilibrium

A charge state's concentration is its sites per cm³ times exp(−E_f/kT), held below the number of sites, which a defect's charges share, and the Fermi level is where all charges cancel. Different defects don't compete for a site. Only the chosen site and its equivalents are counted. The entropy of vibrations and of spins is left out, as are clusters of defects. Free carriers follow Boltzmann's statistics in one parabolic valley, whose mass comes from the curvatures along x, y and z at the band's very edge. Those are taken from the calculation that relaxed the crystal with no Hubbard term and parallel spins. In a band this undercounts the states, and so the carriers, if there are several valleys, other bands near the edge, or a heavy direction between the axes. For holes the inverse masses along x, y and z are 1.417, 1.732 and 0.992, so the mass is (1² × 0.71 × 0.58 × 1.01)^(1/3) = 0.74, where the first factor is the edge's degeneracy. For electrons the inverse masses along x, y and z are 0.546, 2.971 and 2.184, so the mass is (1² × 1.83 × 0.34 × 0.46)^(1/3) = 0.66, where the first factor is the edge's degeneracy. A band then offers 2(2πmkT/h²)^(3/2) states, which at 600 K is 4.5×10¹⁹ cm⁻³ for holes and 3.8×10¹⁹ cm⁻³ for electrons. Self-trapped carriers count towards the neutrality too, with one site on each ion of the kind that holds them. The temperatures are chosen to show the trend, and aren't a recipe for growth. In molecular dynamics with a machine-learned potential this polymorph melts at or below 930 K, and it may decompose sooner, so any figure for that temperature or above is for a crystal that wouldn't exist.

#### Br-rich

|  | 450 K | 600 K | 750 K | 900 K | E_f at 600 K (eV) |
|---|---|---|---|---|---|
| Fermi level (eV) | 0.24 | 0.23 | 0.22 | 0.21 |  |
| Hg-on-Mn antisite at 0 (cm⁻³) | 8.8×10²⁰ | 8.3×10²⁰ | 8.0×10²⁰ | 7.8×10²⁰ | −0.02 |
| Hg-on-Sr antisite at 0 (cm⁻³) | 5.4×10²⁰ | 5.0×10²⁰ | 4.7×10²⁰ | 4.5×10²⁰ | −0.05 |
| Pb-on-Sr antisite at 0 (cm⁻³) | 5.2×10²⁰ | 4.8×10²⁰ | 4.6×10²⁰ | 4.4×10²⁰ | −0.05 |
| Hg-on-Pb antisite at 0 (cm⁻³) | 2.8×10²⁰ | 2.9×10²⁰ | 3.0×10²⁰ | 3.1×10²⁰ | 0.01 |
| Mn-on-Pb antisite at 0 (cm⁻³) | 1.9×10²⁰ | 2.8×10²⁰ | 3.4×10²⁰ | 3.9×10²⁰ | 0.07 |
| Sr-on-Pb antisite at 0 (cm⁻³) | 7.4×10¹⁹ | 1.2×10²⁰ | 1.5×10²⁰ | 1.8×10²⁰ | 0.08 |
| Pb-on-Mn antisite at 0 (cm⁻³) | 1.5×10¹⁹ | 4.6×10¹⁹ | 8.7×10¹⁹ | 1.3×10²⁰ | 0.17 |
| Pb-on-Hg antisite at 0 (cm⁻³) | 9.3×10¹⁸ | 2.7×10¹⁹ | 4.9×10¹⁹ | 7.2×10¹⁹ | 0.17 |
| Mn-on-Sr antisite at 0 (cm⁻³) | 9.0×10¹⁸ | 2.6×10¹⁹ | 4.8×10¹⁹ | 7.0×10¹⁹ | 0.17 |
| Mn-on-Hg antisite at 0 (cm⁻³) | 8.2×10¹⁸ | 2.4×10¹⁹ | 4.5×10¹⁹ | 6.8×10¹⁹ | 0.17 |
| Sr-on-Mn antisite at 0 (cm⁻³) | 2.8×10¹⁷ | 2.3×10¹⁸ | 8.2×10¹⁸ | 1.9×10¹⁹ | 0.33 |
| Sr-on-Hg antisite at 0 (cm⁻³) | 6.4×10¹⁶ | 6.5×10¹⁷ | 2.6×10¹⁸ | 6.6×10¹⁸ | 0.36 |
| Pb vacancy at −1 (cm⁻³) | 1.6×10¹⁶ | 1.8×10¹⁷ | 8.0×10¹⁷ | 2.2×10¹⁸ | 0.43 |
| Pb vacancy at −2 (cm⁻³) | 2.1×10¹⁶ | 1.8×10¹⁷ | 6.6×10¹⁷ | 1.6×10¹⁸ | 0.43 |
| Free holes (cm⁻³) | 5.9×10¹⁶ | 5.5×10¹⁷ | 2.2×10¹⁸ | 5.7×10¹⁸ |  |
| Free electrons (cm⁻³) | 4.9×10¹ | 1.6×10⁶ | 8.9×10⁸ | 6.5×10¹⁰ |  |
| Fermi level after cooling to 300 K (eV) | 0.16 | 0.11 | 0.08 | 0.06 |  |
| Free holes after cooling (cm⁻³) | 3.7×10¹⁶ | 2.3×10¹⁷ | 6.9×10¹⁷ | 1.6×10¹⁸ |  |
| Free electrons after cooling (cm⁻³) | under 1 | under 1 | under 1 | under 1 |  |
| Self-trapped electrons (cm⁻³) | 2.9×10³ | 5.0×10⁷ | 1.8×10¹⁰ | 9.2×10¹¹ |  |
| Self-trapped electrons after cooling (cm⁻³) | under 1 | under 1 | under 1 | under 1 |  |

The neutrality was solved again 300 times, with each formation and trapping energy drawn independently from its error bar. The middle 68% of those put the Fermi level at 600 K at 0.16 to 0.24 eV and the Hg-on-Mn antisite at 0 at 7.8×10²⁰ to 8.9×10²⁰ cm⁻³, and after cooling gave 1.3×10¹⁷ to 1.6×10¹⁸ free holes and under 1 free electrons per cm³.

When Br-rich, the Hg-on-Mn antisite at 0 fills 61% of the sites equivalent to its own at 600 K, which is beyond the dilute limit, so the figures only show that such disorder is easy.

#### Br-poor

|  | 450 K | 600 K | 750 K | 900 K | E_f at 600 K (eV) |
|---|---|---|---|---|---|
| Fermi level (eV) | 0.72 | 0.72 | 0.72 | 0.71 |  |
| Hg-on-Mn antisite at 0 (cm⁻³) | 7.2×10²⁰ | 7.1×10²⁰ | 7.0×10²⁰ | 7.0×10²⁰ | 0.00 |
| Pb-on-Sr antisite at 0 (cm⁻³) | 4.9×10²⁰ | 4.6×10²⁰ | 4.3×10²⁰ | 4.2×10²⁰ | −0.04 |
| Hg-on-Sr antisite at 0 (cm⁻³) | 4.4×10²⁰ | 4.1×10²⁰ | 4.0×10²⁰ | 3.9×10²⁰ | −0.02 |
| Mn-on-Pb antisite at 0 (cm⁻³) | 1.9×10²⁰ | 2.8×10²⁰ | 3.4×10²⁰ | 3.9×10²⁰ | 0.07 |
| Hg-on-Pb antisite at 0 (cm⁻³) | 2.0×10²⁰ | 2.3×10²⁰ | 2.5×10²⁰ | 2.7×10²⁰ | 0.03 |
| Sr-on-Pb antisite at 0 (cm⁻³) | 9.1×10¹⁹ | 1.3×10²⁰ | 1.7×10²⁰ | 1.9×10²⁰ | 0.07 |
| Pb-on-Mn antisite at 0 (cm⁻³) | 1.5×10¹⁹ | 4.6×10¹⁹ | 8.7×10¹⁹ | 1.3×10²⁰ | 0.17 |
| Pb-on-Hg antisite at 0 (cm⁻³) | 1.5×10¹⁹ | 3.8×10¹⁹ | 6.4×10¹⁹ | 9.0×10¹⁹ | 0.15 |
| Mn-on-Hg antisite at 0 (cm⁻³) | 1.3×10¹⁹ | 3.5×10¹⁹ | 6.0×10¹⁹ | 8.5×10¹⁹ | 0.15 |
| Mn-on-Sr antisite at 0 (cm⁻³) | 7.0×10¹⁸ | 2.2×10¹⁹ | 4.1×10¹⁹ | 6.3×10¹⁹ | 0.18 |
| Sr-on-Mn antisite at 0 (cm⁻³) | 3.5×10¹⁷ | 2.8×10¹⁸ | 9.5×10¹⁸ | 2.2×10¹⁹ | 0.32 |
| Sr-on-Hg antisite at 0 (cm⁻³) | 1.4×10¹⁷ | 1.1×10¹⁸ | 4.1×10¹⁸ | 9.5×10¹⁸ | 0.33 |
| Br vacancy at +1 (cm⁻³) | 4.3×10¹² | 6.0×10¹⁴ | 1.2×10¹⁶ | 8.4×10¹⁶ | 0.76 |
| Br vacancy at −1 (cm⁻³) | 3.0×10¹² | 4.2×10¹⁴ | 8.1×10¹⁵ | 5.8×10¹⁶ | 0.78 |
| Free holes (cm⁻³) | 2.4×10¹¹ | 4.1×10¹³ | 9.6×10¹⁴ | 8.3×10¹⁵ |  |
| Free electrons (cm⁻³) | 1.2×10⁷ | 2.1×10¹⁰ | 2.0×10¹² | 4.4×10¹³ |  |
| Fermi level after cooling to 300 K (eV) | 0.72 | 0.72 | 0.72 | 0.72 |  |
| Free holes after cooling (cm⁻³) | 1.1×10⁷ | 1.1×10⁷ | 1.1×10⁷ | 1.1×10⁷ |  |
| Free electrons after cooling (cm⁻³) | 4.9×10⁰ | 4.9×10⁰ | 4.9×10⁰ | 4.9×10⁰ |  |
| Self-trapped electrons (cm⁻³) | 7.0×10⁸ | 6.6×10¹¹ | 4.1×10¹³ | 6.3×10¹⁴ |  |
| Self-trapped electrons after cooling (cm⁻³) | 7.5×10² | 7.5×10² | 7.5×10² | 7.5×10² |  |

The neutrality was solved again 300 times, with each formation and trapping energy drawn independently from its error bar. The middle 68% of those put the Fermi level at 600 K at 0.65 to 0.73 eV and the Hg-on-Mn antisite at 0 at 6.5×10²⁰ to 7.7×10²⁰ cm⁻³, and after cooling gave 4.1×10⁶ to 8.4×10⁸ free holes and under 1 to 1.3×10¹ free electrons per cm³, with 1.2×10⁰ to 7.2×10³ self-trapped electrons.

When Br-poor, the Hg-on-Mn antisite at 0 fills 52% of the sites equivalent to its own at 600 K, which is beyond the dilute limit, so the figures only show that such disorder is easy.

In cooling, each kind of defect keeps the number that it had when hot, and only its charge changes.

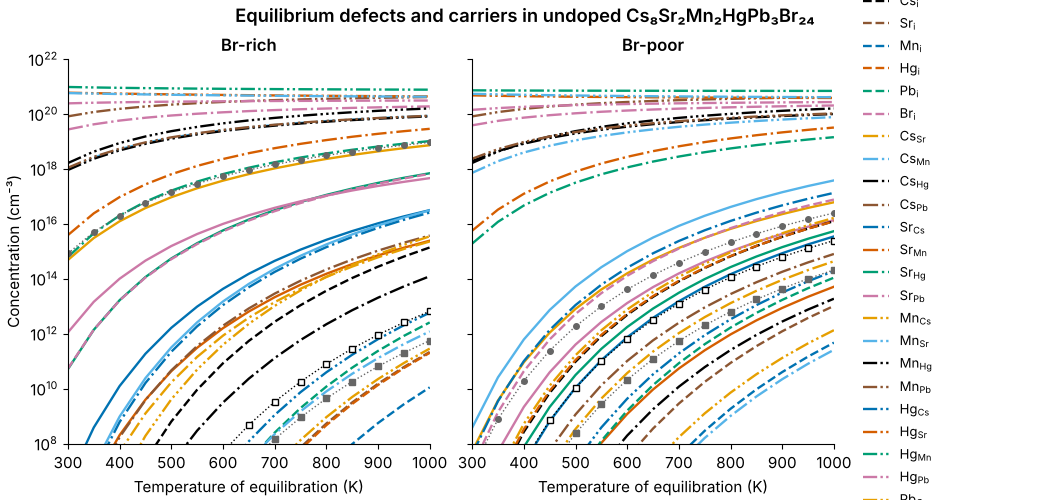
The concentrations of defects, summed over their charge states, and of carriers, if the crystal reaches equilibrium at each temperature. The formation energies and chemical potentials are those at 0 K. Two defects that compensate each other have nearly the same curve, so one can hide the other. What stays below the axis is left out.

#### With the masses of the whole bands

The calculation of the carriers' transport fitted the whole of its own r²SCAN+U bands, and gave density-of-states masses at 300 K of 0.96 for holes and 1.73 for electrons. Such masses change with the temperature, but held at those values they make 2(2πmkT/h²)^(3/2) at 600 K 6.7×10¹⁹ and 1.6×10²⁰ cm⁻³. Solving the neutrality again with them shows how much the masses matter.

| Condition | Fermi level at 600 K (eV) | Free holes (cm⁻³) | Free electrons (cm⁻³) | Holes after cooling (cm⁻³) | Electrons after cooling (cm⁻³) |
|---|---|---|---|---|---|
| Br-rich | 0.24 | 7.0×10¹⁷ | 7.8×10⁶ | 3.0×10¹⁷ | under 1 |
| Br-poor | 0.72 | 6.0×10¹³ | 9.2×10¹⁰ | 1.7×10⁷ | 2.1×10¹ |

Everything else here keeps the masses at the edges.

#### Every corner

The two conditions needn't be the extremes for the carriers, so here is the equilibrium at 600 K at each corner of the chemical potentials, in the order of their table.

| Δμ (eV) | Fermi level (eV) | Commonest defect (cm⁻³) | Holes after cooling (cm⁻³) | Electrons after cooling (cm⁻³) |
|---|---|---|---|---|
| −4.03 −7.11 −4.63 −1.44 −3.05 −0.10 | 0.23 | Hg-on-Mn antisite at 0, 9.5×10²⁰ | 2.3×10¹⁷ | under 1 |
| −3.97 −7.09 −4.63 −1.48 −3.05 −0.12 | 0.23 | Hg-on-Mn antisite at 0, 7.1×10²⁰ | 2.4×10¹⁷ | under 1 |
| −3.30 −5.74 −3.29 −0.14 −1.71 −0.79 | 0.72 | Hg-on-Mn antisite at 0, 7.1×10²⁰ | 1.1×10⁷ | 4.9×10⁰ |
| −3.41 −5.87 −3.40 −0.21 −1.82 −0.72 | 0.68 | Hg-on-Mn antisite at 0, 9.4×10²⁰ | 4.9×10¹² | under 1 |

### Limits on doping

Doping moves the Fermi level towards a band, which makes the defects of opposite sign cheaper, and it stops where one of them costs nothing. Each limit is taken at the point of the chemical potentials' region that favours it most, which a linear programme finds, and which can lie between corners. For p-type doping that is Δμ = −3.62 eV for Cs, −6.38 eV for Sr, −3.92 eV for Mn, −0.77 eV for Hg, −2.34 eV for Pb and −0.47 eV for Br. For n-type doping that is Δμ = −3.30 eV for Cs, −5.74 eV for Sr, −3.29 eV for Mn, −0.14 eV for Hg, −1.71 eV for Pb and −0.79 eV for Br. No native donor forbids p-type doping under the best conditions: the first, the Mn-on-Sr antisite at +1, would cost nothing only with the Fermi level 0.31 eV inside the band. Even under the best conditions for n-type doping, the Pb vacancy at −2 costs nothing once the Fermi level rises to 1.11 eV, which is 0.71 eV short of the conduction band. This says nothing of whether a suitable dopant exists.

### Limits

The supercell has 80 atoms. In 240 atoms the energy changed by −0.02 eV for the Hg-on-Sr antisite at 0 and +0.01 eV for the Hg-on-Mn antisite at 0. Each kind was calculated on one site, from one start for each charge, except for the few that were started again, where the lowest corrected formation energy counts. Clusters and impurities are left out, so the commonest defect is only that among defects of single atoms. In 4 of the states that count the energy had nearly stopped falling, but a force of over 0.1 eV/Å was left. The error bars cover the k-points, the charge correction and the unfinished relaxation, and leave out the cell's size, the functional and any lower minimum that no start found. The gap of 1.82 eV is that of r²SCAN+rVV10+U, against 2.35 eV in HSE06, and the free carriers and doping limits depend on it. Charges beyond those listed weren't tried. Semilocal DFT tends to bind holes on anions too weakly. The filling of the shells with U wasn't controlled, so part of an energy's change with k may be a change of filling. Spin–orbit coupling is left out. The balance between an ion's charges, and so the levels and chemical potentials, depends on U. Only one of the polymorph's orderings was used, and it stands for orderings with 65% of the weight at 300 K. The ions' moments start with 1 Mn up and 1 Mn down in the cell of 40 atoms, an order taken from the study of its magnetism. A Hubbard term is added, with U − J = 1.7 eV on the d shell of Mn (fitted so that the shell has HSE06's moment), in the crystal and in every phase that holds that element.



Further known sources of error: the mesh of k-points or wave vectors.

## Optical transitions of the defects in polymorph F2 of Cs₈Sr₂Mn₂HgPb₃Br₂₄

Light moves an electron faster than the atoms can follow. So a defect absorbs at its level's distance from a band plus the energy by which its new charge then relaxes, and emits at that distance less the relaxation of its old one. Each of those relaxation energies needs one charge calculated with the atoms where the other charge had left them.

The supercell of 80 atoms, the settings of VASP's r²SCAN+rVV10+U, the formation energy and the crystal's chemical potentials are those of the native point defects. There the perfect cell's energy was −1702.6288 eV, and the band edges gave E_v = 0.128 eV and a gap of 1.82 eV.

In such a cell the atoms screen the old charge q′, and only the electrons screen the new one, q. A unit charge's images cost 0.4109 eV with the electronic permittivity (as DFT gave it for the dielectric response, with principal values of 3.44, 3.44 and 3.74) and 0.1275 eV with the static one, so the relaxed atoms hold a charge p = −q′(1 − 0.1275/0.4109). After Gake, Kumagai, Freysoldt and Oba, the correction is then the old charge's own, less 0.4109(q′ + p)², plus 0.4109(q + p)², less (q + p)C + (q − q′)C′. C is the constant by which the sudden change of potential at the far atoms differs from a point charge's, and C′ is the old charge's such constant, from its table. That point charge is put on the atom with the largest share of the orbital, if that is over a quarter, and otherwise on the defect. A transition's error bar has those two constants' scatter and the two states' change with k. Levels in the gap were taken with common defects first. The list needn't be complete, and some of its defects may be rare.

### The Hg-on-Pb antisite (0/−1)

Among the native defects, the two relaxed states gave these values.

| State | E_defect − E_perfect (eV) | Far atoms' constant (V) | E_corr (eV) | E_f against the pure elements, at E_F = 0 (eV) |
|---|---|---|---|---|
| Hg-on-Pb antisite at 0 | 8.450 | 0.000 | 0.000 | 1.60 |
| Hg-on-Pb antisite at −1 | 10.014 | 0.047 | 0.175 | 3.21 |

At charge 0, with the atoms of charge −1, VASP ended with these iterations and levels, in eV.

```
       N       E                     dE             d eps       ncg     rms          rms(c)
...
DAV:  12    -0.169373313512E+04   -0.58182E-01   -0.69765E-02  1512   0.654E-01    0.135E+00
DAV:  13    -0.169371774126E+04    0.15394E-01   -0.12385E-01  1752   0.785E-01    0.848E-01
DAV:  14    -0.169372231246E+04   -0.45712E-02   -0.21978E-02  1736   0.298E-01    0.421E-01
DAV:  15    -0.169372529763E+04   -0.29852E-02   -0.43963E-03  1696   0.182E-01    0.250E-01
DAV:  16    -0.169372604949E+04   -0.75186E-03   -0.23549E-03  1600   0.104E-01    0.152E-01
DAV:  17    -0.169372609621E+04   -0.46721E-04   -0.10006E-03  1272   0.588E-02
   1 F= -.16937261E+04 E0= -.16937261E+04  d E =-.183399E-22  mag=     0.0000

  free  energy   TOTEN  =     -1693.72609621 eV
  energy  without entropy=    -1693.72609621  energy(sigma->0) =    -1693.72609621

 spin component 1
 k-point     1 :       0.2300    0.2700    0.0000
  band No.  band energies     occupation
    334      -0.4378      1.00000
    335      -0.4224      1.00000
    336      -0.3499      1.00000
    337      -0.2866      1.00000
    338      -0.2388      1.00000
    339      -0.0860      1.00000
    340       0.9550      0.00000
    341       1.9881      0.00000
    342       2.1750      0.00000
    343       3.8358      0.00000
    344       3.8579      0.00000
    345       4.0175      0.00000
 spin component 2
 k-point     1 :       0.2300    0.2700    0.0000
  band No.  band energies     occupation
    334      -0.4445      1.00000
    335      -0.4202      1.00000
    336      -0.3528      1.00000
    337      -0.2867      1.00000
    338      -0.2391      1.00000
    339      -0.0891      1.00000
    340       0.9370      0.00000
    341       1.9863      0.00000
    342       2.1768      0.00000
    343       3.8268      0.00000
    344       3.8580      0.00000
    345       4.0142      0.00000
```

This single point took 10 min of wall time on 16 CPU cores. Its potentials at the atoms were these, and are compared with those of the old charge's relaxed cell. Its atoms are Mn 1 to 4, Br 5 to 52, Sr 53 to 56, Cs 57 to 72, Hg 73 to 75 and Pb 76 to 80.

```
       1 -79.1846       2 -79.1907       3 -79.1874       4 -79.1830       5 -68.8631
       6 -69.3099       7 -68.8424       8 -68.6765       9 -69.0363      10 -68.6747
      11 -68.7877      12 -68.7573      13 -68.9831      14 -68.5718      15 -68.7426
      16 -68.5714      17 -69.2530      18 -69.4889      19 -69.1607      20 -68.6770
      21 -69.4247      22 -68.6714      23 -68.9860      24 -68.7529      25 -68.7815
      26 -68.5768      27 -68.7501      28 -68.5712      29 -68.7821      30 -69.4441
      31 -68.7844      32 -68.5738      33 -69.5273      34 -68.5713      35 -68.8483
      36 -68.7536      37 -69.2580      38 -68.6767      39 -68.7499      40 -68.6743
      41 -68.9845      42 -69.0336      43 -68.9871      44 -68.5710      45 -69.3095
      46 -68.5693      47 -69.1517      48 -68.7414      49 -68.8584      50 -68.6725
      51 -68.7591      52 -68.6765      53 -43.9542      54 -43.9537      55 -43.9597
      56 -43.9546      57 -55.1265      58 -55.1203      59 -55.1660      60 -55.1535
      61 -55.0415      62 -55.0386      63 -54.9918      64 -54.9954      65 -55.0360
      66 -55.0396      67 -55.1563      68 -55.1523      69 -55.1086      70 -55.1042
      71 -54.9967      72 -54.9962      73 -47.6072      74 -47.6705      75 -47.9345
      76-102.2383      77-102.5149      78-102.4611      79-102.4737      80-102.2363
```

Here p = 0.690, and C = 0.070 V with a scatter of 0.051 V, so the correction is 0.175 − 0.4109 × (−0.310)² + 0.4109 × (0.690)² − (0.690)(0.070) − (+1)(0.047) = +0.235 eV. Charge 0 then relaxes by (−1693.7261 + (0.235)) − (−1694.1792 + (0.000)) = 0.69 eV.

At charge −1, with the atoms of charge 0, VASP ended with these iterations and levels, in eV.

```
       N       E                     dE             d eps       ncg     rms          rms(c)
...
DAV:  13    -0.169230519318E+04    0.82134E-02   -0.10677E-01  1824   0.742E-01    0.814E-01
DAV:  14    -0.169230987719E+04   -0.46840E-02   -0.18809E-02  1696   0.283E-01    0.369E-01
DAV:  15    -0.169231251628E+04   -0.26391E-02   -0.28117E-03  1720   0.123E-01    0.244E-01
DAV:  16    -0.169231387911E+04   -0.13628E-02   -0.13052E-03  1280   0.877E-02    0.139E-01
DAV:  17    -0.169231446139E+04   -0.58228E-03   -0.87762E-04  1184   0.603E-02    0.889E-02
DAV:  18    -0.169231460279E+04   -0.14140E-03   -0.28547E-04   840   0.463E-02
   1 F= -.16923146E+04 E0= -.16923146E+04  d E =-.813875E-05  mag=    -1.0001

  free  energy   TOTEN  =     -1692.31460279 eV
  energy  without entropy=    -1692.31459465  energy(sigma->0) =    -1692.31459872

 spin component 1
 k-point     1 :       0.2300    0.2700    0.0000
  band No.  band energies     occupation
    334      -0.4059      1.00000
    335      -0.3591      1.00000
    336      -0.3197      1.00000
    337      -0.2735      1.00000
    338      -0.1777      1.00000
    339      -0.0989      1.00000
    340       2.0514      0.00000
    341       2.1605      0.00000
    342       2.3430      0.00000
    343       3.7855      0.00000
    344       3.8076      0.00000
    345       4.0166      0.00000
 spin component 2
 k-point     1 :       0.2300    0.2700    0.0000
  band No.  band energies     occupation
    335      -0.3805      1.00000
    336      -0.3382      1.00000
    337      -0.2788      1.00000
    338      -0.1974      1.00000
    339      -0.1114      1.00000
    340       1.9167      0.99993
    341       2.0243      0.00007
    342       2.2116      0.00000
    343       3.7737      0.00000
    344       3.7982      0.00000
    345       3.9763      0.00000
    346       4.2266      0.00000
```

This single point took 4 min of wall time on 16 CPU cores. Its potentials at the atoms were these, and are compared with those of the old charge's relaxed cell. Its atoms are Mn 1 to 4, Br 5 to 52, Sr 53 to 56, Cs 57 to 72, Hg 73 to 75 and Pb 76 to 80.

```
       1 -79.0396       2 -79.0473       3 -79.0149       4 -79.0849       5 -68.7561
       6 -69.2466       7 -68.7493       8 -68.7172       9 -69.1735      10 -68.7116
      11 -68.7620      12 -68.8049      13 -69.0543      14 -68.7098      15 -68.7733
      16 -68.7150      17 -68.7455      18 -69.0241      19 -68.7353      20 -68.7418
      21 -69.1280      22 -68.7388      23 -69.0419      24 -68.7824      25 -68.7624
      26 -68.7140      27 -68.8145      28 -68.7101      29 -68.7549      30 -69.1357
      31 -68.7741      32 -68.7157      33 -69.0288      34 -68.7116      35 -68.7510
      36 -68.7991      37 -68.7416      38 -68.7162      39 -68.8003      40 -68.7382
      41 -69.0533      42 -69.1755      43 -69.0533      44 -68.7100      45 -69.2462
      46 -68.7137      47 -68.7448      48 -68.8037      49 -68.7531      50 -68.7448
      51 -68.8167      52 -68.7113      53 -44.1018      54 -44.0911      55 -44.0967
      56 -44.0986      57 -55.0591      58 -55.0639      59 -55.1405      60 -55.1414
      61 -55.1693      62 -55.1602      63 -55.0876      64 -55.0806      65 -55.1728
      66 -55.1700      67 -55.1372      68 -55.1471      69 -55.0582      70 -55.0617
      71 -55.0833      72 -55.0782      73 -47.2844      74 -47.2383      75 -47.0924
      76-102.3052      77-102.6090      78-102.3586      79-102.2706      80-102.3092
```

Here p = 0.000, and C = −0.175 V with a scatter of 0.143 V, so the correction is 0.000 − 0.4109 × (0.000)² + 0.4109 × (−1.000)² − (−1.000)(−0.175) − (−1)(0.000) = +0.236 eV. Charge −1 then relaxes by (−1692.3146 + (0.236)) − (−1692.6149 + (0.175)) = 0.36 eV. At these atoms the electron is spread widely enough to count as a band's, so the defect's own relaxation energy may be larger than this.

The level is the difference of the two formation energies, 3.21 − (1.60) = 1.61 eV above the valence band. A carrier spread out at the other charge's atoms, so the marked energies may be only bounds, with no band shape.

| The carrier comes from or goes to the | Zero-phonon line (eV) | Absorption (eV) | Emission (eV) | Width at 300 K (eV) |
|---|---|---|---|---|
| conduction band | 1.82 − 1.61 = 0.21 | 0.21 + 0.69 = 0.90 ± 0.06 | 0.21 − 0.36 = −0.15 ± 0.15 or less (so no light) |  |
| valence band | 1.61 | 1.61 + 0.36 = 1.97 ± 0.15 or more | 1.61 − 0.69 = 0.92 ± 0.06 |  |

### The Mn-on-Pb antisite (0/−1)

Among the native defects, the two relaxed states gave these values.

| State | E_defect − E_perfect (eV) | Far atoms' constant (V) | E_corr (eV) | E_f against the pure elements, at E_F = 0 (eV) |
|---|---|---|---|---|
| Mn-on-Pb antisite at 0 | 41.269 | 0.000 | 0.000 | −1.51 |
| Mn-on-Pb antisite at −1 | 42.953 | −0.018 | 0.109 | 0.16 |

At charge 0, with the atoms of charge −1, VASP ended with these iterations and levels, in eV.

```
       N       E                     dE             d eps       ncg     rms          rms(c)
...
DAV:  12    -0.166088888616E+04   -0.55684E-01   -0.64462E-02  1648   0.636E-01    0.136E+00
DAV:  13    -0.166087365861E+04    0.15228E-01   -0.11233E-01  1720   0.788E-01    0.885E-01
DAV:  14    -0.166087797465E+04   -0.43160E-02   -0.25754E-02  1848   0.299E-01    0.423E-01
DAV:  15    -0.166088046248E+04   -0.24878E-02   -0.34359E-03  1656   0.180E-01    0.247E-01
DAV:  16    -0.166088144344E+04   -0.98096E-03   -0.25532E-03  1512   0.113E-01    0.150E-01
DAV:  17    -0.166088142147E+04    0.21972E-04   -0.15341E-03  1496   0.763E-02
   1 F= -.16608814E+04 E0= -.16608814E+04  d E =-.421431E-11  mag=     5.0000

  free  energy   TOTEN  =     -1660.88142147 eV
  energy  without entropy=    -1660.88142147  energy(sigma->0) =    -1660.88142147

 spin component 1
 k-point     1 :       0.2300    0.2700    0.0000
  band No.  band energies     occupation
    337      -0.4323      1.00000
    338      -0.3867      1.00000
    339      -0.3623      1.00000
    340      -0.2751      1.00000
    341      -0.1500      1.00000
    342      -0.0654      1.00000
    343       1.0161      0.00000
    344       2.0653      0.00000
    345       3.6231      0.00000
    346       3.7156      0.00000
    347       3.7685      0.00000
    348       3.9690      0.00000
 spin component 2
 k-point     1 :       0.2300    0.2700    0.0000
  band No.  band energies     occupation
    332      -0.5336      1.00000
    333      -0.4718      1.00000
    334      -0.3780      1.00000
    335      -0.2723      1.00000
    336      -0.1950      1.00000
    337      -0.0797      1.00000
    338       0.9810      0.00000
    339       2.0651      0.00000
    340       3.6241      0.00000
    341       3.7151      0.00000
    342       3.7479      0.00000
    343       3.9714      0.00000
```

This single point took 7 min of wall time on 16 CPU cores. Its potentials at the atoms were these, and are compared with those of the old charge's relaxed cell. Its atoms are Mn 1 to 5, Br 6 to 53, Sr 54 to 57, Cs 58 to 73, Hg 74 to 75 and Pb 76 to 80.

```
       1 -79.2019       2 -79.2006       3 -79.1819       4 -79.1956       5 -79.0766
       6 -68.8140       7 -69.2748       8 -68.8309       9 -68.5840      10 -69.0089
      11 -68.5836      12 -69.1870      13 -68.7602      14 -68.9407      15 -68.6036
      16 -68.7558      17 -68.6049      18 -68.9733      19 -68.9995      20 -68.9715
      21 -68.5960      22 -69.3985      23 -68.5943      24 -68.9501      25 -68.7709
      26 -69.2742      27 -68.6040      28 -68.7599      29 -68.6041      30 -69.2811
      31 -69.3168      32 -69.1641      33 -68.6008      34 -68.8372      35 -68.6054
      36 -68.8191      37 -68.7516      38 -68.9595      39 -68.5699      40 -68.7648
      41 -68.6007      42 -68.9415      43 -69.0078      44 -68.9390      45 -68.6047
      46 -69.2854      47 -68.6026      48 -68.9722      49 -68.7599      50 -68.8177
      51 -68.5933      52 -68.7521      53 -68.5801      54 -44.0216      55 -44.0123
      56 -44.0212      57 -44.0155      58 -55.0261      59 -55.0309      60 -55.0690
      61 -55.0657      62 -55.1489      63 -55.1605      64 -55.0805      65 -55.0994
      66 -55.1202      67 -55.1334      68 -55.0637      69 -55.0709      70 -55.0295
      71 -55.0096      72 -55.0878      73 -55.1107      74 -47.5763      75 -47.9111
      76-102.2410      77-102.5080      78-102.3725      79-102.5239      80-102.2422
```

Here p = 0.690, and C = 0.064 V with a scatter of 0.048 V, so the correction is 0.109 − 0.4109 × (−0.310)² + 0.4109 × (0.690)² − (0.690)(0.064) − (+1)(−0.018) = +0.239 eV. Charge 0 then relaxes by (−1660.8814 + (0.239)) − (−1661.3601 + (0.000)) = 0.72 eV.

At charge −1, with the atoms of charge 0, VASP ended with these iterations and levels, in eV.

```
       N       E                     dE             d eps       ncg     rms          rms(c)
...
DAV:  14    -0.165931202625E+04   -0.36583E-02   -0.25592E-02  1816   0.252E-01    0.408E-01
DAV:  15    -0.165931458304E+04   -0.25568E-02   -0.31140E-03  1728   0.149E-01    0.258E-01
DAV:  16    -0.165931618368E+04   -0.16006E-02   -0.18386E-03  1368   0.100E-01    0.152E-01
DAV:  17    -0.165931660521E+04   -0.42153E-03   -0.90398E-04  1216   0.549E-02    0.101E-01
DAV:  18    -0.165931678371E+04   -0.17850E-03   -0.40517E-04   840   0.548E-02    0.779E-02
DAV:  19    -0.165931677140E+04    0.12314E-04   -0.35809E-04   840   0.413E-02
   1 F= -.16593168E+04 E0= -.16593168E+04  d E =-.414598E-11  mag=     6.0000

  free  energy   TOTEN  =     -1659.31677140 eV
  energy  without entropy=    -1659.31677140  energy(sigma->0) =    -1659.31677140

 spin component 1
 k-point     1 :       0.2300    0.2700    0.0000
  band No.  band energies     occupation
    338      -0.3353      1.00000
    339      -0.3039      1.00000
    340      -0.2554      1.00000
    341      -0.1499      1.00000
    342      -0.0174      1.00000
    343       2.1230      1.00000
    344       2.3138      0.00000
    345       3.6059      0.00000
    346       3.6765      0.00000
    347       3.7285      0.00000
    348       3.9922      0.00000
    349       4.0676      0.00000
 spin component 2
 k-point     1 :       0.2300    0.2700    0.0000
  band No.  band energies     occupation
    332      -0.4947      1.00000
    333      -0.3857      1.00000
    334      -0.3022      1.00000
    335      -0.2093      1.00000
    336      -0.1443      1.00000
    337       0.0160      1.00000
    338       2.3108      0.00000
    339       2.4909      0.00000
    340       3.5967      0.00000
    341       3.6384      0.00000
    342       3.7271      0.00000
    343       4.0019      0.00000
```

This single point took 12 min of wall time on 16 CPU cores. Its potentials at the atoms were these, and are compared with those of the old charge's relaxed cell. Its atoms are Mn 1 to 5, Br 6 to 53, Sr 54 to 57, Cs 58 to 73, Hg 74 to 75 and Pb 76 to 80.

```
       1 -79.0018       2 -78.9846       3 -78.9994       4 -78.9843       5 -79.1216
       6 -68.6114       7 -69.0287       8 -68.6090       9 -68.7130      10 -69.0874
      11 -68.7126      12 -68.6697      13 -68.7755      14 -68.9793      15 -68.7101
      16 -68.8001      17 -68.7109      18 -69.0400      19 -69.1193      20 -69.0400
      21 -68.6632      22 -68.9840      23 -68.6613      24 -68.9862      25 -68.7788
      26 -68.6747      27 -68.7162      28 -68.7653      29 -68.7118      30 -68.6716
      31 -68.8529      32 -68.6738      33 -68.7133      34 -69.0610      35 -68.7109
      36 -68.6068      37 -68.7784      38 -69.0316      39 -68.7167      40 -68.8000
      41 -68.6646      42 -68.9865      43 -69.0868      44 -68.9784      45 -68.7117
      46 -69.0291      47 -68.7116      48 -69.0427      49 -68.7802      50 -68.6231
      51 -68.6601      52 -68.7655      53 -68.7293      54 -44.1679      55 -44.1723
      56 -44.1672      57 -44.1709      58 -55.1505      59 -55.1216      60 -55.2620
      61 -55.2237      62 -55.1185      63 -55.0911      64 -55.0095      65 -54.9968
      66 -55.1083      67 -55.0924      68 -55.2522      69 -55.2262      70 -55.1629
      71 -55.1152      72 -55.0062      73 -54.9995      74 -46.9241      75 -46.9763
      76-102.1968      77-102.5020      78-102.3244      79-102.6235      80-102.1959
```

Here p = 0.000, and C = −0.203 V with a scatter of 0.164 V, so the correction is 0.000 − 0.4109 × (0.000)² + 0.4109 × (−1.000)² − (−1.000)(−0.203) − (−1)(0.000) = +0.208 eV. Charge −1 then relaxes by (−1659.3168 + (0.208)) − (−1659.6758 + (0.109)) = 0.46 eV. At these atoms the electron is spread widely enough to count as a band's, so the defect's own relaxation energy may be larger than this.

The level is the difference of the two formation energies, 0.16 − (−1.51) = 1.67 eV above the valence band. At charge −1 the electron is on a host Hg 5.6 Å away. A carrier spread out at the other charge's atoms, so the marked energies may be only bounds, with no band shape.

| The carrier comes from or goes to the | Zero-phonon line (eV) | Absorption (eV) | Emission (eV) | Width at 300 K (eV) |
|---|---|---|---|---|
| conduction band | 1.82 − 1.67 = 0.16 | 0.16 + 0.72 = 0.87 ± 0.12 | 0.16 − 0.46 = −0.30 ± 0.17 or less (so no light) |  |
| valence band | 1.67 | 1.67 + 0.46 = 2.12 ± 0.17 or more | 1.67 − 0.72 = 0.95 ± 0.12 |  |

### The Sr-on-Pb antisite (0/−1)

Among the native defects, the two relaxed states gave these values.

| State | E_defect − E_perfect (eV) | Far atoms' constant (V) | E_corr (eV) | E_f against the pure elements, at E_F = 0 (eV) |
|---|---|---|---|---|
| Sr-on-Pb antisite at 0 | 37.104 | 0.000 | 0.000 | −3.96 |
| Sr-on-Pb antisite at −1 | 38.904 | −0.050 | 0.078 | −2.21 |

At charge 0, with the atoms of charge −1, VASP ended with these iterations and levels, in eV.

```
       N       E                     dE             d eps       ncg     rms          rms(c)
...
DAV:  12    -0.166510874646E+04   -0.55185E-01   -0.63158E-02  1544   0.640E-01    0.145E+00
DAV:  13    -0.166509521936E+04    0.13527E-01   -0.13031E-01  1728   0.798E-01    0.955E-01
DAV:  14    -0.166509993219E+04   -0.47128E-02   -0.21940E-02  1808   0.329E-01    0.447E-01
DAV:  15    -0.166510308880E+04   -0.31566E-02   -0.43636E-03  1704   0.183E-01    0.243E-01
DAV:  16    -0.166510374937E+04   -0.66057E-03   -0.22346E-03  1528   0.103E-01    0.138E-01
DAV:  17    -0.166510384406E+04   -0.94692E-04   -0.81786E-04  1240   0.628E-02
   1 F= -.16651038E+04 E0= -.16651038E+04  d E =-.478926E-47  mag=     0.0000

  free  energy   TOTEN  =     -1665.10384406 eV
  energy  without entropy=    -1665.10384406  energy(sigma->0) =    -1665.10384406

 spin component 1
 k-point     1 :       0.2300    0.2700    0.0000
  band No.  band energies     occupation
    333      -0.4376      1.00000
    334      -0.3859      1.00000
    335      -0.3300      1.00000
    336      -0.2938      1.00000
    337      -0.1590      1.00000
    338      -0.0495      1.00000
    339       1.1925      0.00000
    340       2.2021      0.00000
    341       3.8560      0.00000
    342       3.8746      0.00000
    343       4.0553      0.00000
    344       4.1338      0.00000
 spin component 2
 k-point     1 :       0.2300    0.2700    0.0000
  band No.  band energies     occupation
    333      -0.4286      1.00000
    334      -0.3848      1.00000
    335      -0.3300      1.00000
    336      -0.2942      1.00000
    337      -0.1569      1.00000
    338      -0.0519      1.00000
    339       1.2030      0.00000
    340       2.2025      0.00000
    341       3.8629      0.00000
    342       3.8807      0.00000
    343       4.0567      0.00000
    344       4.1425      0.00000
```

This single point took 7 min of wall time on 16 CPU cores. Its potentials at the atoms were these, and are compared with those of the old charge's relaxed cell. Its atoms are Mn 1 to 4, Br 5 to 52, Sr 53 to 57, Cs 58 to 73, Hg 74 to 75 and Pb 76 to 80.

```
       1 -79.0944       2 -79.1072       3 -79.1098       4 -79.0974       5 -69.1492
       6 -69.5998       7 -69.0721       8 -68.5524       9 -69.0828      10 -68.5534
      11 -68.7788      12 -68.6929      13 -68.9437      14 -68.6332      15 -68.7138
      16 -68.6315      17 -68.8685      18 -68.9370      19 -68.8746      20 -68.5500
      21 -69.2859      22 -68.5538      23 -68.9613      24 -68.7127      25 -68.7738
      26 -68.6307      27 -68.7054      28 -68.6335      29 -68.7775      30 -69.2884
      31 -68.7852      32 -68.6326      33 -68.9347      34 -68.6317      35 -69.0843
      36 -68.7024      37 -68.8749      38 -68.5503      39 -68.7049      40 -68.5523
      41 -68.9524      42 -69.0737      43 -68.9464      44 -68.6322      45 -69.5961
      46 -68.6324      47 -68.8701      48 -68.7121      49 -69.1434      50 -68.5517
      51 -68.7087      52 -68.5535      53 -43.9122      54 -43.9041      55 -43.9136
      56 -43.9012      57 -44.1107      58 -55.1210      59 -55.1397      60 -55.0605
      61 -55.0610      62 -55.0074      63 -54.9874      64 -55.0692      65 -55.0677
      66 -54.9932      67 -55.0107      68 -55.0606      69 -55.0586      70 -55.1465
      71 -55.1335      72 -55.0645      73 -55.0680      74 -47.9026      75 -47.5325
      76-102.3217      77-102.4568      78-102.2186      79-102.2164      80-102.3213
```

Here p = 0.690, and C = 0.076 V with a scatter of 0.066 V, so the correction is 0.078 − 0.4109 × (−0.310)² + 0.4109 × (0.690)² − (0.690)(0.076) − (+1)(−0.050) = +0.231 eV. Charge 0 then relaxes by (−1665.1038 + (0.231)) − (−1665.5243 + (0.000)) = 0.65 eV.

At charge −1, with the atoms of charge 0, VASP ended with these iterations and levels, in eV.

```
       N       E                     dE             d eps       ncg     rms          rms(c)
...
DAV:  13    -0.166342734635E+04    0.81305E-02   -0.10378E-01  1800   0.701E-01    0.888E-01
DAV:  14    -0.166343318687E+04   -0.58405E-02   -0.21373E-02  1848   0.306E-01    0.415E-01
DAV:  15    -0.166343601467E+04   -0.28278E-02   -0.30317E-03  1672   0.137E-01    0.232E-01
DAV:  16    -0.166343749536E+04   -0.14807E-02   -0.15636E-03  1368   0.863E-02    0.143E-01
DAV:  17    -0.166343792949E+04   -0.43414E-03   -0.58072E-04   976   0.536E-02    0.908E-02
DAV:  18    -0.166343802098E+04   -0.91491E-04   -0.44147E-04   896   0.459E-02
   1 F= -.16634380E+04 E0= -.16634380E+04  d E =-.811877E-11  mag=     1.0001

  free  energy   TOTEN  =     -1663.43802098 eV
  energy  without entropy=    -1663.43802098  energy(sigma->0) =    -1663.43802098

 spin component 1
 k-point     1 :       0.2300    0.2700    0.0000
  band No.  band energies     occupation
    334      -0.3592      1.00000
    335      -0.2870      1.00000
    336      -0.1888      1.00000
    337      -0.1461      1.00000
    338      -0.0112      1.00000
    339       2.1672      1.00000
    340       2.3515      0.00000
    341       3.8673      0.00000
    342       3.8739      0.00000
    343       4.0849      0.00000
    344       4.2007      0.00000
    345       4.2586      0.00000
 spin component 2
 k-point     1 :       0.2300    0.2700    0.0000
  band No.  band energies     occupation
    333      -0.3980      1.00000
    334      -0.3541      1.00000
    335      -0.2787      1.00000
    336      -0.1787      1.00000
    337      -0.1294      1.00000
    338       0.0071      1.00000
    339       2.3649      0.00000
    340       2.5386      0.00000
    341       3.8847      0.00000
    342       3.8911      0.00000
    343       4.1477      0.00000
    344       4.2326      0.00000
```

This single point took 8 min of wall time on 16 CPU cores. Its potentials at the atoms were these, and are compared with those of the old charge's relaxed cell. Its atoms are Mn 1 to 4, Br 5 to 52, Sr 53 to 57, Cs 58 to 73, Hg 74 to 75 and Pb 76 to 80.

```
       1 -78.9675       2 -78.9471       3 -78.9650       4 -78.9528       5 -68.6019
       6 -68.9939       7 -68.5966       8 -68.6840       9 -69.0909      10 -68.6822
      11 -68.6715      12 -68.7361      13 -68.9905      14 -68.6544      15 -68.7519
      16 -68.6539      17 -68.9549      18 -69.0744      19 -68.9560      20 -68.6839
      21 -69.1642      22 -68.6812      23 -68.9940      24 -68.7529      25 -68.6844
      26 -68.6560      27 -68.7370      28 -68.6541      29 -68.6824      30 -69.1641
      31 -68.6811      32 -68.6561      33 -69.0823      34 -68.6553      35 -68.5943
      36 -68.7299      37 -68.9497      38 -68.6819      39 -68.7561      40 -68.6836
      41 -68.9943      42 -69.0901      43 -68.9906      44 -68.6534      45 -68.9927
      46 -68.6541      47 -68.9543      48 -68.7490      49 -68.6046      50 -68.6849
      51 -68.7346      52 -68.6817      53 -44.0227      54 -44.0206      55 -44.0236
      56 -44.0243      57 -44.2749      58 -55.1000      59 -55.1038      60 -55.2233
      61 -55.2201      62 -55.1179      63 -55.1067      64 -54.9902      65 -54.9885
      66 -55.1090      67 -55.1158      68 -55.2209      69 -55.2228      70 -55.1038
      71 -55.0987      72 -54.9899      73 -54.9886      74 -46.8391      75 -47.1101
      76-102.1374      77-102.4772      78-102.2677      79-102.2672      80-102.1348
```

Here p = 0.000, and C = −0.239 V with a scatter of 0.204 V, so the correction is 0.000 − 0.4109 × (0.000)² + 0.4109 × (−1.000)² − (−1.000)(−0.239) − (−1)(0.000) = +0.172 eV. Charge −1 then relaxes by (−1663.4380 + (0.172)) − (−1663.7244 + (0.078)) = 0.38 eV. At these atoms the electron is spread widely enough to count as a band's, so the defect's own relaxation energy may be larger than this.

The level is the difference of the two formation energies, −2.21 − (−3.96) = 1.75 eV above the valence band. At charge −1 the electron is on a host Hg 8.0 Å away. A carrier spread out at the other charge's atoms, so the marked energies may be only bounds, with no band shape.

| The carrier comes from or goes to the | Zero-phonon line (eV) | Absorption (eV) | Emission (eV) | Width at 300 K (eV) |
|---|---|---|---|---|
| conduction band | 1.82 − 1.75 = 0.07 | 0.07 + 0.65 = 0.72 ± 0.14 | 0.07 − 0.38 = −0.31 ± 0.21 or less (so no light) |  |
| valence band | 1.75 | 1.75 + 0.38 = 2.13 ± 0.21 or more | 1.75 − 0.65 = 1.10 ± 0.14 |  |

### The Pb-on-Hg antisite (0/−1)

Among the native defects, the two relaxed states gave these values.

| State | E_defect − E_perfect (eV) | Far atoms' constant (V) | E_corr (eV) | E_f against the pure elements, at E_F = 0 (eV) |
|---|---|---|---|---|
| Pb-on-Hg antisite at 0 | −8.269 | 0.000 | 0.000 | −1.42 |
| Pb-on-Hg antisite at −1 | −6.364 | −0.161 | −0.034 | 0.32 |

At charge 0, with the atoms of charge −1, VASP ended with these iterations and levels, in eV.

```
       N       E                     dE             d eps       ncg     rms          rms(c)
...
DAV:  12    -0.171047851501E+04   -0.58330E-01   -0.63325E-02  1600   0.678E-01    0.136E+00
DAV:  13    -0.171046705315E+04    0.11462E-01   -0.11945E-01  1816   0.774E-01    0.907E-01
DAV:  14    -0.171047122532E+04   -0.41722E-02   -0.22434E-02  1856   0.332E-01    0.377E-01
DAV:  15    -0.171047349195E+04   -0.22666E-02   -0.40060E-03  1624   0.178E-01    0.285E-01
DAV:  16    -0.171047385468E+04   -0.36273E-03   -0.30533E-03  1648   0.119E-01    0.156E-01
DAV:  17    -0.171047380774E+04    0.46943E-04   -0.14301E-03  1456   0.690E-02
   1 F= -.17104738E+04 E0= -.17104738E+04  d E =-.193430E-65  mag=     0.0000

  free  energy   TOTEN  =     -1710.47380774 eV
  energy  without entropy=    -1710.47380774  energy(sigma->0) =    -1710.47380774

 spin component 1
 k-point     1 :       0.2300    0.2700    0.0000
  band No.  band energies     occupation
    336      -0.2998      1.00000
    337      -0.2703      1.00000
    338      -0.2264      1.00000
    339       0.0248      1.00000
    340       0.1075      1.00000
    341       0.1822      1.00000
    342       1.2899      0.00000
    343       3.6880      0.00000
    344       3.7706      0.00000
    345       3.9350      0.00000
    346       4.1150      0.00000
    347       4.1477      0.00000
 spin component 2
 k-point     1 :       0.2300    0.2700    0.0000
  band No.  band energies     occupation
    336      -0.3072      1.00000
    337      -0.2692      1.00000
    338      -0.2272      1.00000
    339       0.0219      1.00000
    340       0.1078      1.00000
    341       0.1824      1.00000
    342       1.3048      0.00000
    343       3.6948      0.00000
    344       3.7751      0.00000
    345       3.9395      0.00000
    346       4.1309      0.00000
    347       4.1519      0.00000
```

This single point took 9 min of wall time on 16 CPU cores. Its potentials at the atoms were these, and are compared with those of the old charge's relaxed cell. Its atoms are Mn 1 to 4, Br 5 to 52, Sr 53 to 56, Cs 57 to 72, Hg 73 and Pb 74 to 80.

```
       1 -79.0061       2 -79.0233       3 -79.0153       4 -79.0175       5 -69.0813
       6 -69.5025       7 -68.9705       8 -68.3801       9 -68.9738      10 -68.3821
      11 -68.8593      12 -68.6064      13 -68.8478      14 -68.5189      15 -68.6193
      16 -68.5169      17 -68.8650      18 -68.8733      19 -68.8684      20 -68.3809
      21 -68.8673      22 -68.3812      23 -68.8587      24 -68.6144      25 -68.8736
      26 -68.5219      27 -68.6040      28 -68.5189      29 -68.8590      30 -68.8677
      31 -68.8727      32 -68.5214      33 -68.8729      34 -68.5173      35 -68.9886
      36 -68.6069      37 -68.8641      38 -68.3842      39 -68.6212      40 -68.3800
      41 -68.8476      42 -68.9627      43 -68.8621      44 -68.5182      45 -69.4988
      46 -68.5180      47 -68.8760      48 -68.6054      49 -69.0649      50 -68.3829
      51 -68.6127      52 -68.3799      53 -43.7661      54 -43.7679      55 -43.7715
      56 -43.7691      57 -54.9975      58 -55.0022      59 -54.9389      60 -54.9328
      61 -54.9388      62 -54.9312      63 -55.0141      64 -55.0146      65 -54.9361
      66 -54.9371      67 -54.9378      68 -54.9352      69 -55.0287      70 -55.0228
      71 -55.0146      72 -55.0133      73 -47.8006      74-102.2076      75-102.3581
      76-101.8770      77-102.2472      78-101.8771      79-102.2509      80-102.2073
```

Here p = 0.690, and C = 0.071 V with a scatter of 0.072 V, so the correction is −0.034 − 0.4109 × (−0.310)² + 0.4109 × (0.690)² − (0.690)(0.071) − (+1)(−0.161) = +0.234 eV. Charge 0 then relaxes by (−1710.4738 + (0.234)) − (−1710.8976 + (0.000)) = 0.66 eV.

At charge −1, with the atoms of charge 0, VASP ended with these iterations and levels, in eV.

```
       N       E                     dE             d eps       ncg     rms          rms(c)
...
DAV:  12    -0.170858458275E+04   -0.54244E-01   -0.63397E-02  1560   0.637E-01    0.125E+00
DAV:  13    -0.170857933773E+04    0.52450E-02   -0.98479E-02  1824   0.666E-01    0.803E-01
DAV:  14    -0.170858421714E+04   -0.48794E-02   -0.19283E-02  1816   0.305E-01    0.309E-01
DAV:  15    -0.170858668091E+04   -0.24638E-02   -0.39049E-03  1640   0.196E-01    0.275E-01
DAV:  16    -0.170858703545E+04   -0.35454E-03   -0.30098E-03  1528   0.120E-01    0.122E-01
DAV:  17    -0.170858703429E+04    0.11589E-05   -0.10686E-03  1376   0.724E-02
   1 F= -.17085870E+04 E0= -.17085870E+04  d E =-.154265E-14  mag=     1.0000

  free  energy   TOTEN  =     -1708.58703429 eV
  energy  without entropy=    -1708.58703429  energy(sigma->0) =    -1708.58703429

 spin component 1
 k-point     1 :       0.2300    0.2700    0.0000
  band No.  band energies     occupation
    337      -0.1439      1.00000
    338      -0.0728      1.00000
    339      -0.0178      1.00000
    340       0.0332      1.00000
    341       0.2031      1.00000
    342       2.4754      1.00000
    343       3.6596      0.00000
    344       3.7515      0.00000
    345       3.8834      0.00000
    346       4.0827      0.00000
    347       4.1188      0.00000
    348       4.1552      0.00000
 spin component 2
 k-point     1 :       0.2300    0.2700    0.0000
  band No.  band energies     occupation
    336      -0.2822      1.00000
    337      -0.1227      1.00000
    338      -0.0651      1.00000
    339       0.0022      1.00000
    340       0.0441      1.00000
    341       0.2387      1.00000
    342       2.8218      0.00000
    343       3.6755      0.00000
    344       3.7668      0.00000
    345       3.8862      0.00000
    346       4.0828      0.00000
    347       4.1223      0.00000
```

This single point took 10 min of wall time on 16 CPU cores. Its potentials at the atoms were these, and are compared with those of the old charge's relaxed cell. Its atoms are Mn 1 to 4, Br 5 to 52, Sr 53 to 56, Cs 57 to 72, Hg 73 and Pb 74 to 80.

```
       1 -78.8900       2 -78.8390       3 -78.8792       4 -78.8418       5 -68.3496
       6 -68.6407       7 -68.3404       8 -68.5685       9 -68.8885      10 -68.5677
      11 -68.9270      12 -68.6579      13 -68.8963      14 -68.4983      15 -68.6560
      16 -68.5006      17 -68.9281      18 -69.0823      19 -68.9294      20 -68.5691
      21 -69.0809      22 -68.5666      23 -68.8896      24 -68.6684      25 -68.9373
      26 -68.5020      27 -68.6563      28 -68.4982      29 -68.9294      30 -69.0803
      31 -68.9323      32 -68.5020      33 -69.0822      34 -68.4987      35 -68.3388
      36 -68.6461      37 -68.9178      38 -68.5703      39 -68.6628      40 -68.5675
      41 -68.8953      42 -68.8903      43 -68.8911      44 -68.5008      45 -68.6407
      46 -68.4981      47 -68.9295      48 -68.6603      49 -68.3505      50 -68.5696
      51 -68.6588      52 -68.5669      53 -43.8921      54 -43.8906      55 -43.8938
      56 -43.8922      57 -54.9394      58 -54.9411      59 -55.0931      60 -55.0923
      61 -55.0900      62 -55.0867      63 -54.9355      64 -54.9367      65 -55.0854
      66 -55.0878      67 -55.0933      68 -55.0931      69 -54.9455      70 -54.9425
      71 -54.9385      72 -54.9354      73 -46.2555      74-101.8463      75-102.2820
      76-102.0884      77-102.3811      78-102.0883      79-102.3753      80-101.8490
```

Here p = 0.000, and C = −0.083 V with a scatter of 0.096 V, so the correction is 0.000 − 0.4109 × (0.000)² + 0.4109 × (−1.000)² − (−1.000)(−0.083) − (−1)(0.000) = +0.328 eV. Charge −1 then relaxes by (−1708.5870 + (0.328)) − (−1708.9925 + (−0.034)) = 0.77 eV. At these atoms the electron is spread widely enough to count as a band's, so the defect's own relaxation energy may be larger than this.

The level is the difference of the two formation energies, 0.32 − (−1.42) = 1.74 eV above the valence band. At charge −1 the electron is on a host Hg 8.0 Å away. A carrier spread out at the other charge's atoms, so the marked energies may be only bounds, with no band shape.

| The carrier comes from or goes to the | Zero-phonon line (eV) | Absorption (eV) | Emission (eV) | Width at 300 K (eV) |
|---|---|---|---|---|
| conduction band | 1.82 − 1.74 = 0.08 | 0.08 + 0.66 = 0.74 ± 0.15 | 0.08 − 0.77 = −0.69 ± 0.10 or less (so no light) |  |
| valence band | 1.74 | 1.74 + 0.77 = 2.51 ± 0.10 or more | 1.74 − 0.66 = 1.09 ± 0.15 |  |

### Limits

Only two points fix each parabola, so a large change of structure is described roughly. No transition's strength was calculated, nor the rate at which it would pass without light, so these are where bands would lie and not how bright they would be. An absorption above the gap would be hidden by the crystal's own. The error bars leave out the cell's size and the functional. The Mn-on-Hg antisite (0/−1) is left out, as the orbital that would be filled or emptied is centred far from the defect.



Further known sources of error: the mesh of k-points or wave vectors.
